# Simulated properties of ScTl8FeBr12Cl2, polymorph F1 (part 5 of 6)

The nominal charges in ScTl8FeBr12Cl2 are Sc +3, Tl +1, Fe +3, Br -1 and Cl -1. A structure search gave the polymorphs and their orderings their names. “The learned potential” is the interatomic potential of that search. Our DFT code, like VASP, is a plane-wave DFT code. These logs supplement a report on the compound, whose other calculations supply the inputs that aren't derived here.

## Molecular dynamics of ScTl8FeBr12Cl2, polymorph F1

Classical molecular dynamics in a learned interatomic potential, by velocity Verlet with stochastic rescaling of the velocities and of the cell, which sample the constant-temperature, constant-pressure ensemble. It asks whether the structure survives heat, where it melts, and how its atoms move. The nuclei are classical, which overstates the heat capacity and the expansion of light or stiffly bound atoms near room temperature, and understates their motion. The potential has no explicit electrons or spins. The runs last tens of picoseconds in small boxes, so surviving them shows that nothing happens quickly, and says nothing of slow decomposition.

Polymorph F1 has several orderings. Those run were F1-131 (50%), F1-833 (26%) and F1-1 (21%), with the shares that they stand for at 300 K, by which the averages are weighted. No run is long enough for the orderings to come to equilibrium, so each keeps the one that it began with unless atoms are seen to move.

### Ordering F1-131

#### The box

Relaxed again in the learned potential, the cell has 48 atoms, with a = 7.073, b = 13.309 and c = 15.751 Å, α = 90.1°, β = 90.2° and γ = 90.9°. Its volume is 30.885 Å³ per atom, 1.2% less than in r²SCAN+rVV10. This is the smallest cell with its shortest edges, and all directions below refer to it.

| Atom | Element | x | y | z |
| --- | --- | --- | --- | --- |
| 1 | Br | 0.4832 | 0.8090 | 0.9393 |
| 2 | Br | 0.0085 | 0.1593 | 0.4227 |
| 3 | Br | 0.9867 | 0.8424 | 0.9213 |
| 4 | Br | 0.5246 | 0.1938 | 0.4432 |
| 5 | Sc | 0.1952 | 0.7450 | 0.0307 |
| 6 | Fe | 0.8108 | 0.2558 | 0.5279 |
| 7 | Fe | 0.8098 | 0.2531 | 0.9842 |
| 8 | Sc | 0.1844 | 0.7469 | 0.4853 |
| 9 | Br | 0.8440 | 0.4100 | 0.4310 |
| 10 | Br | 0.2443 | 0.9064 | 0.3868 |
| 11 | Br | 0.2624 | 0.9048 | 0.1273 |
| 12 | Br | 0.8442 | 0.4082 | 0.0817 |
| 13 | Br | 0.1622 | 0.5857 | 0.9288 |
| 14 | Br | 0.7449 | 0.0973 | 0.8898 |
| 15 | Br | 0.7535 | 0.0994 | 0.6231 |
| 16 | Br | 0.1514 | 0.5873 | 0.5868 |
| 17 | Br | 0.8875 | 0.7118 | 0.1202 |
| 18 | Br | 0.5298 | 0.1911 | 0.0726 |
| 19 | Br | 0.6175 | 0.3631 | 0.8862 |
| 20 | Br | 0.1071 | 0.2892 | 0.6143 |
| 21 | Cl | 0.9874 | 0.8412 | 0.5864 |
| 22 | Cl | 0.8944 | 0.7104 | 0.4016 |
| 23 | Br | 0.0151 | 0.1591 | 0.0895 |
| 24 | Br | 0.3854 | 0.6282 | 0.1344 |
| 25 | Br | 0.1027 | 0.2856 | 0.8962 |
| 26 | Cl | 0.4637 | 0.8066 | 0.5685 |
| 27 | Br | 0.6217 | 0.3659 | 0.6271 |
| 28 | Cl | 0.3684 | 0.6384 | 0.3887 |
| 29 | Br | 0.2940 | 0.9722 | 0.7541 |
| 30 | Br | 0.7009 | 0.6541 | 0.7541 |
| 31 | Br | 0.7100 | 0.0238 | 0.2591 |
| 32 | Br | 0.2948 | 0.3501 | 0.2578 |
| 33 | Tl | 0.3148 | 0.4036 | 0.4562 |
| 34 | Tl | 0.7362 | 0.9575 | 0.4506 |
| 35 | Tl | 0.7421 | 0.9596 | 0.0682 |
| 36 | Tl | 0.3080 | 0.3965 | 0.0578 |
| 37 | Tl | 0.6934 | 0.5982 | 0.9549 |
| 38 | Tl | 0.2614 | 0.0431 | 0.9450 |
| 39 | Tl | 0.2507 | 0.0424 | 0.5661 |
| 40 | Tl | 0.6821 | 0.6047 | 0.5549 |
| 41 | Tl | 0.2822 | 0.1060 | 0.2573 |
| 42 | Tl | 0.0434 | 0.5499 | 0.2626 |
| 43 | Tl | 0.7308 | 0.8985 | 0.7502 |
| 44 | Tl | 0.9515 | 0.4507 | 0.7560 |
| 45 | Tl | 0.5593 | 0.7933 | 0.2649 |
| 46 | Tl | 0.7658 | 0.2642 | 0.2561 |
| 47 | Tl | 0.4464 | 0.2020 | 0.7553 |
| 48 | Tl | 0.2413 | 0.7348 | 0.7560 |

It was repeated 3×2×1 times, which gives 288 atoms and a box 15.8 Å wide at its narrowest. The time step was 3 fs, set by the lightest atom.

#### Heating until it flows

Three independent runs began at 100 K and were heated at 20 K/ps at zero pressure, with the cell free to change size and shape. The first run's table has every element. Each row is a mean over 2 ps. An element's order is the projection of its 20 strongest Bragg amplitudes on those of the crystal at rest, Re Σ F(hkl) F₀(hkl)* / Σ |F₀(hkl)|². Vibration lowers it gently, and melting takes it to 0. Its move is the mean squared shift, in Å², of its atoms' mean positions since two rows before. The order counts as lost from where its mean over the atoms stays under 0.25, which sliding layers or turning groups can bring about too. The box flows from where every element's move stays over 1.5 Å².

| T (K) | Enthalpy (meV/atom) | V (Å³/atom) | Br order | Sc order | Fe order | Cl order | Tl order | Mean order | Br move | Sc move | Fe move | Cl move | Tl move |
| --- | --- | --- | --- | --- | --- | --- | --- | --- | --- | --- | --- | --- | --- |
| 120 | 0.0 | 31.278 | 0.96 | 1.00 | 1.00 | 0.98 | 0.96 | 0.97 | 0.00 | 0.00 | 0.00 | 0.00 | 0.00 |
| 160 | 10.4 | 31.296 | 0.96 | 0.99 | 0.99 | 0.98 | 0.95 | 0.96 | 0.01 | 0.00 | 0.00 | 0.01 | 0.01 |
| 199 | 19.9 | 31.255 | 0.95 | 0.99 | 0.99 | 0.98 | 0.94 | 0.95 | 0.00 | 0.00 | 0.00 | 0.00 | 0.01 |
| 239 | 31.3 | 31.865 | 0.93 | 0.99 | 0.99 | 0.97 | 0.93 | 0.94 | 0.01 | 0.00 | 0.00 | 0.01 | 0.01 |
| 279 | 45.3 | 31.929 | 0.92 | 0.99 | 0.99 | 0.97 | 0.90 | 0.92 | 0.01 | 0.00 | 0.00 | 0.00 | 0.01 |
| 319 | 53.1 | 31.929 | 0.91 | 0.98 | 0.99 | 0.95 | 0.89 | 0.91 | 0.01 | 0.01 | 0.00 | 0.02 | 0.02 |
| 358 | 64.0 | 32.073 | 0.89 | 0.98 | 0.98 | 0.95 | 0.88 | 0.90 | 0.01 | 0.01 | 0.01 | 0.01 | 0.02 |
| 398 | 74.4 | 32.200 | 0.88 | 0.98 | 0.98 | 0.94 | 0.87 | 0.89 | 0.02 | 0.01 | 0.01 | 0.02 | 0.02 |
| 438 | 85.0 | 32.458 | 0.87 | 0.98 | 0.98 | 0.94 | 0.86 | 0.88 | 0.02 | 0.01 | 0.01 | 0.01 | 0.03 |
| 478 | 96.1 | 32.729 | 0.85 | 0.98 | 0.97 | 0.94 | 0.84 | 0.87 | 0.02 | 0.01 | 0.01 | 0.02 | 0.03 |
| 518 | 104.8 | 32.952 | 0.84 | 0.97 | 0.97 | 0.93 | 0.81 | 0.85 | 0.02 | 0.01 | 0.02 | 0.02 | 0.04 |
| 557 | 121.4 | 33.143 | 0.80 | 0.97 | 0.96 | 0.90 | 0.80 | 0.82 | 0.04 | 0.02 | 0.04 | 0.02 | 0.05 |
| 597 | 131.0 | 33.160 | 0.81 | 0.97 | 0.96 | 0.91 | 0.79 | 0.82 | 0.03 | 0.01 | 0.03 | 0.02 | 0.05 |
| 637 | 148.8 | 33.603 | 0.74 | 0.96 | 0.95 | 0.89 | 0.74 | 0.77 | 0.08 | 0.05 | 0.07 | 0.08 | 0.15 |
| 677 | 158.1 | 33.841 | 0.75 | 0.97 | 0.96 | 0.88 | 0.74 | 0.77 | 0.06 | 0.04 | 0.04 | 0.05 | 0.10 |
| 716 | 169.7 | 34.255 | 0.68 | 0.97 | 0.93 | 0.88 | 0.70 | 0.73 | 0.17 | 0.05 | 0.15 | 0.09 | 0.30 |
| 756 | 190.8 | 34.737 | 0.58 | 0.94 | 0.87 | 0.84 | 0.61 | 0.64 | 0.48 | 0.07 | 0.53 | 0.11 | 0.54 |
| 796 | 204.3 | 35.239 | 0.62 | 0.94 | 0.86 | 0.81 | 0.61 | 0.65 | 0.23 | 0.12 | 0.34 | 0.17 | 0.28 |
| 836 | 213.8 | 35.705 | 0.54 | 0.93 | 0.82 | 0.82 | 0.56 | 0.60 | 0.50 | 0.13 | 0.59 | 0.23 | 0.61 |
| 876 | 239.0 | 36.746 | 0.44 | 0.87 | 0.78 | 0.64 | 0.44 | 0.49 | 0.81 | 0.52 | 0.55 | 0.72 | 0.96 |
| 915 | 257.2 | 37.217 | 0.37 | 0.89 | 0.78 | 0.67 | 0.43 | 0.45 | 1.19 | 0.43 | 0.73 | 0.62 | 1.17 |
| 955 | 278.3 | 38.176 | 0.21 | 0.85 | 0.59 | 0.53 | 0.29 | 0.31 | 2.58 | 0.60 | 1.99 | 1.47 | 2.25 |
| 995 | 298.1 | 39.059 | 0.10 | 0.80 | 0.42 | 0.40 | 0.20 | 0.20 | 4.01 | 1.06 | 3.35 | 4.63 | 3.64 |
| 1035 | 318.8 | 40.151 | 0.02 | 0.64 | 0.31 | 0.24 | 0.05 | 0.09 | 6.48 | 1.85 | 3.59 | 6.30 | 6.35 |
| 1074 | 340.0 | 41.445 | -0.04 | 0.39 | 0.34 | 0.15 | 0.01 | 0.03 | 8.65 | 3.15 | 3.23 | 7.33 | 8.67 |
| 1114 | 355.1 | 42.527 | -0.01 | 0.20 | 0.25 | 0.10 | 0.00 | 0.03 | 9.69 | 4.44 | 3.62 | 7.51 | 11.22 |
| 1154 | 368.7 | 42.824 | 0.00 | 0.16 | 0.19 | 0.11 | -0.02 | 0.02 | 11.39 | 4.24 | 5.12 | 7.14 | 13.76 |
| 1194 | 385.9 | 42.439 | -0.01 | 0.06 | 0.13 | 0.07 | -0.03 | 0.00 | 12.88 | 6.40 | 8.10 | 12.19 | 13.97 |
| 1234 | 409.7 | 44.457 | 0.00 | 0.01 | 0.09 | 0.11 | 0.00 | 0.01 | 13.32 | 11.13 | 6.61 | 17.41 | 15.41 |
| 1273 | 406.9 | 45.436 | 0.01 | 0.04 | 0.04 | 0.05 | 0.01 | 0.02 | 18.03 | 11.42 | 11.27 | 14.37 | 19.61 |
| 1313 | 438.2 | 46.255 | 0.01 | 0.10 | 0.02 | 0.04 | -0.01 | 0.01 | 17.86 | 9.60 | 10.91 | 12.28 | 21.52 |

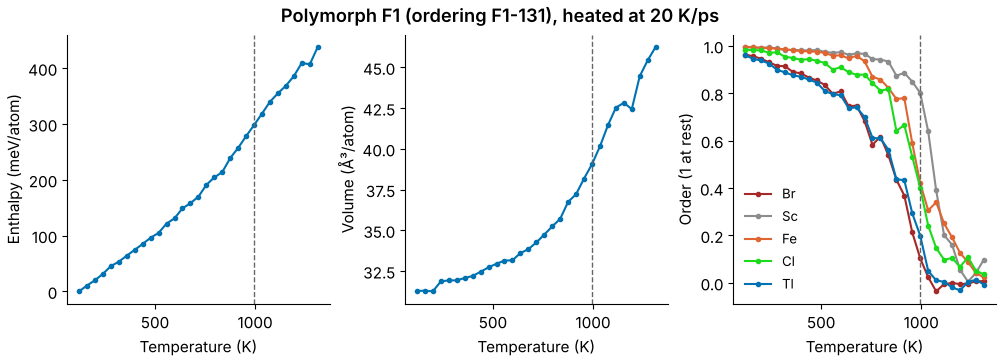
The enthalpy (from the first point), volume and each element's order as polymorph F1 (ordering F1-131) is heated at 20 K/ps in the learned potential. The dashed line, at 995 K, is where the order's mean over the atoms falls under 0.25 for good.

Heated at 20 K/ps, the crystal lost its order at about 995 K, and all its atoms flowed from about 1035 K. A perfect crystal with no surface superheats at this rate, so it would melt below where it flowed.

Another run, with the order's mean over the atoms, and the least move among the elements:

| T (K) | Enthalpy (meV/atom) | V (Å³/atom) | Mean order | Move |
| --- | --- | --- | --- | --- |
| 120 | 0.0 | 31.225 | 0.97 | 0.00 |
| 160 | 10.8 | 31.312 | 0.96 | 0.00 |
| 199 | 21.5 | 31.456 | 0.95 | 0.00 |
| 239 | 31.9 | 31.671 | 0.94 | 0.00 |
| 279 | 43.2 | 31.909 | 0.92 | 0.00 |
| 319 | 54.1 | 31.817 | 0.91 | 0.00 |
| 358 | 66.4 | 31.951 | 0.89 | 0.01 |
| 398 | 73.3 | 32.533 | 0.87 | 0.01 |
| 438 | 89.3 | 32.555 | 0.85 | 0.02 |
| 478 | 99.3 | 32.814 | 0.85 | 0.03 |
| 518 | 103.6 | 32.475 | 0.86 | 0.02 |
| 557 | 118.8 | 32.799 | 0.82 | 0.04 |
| 597 | 134.3 | 33.104 | 0.80 | 0.02 |
| 637 | 151.3 | 34.096 | 0.76 | 0.06 |
| 677 | 171.0 | 34.847 | 0.71 | 0.06 |
| 716 | 182.9 | 34.999 | 0.67 | 0.07 |
| 756 | 193.6 | 35.314 | 0.61 | 0.14 |
| 796 | 201.0 | 35.247 | 0.59 | 0.12 |
| 836 | 232.9 | 36.392 | 0.53 | 0.40 |
| 876 | 251.0 | 37.118 | 0.45 | 0.34 |
| 915 | 268.1 | 37.694 | 0.30 | 1.37 |
| 955 | 284.3 | 38.913 | 0.14 | 1.75 |
| 995 | 304.2 | 39.527 | 0.10 | 2.68 |
| 1035 | 321.4 | 40.712 | 0.08 | 4.20 |
| 1074 | 344.2 | 41.935 | 0.02 | 4.39 |
| 1114 | 362.9 | 42.608 | 0.00 | 5.95 |
| 1154 | 375.0 | 43.042 | 0.01 | 5.44 |
| 1194 | 396.5 | 45.110 | 0.02 | 5.83 |
| 1234 | 403.9 | 46.016 | 0.01 | 9.14 |
| 1273 | 428.9 | 46.479 | 0.00 | 13.01 |

Another run, with the order's mean over the atoms, and the least move among the elements:

| T (K) | Enthalpy (meV/atom) | V (Å³/atom) | Mean order | Move |
| --- | --- | --- | --- | --- |
| 120 | 0.0 | 31.213 | 0.97 | 0.00 |
| 160 | 9.3 | 31.397 | 0.96 | 0.00 |
| 199 | 22.3 | 31.426 | 0.95 | 0.00 |
| 239 | 33.4 | 31.830 | 0.93 | 0.00 |
| 279 | 42.9 | 31.892 | 0.93 | 0.01 |
| 319 | 53.5 | 31.769 | 0.92 | 0.00 |
| 358 | 64.4 | 31.806 | 0.91 | 0.01 |
| 398 | 72.8 | 32.170 | 0.89 | 0.01 |
| 438 | 84.0 | 32.427 | 0.87 | 0.02 |
| 478 | 96.6 | 32.896 | 0.86 | 0.01 |
| 518 | 107.4 | 33.065 | 0.85 | 0.02 |
| 557 | 123.6 | 33.244 | 0.83 | 0.01 |
| 597 | 129.7 | 33.127 | 0.82 | 0.02 |
| 637 | 141.5 | 33.373 | 0.79 | 0.03 |
| 677 | 154.1 | 33.745 | 0.76 | 0.04 |
| 716 | 173.8 | 34.062 | 0.72 | 0.04 |
| 756 | 175.3 | 34.009 | 0.71 | 0.08 |
| 796 | 197.6 | 34.261 | 0.65 | 0.08 |
| 836 | 207.9 | 34.444 | 0.62 | 0.10 |
| 876 | 227.7 | 35.995 | 0.56 | 0.12 |
| 915 | 261.7 | 37.109 | 0.38 | 0.64 |
| 955 | 281.4 | 37.914 | 0.25 | 0.69 |
| 995 | 310.7 | 39.095 | 0.21 | 1.37 |
| 1035 | 315.2 | 40.129 | 0.14 | 2.92 |
| 1074 | 331.8 | 40.976 | 0.08 | 3.04 |
| 1114 | 347.3 | 41.766 | 0.05 | 2.05 |
| 1154 | 360.8 | 42.970 | 0.05 | 3.21 |
| 1194 | 392.6 | 44.471 | 0.01 | 5.05 |
| 1234 | 401.2 | 45.211 | 0.01 | 6.95 |
| 1273 | 409.5 | 45.688 | 0.01 | 5.89 |
| 1313 | 436.8 | 47.726 | 0.02 | 7.04 |
| 1353 | 446.4 | 48.551 | 0.01 | 7.39 |

Read in the same way, the runs give:

| Run | Order lost (K) | Flows (K) |
| --- | --- | --- |
| 1 | 995 | 1035 |
| 2 | 955 | 955 |
| 3 | 995 | 1035 |

Over 3 independent heating runs the order was lost at 982 ± 20 K. That error is the runs' scatter, and leaves out the potential's own. It is the standard error of the mean, or half the step between rows if that is larger.

#### The crystal beside its own melt

A second copy of the box was melted, and cooled to 800 K. That melt and the crystal were each followed there for 8 ps at zero pressure. The enthalpy is from the crystal at rest. Errors are from five blocks, and are doubled, since blocks so short are correlated.

|  | Enthalpy (meV/atom) | V (Å³/atom) |
| --- | --- | --- |
| Crystal | 246.7 ± 11.2 | 36.015 ± 0.898 |
| Melt | 287.4 ± 4.1 | 39.581 ± 0.435 |

So the heat of melting at that temperature is 287.4 − 246.7 = 41 ± 12 meV per atom, and the volume changes by 39.581/36.015 − 1 = 10%. A melt that is thick at that temperature may not have had time to settle, which those errors leave out.

A surface takes away the barrier to melting, so such a melt was stacked on a slab of the crystal 32.5 Å thick, cut across the c axis where that leaves the least dipole. That gave 864 atoms, 51.9 Å long, with two interfaces of 625 Å². Copies settled for 4 ps at each temperature and then ran for 40 ps at zero pressure. Melting takes up heat and freezing gives it out, so the enthalpy shows which side grows. The table has it in meV per atom, from the mean of each run's first three values.

| Time (ps) | 400 K | 480 K | 570 K | 650 K | 730 K | 810 K | 890 K | 970 K | 1050 K |
| --- | --- | --- | --- | --- | --- | --- | --- | --- | --- |
| 1 | 4.3 | 3.4 | 0.7 | 1.1 | -3.0 | -2.5 | -3.7 | -4.8 | -6.8 |
| 3 | -1.2 | 1.6 | 0.7 | 1.8 | -0.3 | 0.6 | 0.9 | 3.4 | -2.1 |
| 5 | -3.1 | -5.0 | -1.4 | -2.9 | 3.3 | 2.0 | 2.8 | 1.4 | 8.9 |
| 7 | -4.6 | -4.3 | -2.3 | -3.1 | 6.2 | 7.5 | -0.9 | 0.8 | 4.4 |
| 9 | -5.1 | -5.6 | -6.0 | -2.4 | 6.0 | 4.1 | 9.3 | 6.4 | 10.3 |
| 11 | -6.2 | -7.1 | -4.0 | -2.7 | 8.0 | 6.5 | 11.7 | 5.3 | 16.2 |
| 13 | -4.8 | -6.4 | -3.8 | -2.7 | 6.6 | 9.7 | 10.5 | 10.7 | 11.2 |
| 15 | -3.5 | -5.8 | -3.7 | -3.1 | 12.8 | 8.5 | 9.6 | 9.0 | 12.1 |
| 17 | -4.6 | -7.9 | -6.8 | -0.3 | 11.1 | 9.4 | 5.0 | 8.9 | 14.7 |
| 19 | -5.7 | -6.7 | -8.2 | 0.6 | 5.2 | 13.1 | 12.1 | 6.8 | 23.3 |
| 21 | -7.4 | -11.5 | -3.0 | 1.7 | 5.9 | 13.1 | 10.2 | 8.0 | 20.9 |
| 23 | -5.6 | -11.2 | -3.5 | -2.5 | 6.7 | 15.4 | 13.9 | 6.2 | 26.1 |
| 25 | -6.1 | -8.9 | -3.9 | 2.4 | 7.4 | 17.7 | 15.3 | 10.8 | 26.8 |
| 27 | -8.0 | -11.7 | -3.9 | 8.7 | 6.7 | 16.9 | 14.8 | 11.8 | 24.2 |
| 29 | -5.6 | -11.0 | -3.6 | 5.4 | 6.9 | 13.3 | 14.6 | 13.8 | 29.6 |
| 31 | -5.5 | -11.5 | -2.9 | 1.7 | 9.2 | 12.3 | 13.9 | 10.1 | 35.1 |
| 33 | -4.8 | -12.6 | -2.0 | 1.1 | 6.6 | 13.6 | 15.7 | 17.3 | 34.8 |
| 35 | -6.9 | -11.0 | -1.6 | 3.8 | 8.0 | 15.3 | 17.1 | 13.7 | 32.3 |
| 37 | -6.7 | -9.5 | -4.1 | 4.7 | 6.7 | 11.5 | 19.0 | 14.5 | 32.2 |
| 39 | -5.5 | -7.8 | -8.7 | 5.5 | 6.9 | 11.4 | 21.4 | 13.4 | 40.3 |

The mean of the last three values, over the heat of melting of 41 meV per atom, is the run's rise, which is about the share of the box that melted between those times. It misses what melted sooner, so it can be small in a hot run whose slab has gone. Its error is from the scatter between successive values, taken 1.6 times since they are correlated. The table also gives the share of each element's atoms in the slab that ended within 1.5 Å of where they began, and the share of the melt's atoms within 0.7 Å of the crystal's lattice, carried on beyond its faces, at the start and at the end. A run melts if its rise is over 6% and over twice its error. If instead no element kept 30% of its places, its slab counts as gone, by melting while it settled, provided that a colder run melted. Otherwise it has only left its places, as sliding would do too. It grows if half the melt ends on the lattice, or if the enthalpy fell by 6% and the share on the lattice rose by 10 points, since a cold melt also gives out heat by relaxing.

| T (K) | Rise (%) | Br kept (%) | Sc kept (%) | Fe kept (%) | Cl kept (%) | Tl kept (%) | Melt on the lattice (%) | Verdict |
| --- | --- | --- | --- | --- | --- | --- | --- | --- |
| 400 | -16 ± 4 | 84 | 96 | 88 | 100 | 92 | 3 to 4 | steady |
| 480 | -23 ± 5 | 76 | 79 | 88 | 92 | 82 | 4 to 2 | steady |
| 570 | -12 ± 5 | 64 | 83 | 71 | 79 | 68 | 2 to 2 | steady |
| 650 | 11 ± 6 | 28 | 67 | 29 | 40 | 30 | 1 to 2 | steady |
| 730 | 18 ± 6 | 5 | 17 | 4 | 10 | 3 | 2 to 1 | melts |
| 810 | 31 ± 6 | 3 | 4 | 4 | 6 | 2 | 2 to 0 | melts |
| 890 | 47 ± 8 | 1 | 0 | 0 | 4 | 1 | 2 to 0 | melts |
| 970 | 34 ± 8 | 1 | 4 | 0 | 0 | 0 | 2 to 1 | melts |
| 1050 | 86 ± 10 | 0 | 0 | 0 | 0 | 0 | 2 to 0 | melts |

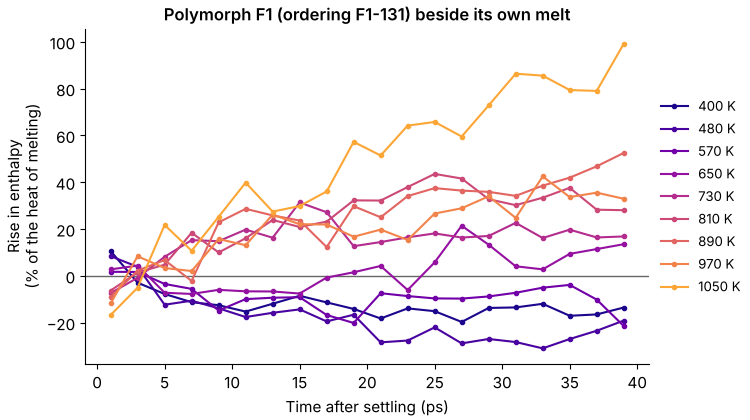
The enthalpy of a box of polymorph F1 (ordering F1-131) and its melt against time, at 9 temperatures, from each run's start and as a share of the heat of melting. A rising line is melting, and a falling one is growth or a relaxing melt. A level line is a slab that neither melts nor grows, or one that has already gone.

Beside its own melt it melted from 730 K, and at 650 K did not clearly melt in 40 ps. It was never seen to grow, so the melting point may be well below 730 K, and below runs in which the slab stood. A complex crystal grows far more slowly than it melts, and a slab this thin can melt a little below the bulk. This is melting to a liquid of the same composition, and a real sample may first split into other compounds, which takes longer than any of these runs.

#### Runs at fixed temperatures

Independent runs began from the crystal at rest. Each settled for 10 ps and was measured for 20 ps at zero pressure, and then ran for 20 ps in its mean cell with a weak thermostat, so that the vibrations are undisturbed. The temperatures were chosen from the runs above. The enthalpy is measured from the crystal at rest, and errors are from five blocks.

| T set (K) | T found (K) | Enthalpy (meV/atom) | V (Å³/atom) | a (Å) | b (Å) | c (Å) | α (°) | β (°) | γ (°) |
| --- | --- | --- | --- | --- | --- | --- | --- | --- | --- |
| 300 | 303 | 81.4 ± 0.7 | 32.171 ± 0.077 | 7.176 ± 0.023 | 13.477 ± 0.040 | 15.974 ± 0.011 | 90.31 ± 0.09 | 89.66 ± 0.15 | 91.25 ± 0.19 |
| 375 | 374 | 100.3 ± 1.3 | 32.403 ± 0.048 | 7.245 ± 0.006 | 13.481 ± 0.016 | 15.929 ± 0.034 | 89.89 ± 0.16 | 90.62 ± 0.03 | 91.09 ± 0.06 |
| 450 | 450 | 121.4 ± 1.5 | 32.719 ± 0.034 | 7.231 ± 0.013 | 13.550 ± 0.021 | 16.031 ± 0.012 | 89.64 ± 0.17 | 90.35 ± 0.16 | 90.56 ± 0.14 |
| 525 | 524 | 144.1 ± 0.8 | 33.126 ± 0.065 | 7.289 ± 0.016 | 13.497 ± 0.032 | 16.174 ± 0.029 | 90.05 ± 0.14 | 89.29 ± 0.24 | 91.77 ± 0.21 |
| 600 | 599 | 167.6 ± 0.8 | 33.676 ± 0.055 | 7.318 ± 0.009 | 13.700 ± 0.032 | 16.129 ± 0.025 | 90.00 ± 0.14 | 89.59 ± 0.31 | 90.10 ± 0.40 |

A run that is still changing shows a drift. These are successive tenths of each measured stretch, as the enthalpy in meV per atom and V in Å³ per atom.

| Tenth | 300 K | 375 K | 450 K | 525 K | 600 K |
| --- | --- | --- | --- | --- | --- |
| 1 | 78.5, 32.452 | 103.9, 32.475 | 127.4, 32.761 | 140.0, 32.941 | 165.1, 33.552 |
| 2 | 80.2, 32.148 | 100.8, 32.567 | 123.9, 32.773 | 142.1, 33.145 | 167.6, 33.987 |
| 3 | 82.6, 32.222 | 103.0, 32.485 | 121.3, 32.636 | 146.5, 33.350 | 171.5, 33.667 |
| 4 | 80.4, 32.188 | 101.7, 32.321 | 118.0, 32.671 | 143.9, 33.224 | 162.5, 33.509 |
| 5 | 80.9, 32.151 | 102.2, 32.295 | 123.5, 32.729 | 140.3, 33.250 | 167.9, 33.822 |
| 6 | 83.2, 31.947 | 102.1, 32.348 | 124.5, 32.922 | 146.6, 33.153 | 171.8, 33.861 |
| 7 | 81.1, 32.053 | 98.7, 32.483 | 120.7, 32.707 | 145.8, 33.178 | 164.5, 33.573 |
| 8 | 79.9, 31.837 | 98.3, 32.509 | 120.4, 32.596 | 145.2, 33.178 | 167.2, 33.677 |
| 9 | 83.0, 32.164 | 95.4, 32.260 | 116.1, 32.697 | 147.0, 32.879 | 170.6, 33.733 |
| 10 | 84.4, 32.552 | 97.0, 32.292 | 118.5, 32.698 | 143.2, 32.962 | 167.5, 33.381 |

Straight lines were put through the runs at 300, 375, 450, 525 and 600 K. They take the two coldest runs, and further ones for as long as the framework stands, no element diffuses and the relaxed frame stays within 3 meV per atom of the coldest's (below). A line's slope is Σ (T − T̄) y / Σ (T − T̄)², where T is the temperature found and Σ (T − T̄)² = 55062 K². With y = ln V, the volume's expansion is 8.429/55062 = 153 ± 13 × 10⁻⁶/K. The same for a, b and c gives 61 ± 12, 46 ± 21 and 47 ± 16 × 10⁻⁶/K. With y the enthalpy in meV, the heat capacity is 16043/55062 = 0.2914 meV/K per atom, or 3.38 ± 0.07 k. The errors are from the blocks' errors, or from the points' scatter about the line where that is larger. These are means over that range with classical nuclei, and a classical harmonic crystal has exactly 3 k.

#### Whether it survives

The last frame of each run was relaxed at 0 K, cell and all. A crystal that only vibrated returns to its starting energy, one that gathered defects ends above it, and an end below it is a lower structure or distortion that this box can hold. The framework counts as standing if the order's mean over the atoms is over 0.2 and some element's is over 0.3.

| T (K) | Br order | Sc order | Fe order | Cl order | Tl order | Mean order | Relaxed energy (meV/atom) | Relaxed V (Å³/atom) | Atoms off their sites |
| --- | --- | --- | --- | --- | --- | --- | --- | --- | --- |
| 300 | 0.90 | 0.99 | 0.98 | 0.96 | 0.89 | 0.90 | 0.0 | 30.891 | 0 |
| 375 | 0.88 | 0.98 | 0.98 | 0.95 | 0.86 | 0.89 | 0.0 | 30.891 | 0 |
| 450 | 0.85 | 0.98 | 0.97 | 0.93 | 0.84 | 0.87 | 0.0 | 30.892 | 0 |
| 525 | 0.82 | 0.97 | 0.97 | 0.90 | 0.80 | 0.83 | 0.0 | 30.891 | 0 |
| 600 | 0.77 | 0.96 | 0.96 | 0.89 | 0.77 | 0.79 | 0.0 | 30.892 | 0 |

The framework stood for 50 ps at 300, 375, 450, 525 and 600 K. Relaxed at 0 K, the last frame from 300, 375, 450, 525 and 600 K returned to the starting structure. No element's own diffusion was resolved while the framework stood.

#### Thermal motion

The atoms' paths were followed over the last 40 ps of each run.

The mean squared displacement of Br, in Å²:

| Time (ps) | 300 K | 375 K | 450 K | 525 K | 600 K |
| --- | --- | --- | --- | --- | --- |
| 0.05 | 0.023 | 0.028 | 0.034 | 0.040 | 0.046 |
| 0.10 | 0.075 | 0.091 | 0.111 | 0.132 | 0.150 |
| 0.15 | 0.127 | 0.153 | 0.188 | 0.225 | 0.258 |
| 0.26 | 0.181 | 0.221 | 0.274 | 0.335 | 0.394 |
| 0.46 | 0.217 | 0.269 | 0.346 | 0.431 | 0.529 |
| 0.77 | 0.239 | 0.290 | 0.388 | 0.475 | 0.597 |
| 1.33 | 0.214 | 0.258 | 0.368 | 0.461 | 0.603 |
| 2.29 | 0.190 | 0.237 | 0.321 | 0.416 | 0.551 |
| 3.98 | 0.202 | 0.255 | 0.340 | 0.435 | 0.565 |
| 6.02 | 0.196 | 0.251 | 0.335 | 0.417 | 0.562 |
| 8.01 | 0.198 | 0.245 | 0.331 | 0.436 | 0.571 |
| 10.00 | 0.202 | 0.249 | 0.349 | 0.434 | 0.577 |
| 11.98 | 0.209 | 0.254 | 0.341 | 0.424 | 0.549 |
| 13.97 | 0.199 | 0.250 | 0.333 | 0.417 | 0.549 |
| 16.01 | 0.211 | 0.246 | 0.339 | 0.436 | 0.563 |

The mean squared displacement of Sc, in Å²:

| Time (ps) | 300 K | 375 K | 450 K | 525 K | 600 K |
| --- | --- | --- | --- | --- | --- |
| 0.05 | 0.030 | 0.036 | 0.044 | 0.048 | 0.060 |
| 0.10 | 0.044 | 0.052 | 0.066 | 0.075 | 0.093 |
| 0.15 | 0.060 | 0.072 | 0.089 | 0.102 | 0.123 |
| 0.26 | 0.089 | 0.107 | 0.134 | 0.155 | 0.190 |
| 0.46 | 0.125 | 0.151 | 0.191 | 0.227 | 0.276 |
| 0.77 | 0.150 | 0.182 | 0.236 | 0.281 | 0.349 |
| 1.33 | 0.130 | 0.162 | 0.221 | 0.273 | 0.345 |
| 2.29 | 0.104 | 0.133 | 0.177 | 0.222 | 0.299 |
| 3.98 | 0.120 | 0.145 | 0.190 | 0.245 | 0.308 |
| 6.02 | 0.111 | 0.150 | 0.185 | 0.218 | 0.312 |
| 8.01 | 0.120 | 0.140 | 0.212 | 0.242 | 0.322 |
| 10.00 | 0.119 | 0.157 | 0.192 | 0.246 | 0.326 |
| 11.98 | 0.118 | 0.142 | 0.175 | 0.229 | 0.290 |
| 13.97 | 0.114 | 0.150 | 0.182 | 0.226 | 0.287 |
| 16.01 | 0.121 | 0.159 | 0.186 | 0.254 | 0.281 |

The mean squared displacement of Fe, in Å²:

| Time (ps) | 300 K | 375 K | 450 K | 525 K | 600 K |
| --- | --- | --- | --- | --- | --- |
| 0.05 | 0.027 | 0.035 | 0.042 | 0.049 | 0.055 |
| 0.10 | 0.058 | 0.073 | 0.090 | 0.107 | 0.119 |
| 0.15 | 0.064 | 0.077 | 0.100 | 0.122 | 0.142 |
| 0.26 | 0.108 | 0.131 | 0.170 | 0.201 | 0.231 |
| 0.46 | 0.151 | 0.186 | 0.254 | 0.297 | 0.358 |
| 0.77 | 0.170 | 0.205 | 0.308 | 0.350 | 0.447 |
| 1.33 | 0.148 | 0.172 | 0.289 | 0.337 | 0.464 |
| 2.29 | 0.122 | 0.152 | 0.237 | 0.286 | 0.413 |
| 3.98 | 0.134 | 0.170 | 0.249 | 0.313 | 0.435 |
| 6.02 | 0.129 | 0.162 | 0.243 | 0.299 | 0.435 |
| 8.01 | 0.126 | 0.157 | 0.236 | 0.310 | 0.439 |
| 10.00 | 0.130 | 0.168 | 0.253 | 0.303 | 0.468 |
| 11.98 | 0.145 | 0.165 | 0.254 | 0.297 | 0.397 |
| 13.97 | 0.126 | 0.157 | 0.240 | 0.294 | 0.415 |
| 16.01 | 0.125 | 0.174 | 0.257 | 0.300 | 0.447 |

The mean squared displacement of Cl, in Å²:

| Time (ps) | 300 K | 375 K | 450 K | 525 K | 600 K |
| --- | --- | --- | --- | --- | --- |
| 0.05 | 0.048 | 0.056 | 0.071 | 0.082 | 0.096 |
| 0.10 | 0.121 | 0.142 | 0.181 | 0.212 | 0.248 |
| 0.15 | 0.160 | 0.189 | 0.242 | 0.285 | 0.337 |
| 0.26 | 0.176 | 0.212 | 0.279 | 0.331 | 0.405 |
| 0.46 | 0.193 | 0.238 | 0.324 | 0.389 | 0.486 |
| 0.77 | 0.234 | 0.284 | 0.387 | 0.461 | 0.580 |
| 1.33 | 0.206 | 0.258 | 0.359 | 0.443 | 0.576 |
| 2.29 | 0.185 | 0.234 | 0.319 | 0.402 | 0.529 |
| 3.98 | 0.208 | 0.259 | 0.326 | 0.431 | 0.548 |
| 6.02 | 0.203 | 0.258 | 0.324 | 0.393 | 0.559 |
| 8.01 | 0.202 | 0.236 | 0.337 | 0.416 | 0.567 |
| 10.00 | 0.205 | 0.264 | 0.323 | 0.423 | 0.571 |
| 11.98 | 0.199 | 0.253 | 0.320 | 0.422 | 0.532 |
| 13.97 | 0.193 | 0.260 | 0.355 | 0.430 | 0.509 |
| 16.01 | 0.195 | 0.271 | 0.304 | 0.427 | 0.538 |

The mean squared displacement of Tl, in Å²:

| Time (ps) | 300 K | 375 K | 450 K | 525 K | 600 K |
| --- | --- | --- | --- | --- | --- |
| 0.05 | 0.010 | 0.012 | 0.015 | 0.017 | 0.020 |
| 0.10 | 0.037 | 0.045 | 0.055 | 0.064 | 0.074 |
| 0.15 | 0.078 | 0.095 | 0.115 | 0.135 | 0.155 |
| 0.26 | 0.179 | 0.220 | 0.266 | 0.314 | 0.360 |
| 0.46 | 0.344 | 0.426 | 0.523 | 0.625 | 0.730 |
| 0.77 | 0.368 | 0.461 | 0.593 | 0.728 | 0.895 |
| 1.33 | 0.275 | 0.335 | 0.465 | 0.592 | 0.772 |
| 2.29 | 0.257 | 0.330 | 0.427 | 0.550 | 0.718 |
| 3.98 | 0.275 | 0.352 | 0.445 | 0.575 | 0.767 |
| 6.02 | 0.266 | 0.338 | 0.439 | 0.561 | 0.766 |
| 8.01 | 0.272 | 0.335 | 0.445 | 0.575 | 0.783 |
| 10.00 | 0.271 | 0.340 | 0.461 | 0.575 | 0.760 |
| 11.98 | 0.285 | 0.346 | 0.437 | 0.574 | 0.740 |
| 13.97 | 0.260 | 0.343 | 0.433 | 0.589 | 0.745 |
| 16.01 | 0.280 | 0.356 | 0.440 | 0.563 | 0.769 |

U is the variance of an atom's position along one direction, for the atoms that kept to one site, with their mean position over each picosecond within 1 Å of it, and B = 8π²U is the thermal factor that diffraction would measure. Their errors are from the scatter among copies of one site, and from how far the run was off its temperature, and are doubled, since the copies don't move independently. The counts and the furthest move compare an atom's mean position in the last picosecond with that in the first, so they leave out vibration and fast turning. D is a sixth of the slope of the mean squared displacement, between a tenth and four tenths of the run. It is resolved if it's over three times its error, from resampling the atoms, and ten atoms went beyond 2 Å, or if it's over twice its error and five went beyond 6 Å. The element then diffuses if two went beyond 6 Å, and otherwise D is an upper limit. Short of that, it changes place if any atom went beyond 2 Å, and strays if over a quarter of its atoms didn't keep to one site. Otherwise it vibrates, off its site if half its atoms ended over 0.5 Å from any.

| T (K) | Element | Atoms | Kept one site | Median from a site (Å) | U (Å²) | B (Å²) | Over 2 Å | Over 6 Å | Furthest (Å) | D (cm²/s) | Verdict |
| --- | --- | --- | --- | --- | --- | --- | --- | --- | --- | --- | --- |
| 300 | Br | 144 | 144 | 0.12 | 0.0337 ± 0.0009 | 2.66 ± 0.07 | 0 | 0 | 0.5 | not resolved | vibrates |
| 300 | Sc | 12 | 12 | 0.09 | 0.0197 ± 0.0009 | 1.55 ± 0.07 | 0 | 0 | 0.2 | not resolved | vibrates |
| 300 | Fe | 12 | 12 | 0.10 | 0.0226 ± 0.0013 | 1.78 ± 0.10 | 0 | 0 | 0.3 | not resolved | vibrates |
| 300 | Cl | 24 | 24 | 0.10 | 0.0330 ± 0.0013 | 2.61 ± 0.10 | 0 | 0 | 0.4 | not resolved | vibrates |
| 300 | Tl | 96 | 96 | 0.15 | 0.0457 ± 0.0016 | 3.61 ± 0.12 | 0 | 0 | 0.8 | not resolved | vibrates |
| 375 | Br | 144 | 144 | 0.16 | 0.0416 ± 0.0007 | 3.28 ± 0.05 | 0 | 0 | 0.6 | not resolved | vibrates |
| 375 | Sc | 12 | 12 | 0.11 | 0.0243 ± 0.0010 | 1.92 ± 0.08 | 0 | 0 | 0.2 | not resolved | vibrates |
| 375 | Fe | 12 | 12 | 0.15 | 0.0274 ± 0.0009 | 2.17 ± 0.07 | 0 | 0 | 0.4 | not resolved | vibrates |
| 375 | Cl | 24 | 24 | 0.16 | 0.0411 ± 0.0014 | 3.25 ± 0.11 | 0 | 0 | 0.5 | not resolved | vibrates |
| 375 | Tl | 96 | 95 | 0.19 | 0.0570 ± 0.0011 | 4.50 ± 0.09 | 0 | 0 | 0.7 | not resolved | vibrates |
| 450 | Br | 144 | 144 | 0.17 | 0.0562 ± 0.0009 | 4.44 ± 0.07 | 0 | 0 | 0.8 | not resolved | vibrates |
| 450 | Sc | 12 | 12 | 0.11 | 0.0321 ± 0.0013 | 2.54 ± 0.11 | 0 | 0 | 0.4 | not resolved | vibrates |
| 450 | Fe | 12 | 12 | 0.17 | 0.0416 ± 0.0030 | 3.29 ± 0.24 | 0 | 0 | 0.4 | not resolved | vibrates |
| 450 | Cl | 24 | 24 | 0.17 | 0.0560 ± 0.0015 | 4.42 ± 0.12 | 0 | 0 | 0.5 | not resolved | vibrates |
| 450 | Tl | 96 | 96 | 0.19 | 0.0747 ± 0.0018 | 5.90 ± 0.14 | 0 | 0 | 0.9 | not resolved | vibrates |
| 525 | Br | 144 | 142 | 0.22 | 0.0705 ± 0.0012 | 5.56 ± 0.09 | 0 | 0 | 1.1 | not resolved | vibrates |
| 525 | Sc | 12 | 12 | 0.17 | 0.0398 ± 0.0016 | 3.14 ± 0.13 | 0 | 0 | 0.5 | not resolved | vibrates |
| 525 | Fe | 12 | 12 | 0.19 | 0.0496 ± 0.0028 | 3.92 ± 0.22 | 0 | 0 | 0.4 | not resolved | vibrates |
| 525 | Cl | 24 | 24 | 0.15 | 0.0694 ± 0.0022 | 5.48 ± 0.17 | 0 | 0 | 0.5 | not resolved | vibrates |
| 525 | Tl | 96 | 90 | 0.25 | 0.0914 ± 0.0022 | 7.21 ± 0.17 | 0 | 0 | 1.1 | not resolved | vibrates |
| 600 | Br | 144 | 132 | 0.21 | 0.0912 ± 0.0016 | 7.20 ± 0.12 | 0 | 0 | 1.0 | not resolved | vibrates |
| 600 | Sc | 12 | 12 | 0.19 | 0.0511 ± 0.0019 | 4.03 ± 0.15 | 0 | 0 | 0.5 | not resolved | vibrates |
| 600 | Fe | 12 | 11 | 0.17 | 0.0675 ± 0.0048 | 5.33 ± 0.38 | 0 | 0 | 0.8 | not resolved | vibrates |
| 600 | Cl | 24 | 24 | 0.25 | 0.0890 ± 0.0026 | 7.03 ± 0.20 | 0 | 0 | 0.8 | not resolved | vibrates |
| 600 | Tl | 96 | 78 | 0.26 | 0.1140 ± 0.0021 | 9.00 ± 0.16 | 0 | 0 | 1.4 | not resolved | vibrates |

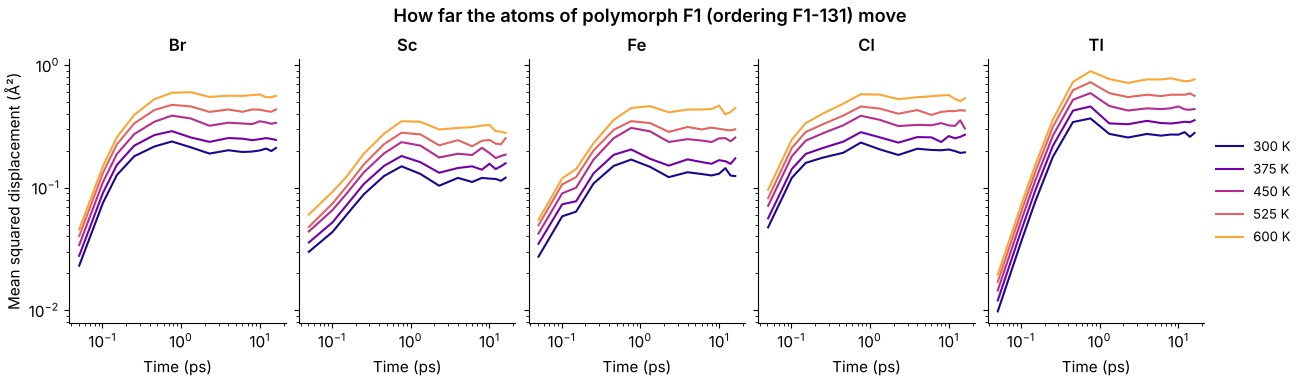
Each element's mean squared displacement against time in polymorph F1 (ordering F1-131), with no defects put in. A level line is bounded motion, such as vibration or a group's turning, and one that keeps rising is hopping, diffusion or the sliding of layers or chains.

#### Radial distributions

g(r) is the density of one element's atoms at a distance r from another's, over their mean density. It was gathered in the mean cell in steps of 0.05 Å, and is printed in steps of 0.1 Å from the first that isn't empty.

At 300 K:

| r (Å) | Br–Br | Br–Sc | Br–Fe | Br–Cl | Br–Tl | Sc–Sc | Sc–Fe | Sc–Cl | Sc–Tl | Fe–Fe | Fe–Cl | Fe–Tl | Cl–Cl | Cl–Tl | Tl–Tl |
| --- | --- | --- | --- | --- | --- | --- | --- | --- | --- | --- | --- | --- | --- | --- | --- |
| 2.25 | 0 | 0 | 0.02 | 0 | 0 | 0 | 0 | 0.30 | 0 | 0 | 0 | 0 | 0 | 0 | 0 |
| 2.35 | 0 | 0 | 1.52 | 0 | 0 | 0 | 0 | 10.36 | 0 | 0 | 0 | 0 | 0 | 0 | 0 |
| 2.45 | 0 | 0.79 | 11.45 | 0 | 0 | 0 | 0 | 47.90 | 0 | 0 | 0 | 0 | 0 | 0 | 0 |
| 2.55 | 0 | 6.70 | 18.69 | 0 | 0 | 0 | 0 | 33.54 | 0 | 0 | 0 | 0 | 0 | 0 | 0 |
| 2.65 | 0 | 13.26 | 10.36 | 0 | 0 | 0 | 0 | 6.63 | 0 | 0 | 0 | 0 | 0 | 0 | 0 |
| 2.75 | 0 | 6.76 | 3.32 | 0 | 0 | 0 | 0 | 0.56 | 0 | 0 | 0 | 0 | 0 | 0.07 | 0 |
| 2.85 | 0 | 1.28 | 0.90 | 0 | 0.11 | 0 | 0 | 0 | 0 | 0 | 0 | 0 | 0 | 0.53 | 0 |
| 2.95 | 0 | 0.24 | 0.24 | 0 | 0.62 | 0 | 0 | 0 | 0 | 0 | 0 | 0 | 0 | 1.40 | 0 |
| 3.05 | 0 | 0.01 | 0.08 | 0 | 2.00 | 0 | 0 | 0 | 0 | 0 | 0 | 0 | 0 | 2.62 | 0 |
| 3.15 | 0.01 | 0 | 0.03 | 0 | 3.48 | 0 | 0 | 0 | 0 | 0 | 0 | 0 | 0.68 | 3.86 | 0 |
| 3.25 | 0.11 | 0 | 0.01 | 0.08 | 4.57 | 0 | 0 | 0 | 0 | 0 | 0 | 0 | 3.31 | 4.29 | 0 |
| 3.35 | 0.60 | 0 | 0 | 0.36 | 4.71 | 0 | 0 | 0 | 0 | 0 | 0 | 0 | 9.18 | 4.05 | 0.01 |
| 3.45 | 1.63 | 0 | 0.01 | 1.13 | 4.22 | 0 | 0 | 0 | 0 | 0 | 0 | 0 | 12.36 | 3.57 | 0.06 |
| 3.55 | 2.75 | 0 | 0 | 1.86 | 3.53 | 0 | 0 | 0 | 0 | 0 | 0 | 0 | 14.05 | 2.55 | 0.18 |
| 3.65 | 3.17 | 0 | 0 | 2.07 | 2.50 | 0 | 0 | 0 | 0 | 0 | 0 | 0.02 | 9.70 | 2.16 | 0.34 |
| 3.75 | 3.01 | 0 | 0 | 1.89 | 1.85 | 0 | 0 | 0 | 0.05 | 0 | 0 | 0.10 | 8.06 | 1.51 | 0.65 |
| 3.85 | 2.39 | 0 | 0 | 1.52 | 1.33 | 0 | 0 | 0 | 0.32 | 0 | 0 | 0.32 | 5.76 | 1.10 | 0.90 |
| 3.95 | 2.10 | 0 | 0 | 1.28 | 0.87 | 0 | 0 | 0 | 0.99 | 0 | 0 | 1.39 | 4.03 | 0.83 | 1.17 |
| 4.05 | 1.78 | 0 | 0 | 1.07 | 0.62 | 0 | 0 | 0 | 2.15 | 0 | 0 | 2.42 | 2.59 | 0.46 | 1.45 |
| 4.15 | 1.60 | 0 | 0 | 0.94 | 0.37 | 0 | 0 | 0 | 3.90 | 0 | 0 | 3.65 | 2.64 | 0.35 | 1.59 |
| 4.25 | 1.32 | 0 | 0 | 0.74 | 0.26 | 0 | 0 | 0 | 4.56 | 0 | 0 | 4.33 | 2.26 | 0.25 | 1.56 |
| 4.35 | 1.12 | 0 | 0 | 0.64 | 0.16 | 0 | 0 | 0 | 4.47 | 0 | 0 | 4.43 | 1.49 | 0.16 | 1.38 |
| 4.45 | 1.01 | 0 | 0 | 0.59 | 0.11 | 0 | 0 | 0 | 4.22 | 0 | 0 | 4.22 | 1.11 | 0.10 | 1.21 |
| 4.55 | 0.82 | 0 | 0.01 | 0.53 | 0.08 | 0 | 0 | 0 | 3.60 | 0 | 0 | 3.57 | 0.56 | 0.16 | 1.12 |
| 4.65 | 0.71 | 0.02 | 0.02 | 0.51 | 0.09 | 0 | 0 | 0 | 2.86 | 0 | 0 | 3.00 | 0.60 | 0.13 | 1.28 |
| 4.75 | 0.61 | 0.04 | 0.06 | 0.45 | 0.11 | 0 | 0 | 0.02 | 2.53 | 0 | 0 | 2.42 | 0.69 | 0.17 | 1.48 |
| 4.85 | 0.61 | 0.11 | 0.13 | 0.41 | 0.16 | 0 | 0 | 0.16 | 2.14 | 0 | 0 | 1.87 | 2.81 | 0.25 | 1.65 |
| 4.95 | 0.60 | 0.24 | 0.26 | 0.40 | 0.21 | 0 | 0 | 0.34 | 1.39 | 0 | 0 | 1.34 | 5.09 | 0.33 | 1.78 |
| 5.05 | 0.71 | 0.57 | 0.60 | 0.34 | 0.30 | 0 | 0 | 0.63 | 0.75 | 0 | 0 | 0.83 | 3.61 | 0.43 | 1.90 |
| 5.15 | 0.82 | 0.75 | 1.07 | 0.34 | 0.37 | 0 | 0 | 1.16 | 0.46 | 0 | 0 | 0.38 | 0.71 | 0.44 | 1.88 |
| 5.25 | 0.76 | 1.08 | 1.28 | 0.43 | 0.44 | 0 | 0 | 1.53 | 0.24 | 0 | 0 | 0.30 | 0.11 | 0.49 | 1.68 |
| 5.35 | 0.71 | 1.09 | 1.48 | 0.53 | 0.47 | 0 | 0 | 2.11 | 0.20 | 0 | 0.07 | 0.18 | 0.04 | 0.60 | 1.36 |
| 5.45 | 0.68 | 1.06 | 1.40 | 0.59 | 0.50 | 0 | 0 | 2.08 | 0.31 | 0 | 0.21 | 0.24 | 0.19 | 0.60 | 1.15 |
| 5.55 | 0.61 | 1.04 | 1.25 | 0.78 | 0.53 | 0 | 0 | 1.14 | 0.47 | 0 | 0.29 | 0.51 | 0.20 | 0.70 | 0.97 |
| 5.65 | 0.73 | 1.03 | 1.03 | 0.87 | 0.66 | 0 | 0 | 1.34 | 0.85 | 0 | 0.65 | 0.87 | 0.38 | 0.89 | 0.73 |
| 5.75 | 0.86 | 1.16 | 1.10 | 0.93 | 0.80 | 0 | 0 | 1.26 | 1.05 | 0 | 0.74 | 1.28 | 0.35 | 1.16 | 0.62 |
| 5.85 | 1.03 | 1.25 | 1.36 | 1.02 | 1.05 | 0 | 0 | 1.56 | 1.23 | 0 | 0.79 | 1.41 | 0.53 | 1.36 | 0.50 |
| 5.95 | 1.17 | 1.57 | 1.70 | 1.18 | 1.27 | 0 | 0 | 2.15 | 1.56 | 0 | 0.80 | 1.51 | 0.56 | 1.52 | 0.52 |

At 375 K:

| r (Å) | Br–Br | Br–Sc | Br–Fe | Br–Cl | Br–Tl | Sc–Sc | Sc–Fe | Sc–Cl | Sc–Tl | Fe–Fe | Fe–Cl | Fe–Tl | Cl–Cl | Cl–Tl | Tl–Tl |
| --- | --- | --- | --- | --- | --- | --- | --- | --- | --- | --- | --- | --- | --- | --- | --- |
| 2.25 | 0 | 0 | 0.12 | 0 | 0 | 0 | 0 | 0.51 | 0 | 0 | 0 | 0 | 0 | 0 | 0 |
| 2.35 | 0 | 0 | 2.35 | 0 | 0 | 0 | 0 | 14.12 | 0 | 0 | 0 | 0 | 0 | 0 | 0 |
| 2.45 | 0 | 0.68 | 12.10 | 0 | 0 | 0 | 0 | 44.76 | 0 | 0 | 0 | 0 | 0 | 0 | 0 |
| 2.55 | 0 | 7.41 | 16.43 | 0 | 0 | 0 | 0 | 32.27 | 0 | 0 | 0 | 0 | 0 | 0 | 0 |
| 2.65 | 0 | 12.32 | 10.26 | 0 | 0 | 0 | 0 | 7.37 | 0 | 0 | 0 | 0 | 0 | 0 | 0 |
| 2.75 | 0 | 6.84 | 3.83 | 0 | 0.03 | 0 | 0 | 0.91 | 0 | 0 | 0 | 0 | 0 | 0.09 | 0 |
| 2.85 | 0 | 1.58 | 1.20 | 0 | 0.17 | 0 | 0 | 0.07 | 0 | 0 | 0 | 0 | 0 | 0.58 | 0 |
| 2.95 | 0 | 0.29 | 0.42 | 0 | 0.85 | 0 | 0 | 0 | 0 | 0 | 0 | 0 | 0 | 1.49 | 0 |
| 3.05 | 0 | 0.06 | 0.08 | 0 | 2.01 | 0 | 0 | 0 | 0 | 0 | 0 | 0 | 0.06 | 2.57 | 0 |
| 3.15 | 0.01 | 0 | 0.08 | 0.02 | 3.55 | 0 | 0 | 0 | 0 | 0 | 0 | 0 | 0.73 | 3.76 | 0 |
| 3.25 | 0.15 | 0 | 0.02 | 0.13 | 4.40 | 0 | 0 | 0 | 0 | 0 | 0 | 0 | 3.47 | 4.49 | 0 |
| 3.35 | 0.61 | 0 | 0 | 0.51 | 4.53 | 0 | 0 | 0 | 0 | 0 | 0 | 0 | 8.51 | 3.85 | 0.03 |
| 3.45 | 1.67 | 0 | 0.01 | 1.10 | 4.00 | 0 | 0 | 0 | 0 | 0 | 0 | 0 | 12.68 | 3.34 | 0.10 |
| 3.55 | 2.70 | 0 | 0.01 | 1.73 | 3.24 | 0 | 0 | 0 | 0 | 0 | 0 | 0 | 13.87 | 2.64 | 0.15 |
| 3.65 | 3.06 | 0 | 0 | 1.92 | 2.53 | 0 | 0 | 0 | 0.03 | 0 | 0 | 0.05 | 8.71 | 2.16 | 0.38 |
| 3.75 | 2.84 | 0 | 0 | 1.93 | 1.83 | 0 | 0 | 0 | 0.08 | 0 | 0 | 0.13 | 7.78 | 1.57 | 0.71 |
| 3.85 | 2.54 | 0 | 0 | 1.58 | 1.32 | 0 | 0 | 0 | 0.41 | 0 | 0 | 0.47 | 4.40 | 1.03 | 0.86 |
| 3.95 | 2.10 | 0 | 0 | 1.33 | 0.97 | 0 | 0 | 0 | 1.16 | 0 | 0 | 1.45 | 3.54 | 0.83 | 1.15 |
| 4.05 | 1.76 | 0 | 0 | 1.09 | 0.68 | 0 | 0 | 0 | 2.04 | 0 | 0 | 2.35 | 3.67 | 0.57 | 1.39 |
| 4.15 | 1.49 | 0 | 0 | 0.89 | 0.47 | 0 | 0 | 0 | 3.64 | 0 | 0 | 3.37 | 2.66 | 0.42 | 1.43 |
| 4.25 | 1.34 | 0 | 0 | 0.78 | 0.32 | 0 | 0 | 0 | 4.18 | 0 | 0 | 4.06 | 1.96 | 0.29 | 1.42 |
| 4.35 | 1.13 | 0 | 0 | 0.64 | 0.25 | 0 | 0 | 0 | 4.39 | 0 | 0 | 4.42 | 1.78 | 0.18 | 1.39 |
| 4.45 | 1.03 | 0 | 0 | 0.60 | 0.16 | 0 | 0 | 0 | 4.11 | 0 | 0 | 4.08 | 1.54 | 0.13 | 1.25 |
| 4.55 | 0.85 | 0 | 0 | 0.54 | 0.13 | 0 | 0 | 0 | 3.76 | 0 | 0 | 3.67 | 1.25 | 0.12 | 1.29 |
| 4.65 | 0.70 | 0.01 | 0.03 | 0.52 | 0.11 | 0 | 0 | 0 | 2.98 | 0 | 0 | 2.98 | 0.63 | 0.16 | 1.33 |
| 4.75 | 0.67 | 0.05 | 0.08 | 0.42 | 0.13 | 0 | 0 | 0.02 | 2.70 | 0 | 0 | 2.64 | 1.07 | 0.23 | 1.44 |
| 4.85 | 0.62 | 0.08 | 0.17 | 0.40 | 0.16 | 0 | 0 | 0.04 | 1.93 | 0 | 0 | 1.85 | 3.41 | 0.23 | 1.74 |
| 4.95 | 0.64 | 0.24 | 0.32 | 0.38 | 0.25 | 0 | 0 | 0.19 | 1.44 | 0 | 0 | 1.25 | 4.55 | 0.30 | 1.78 |
| 5.05 | 0.72 | 0.45 | 0.61 | 0.40 | 0.30 | 0 | 0 | 0.39 | 0.85 | 0 | 0.02 | 0.85 | 3.50 | 0.40 | 1.78 |
| 5.15 | 0.80 | 0.69 | 0.84 | 0.40 | 0.35 | 0 | 0 | 0.71 | 0.59 | 0 | 0 | 0.58 | 1.06 | 0.44 | 1.75 |
| 5.25 | 0.83 | 1.01 | 1.10 | 0.43 | 0.43 | 0 | 0 | 1.24 | 0.40 | 0 | 0.02 | 0.41 | 0.15 | 0.48 | 1.68 |
| 5.35 | 0.73 | 1.22 | 1.41 | 0.51 | 0.43 | 0 | 0 | 1.68 | 0.28 | 0 | 0.04 | 0.28 | 0.13 | 0.51 | 1.51 |
| 5.45 | 0.66 | 1.13 | 1.33 | 0.63 | 0.49 | 0 | 0 | 2.04 | 0.34 | 0 | 0.19 | 0.31 | 0.07 | 0.66 | 1.19 |
| 5.55 | 0.64 | 1.13 | 1.23 | 0.68 | 0.56 | 0 | 0 | 1.57 | 0.47 | 0 | 0.39 | 0.50 | 0.14 | 0.70 | 0.97 |
| 5.65 | 0.72 | 1.08 | 1.25 | 0.82 | 0.68 | 0 | 0 | 1.40 | 0.78 | 0 | 0.51 | 0.81 | 0.31 | 0.90 | 0.80 |
| 5.75 | 0.85 | 1.14 | 1.26 | 0.93 | 0.80 | 0 | 0 | 1.64 | 1.07 | 0 | 0.67 | 1.33 | 0.64 | 1.13 | 0.64 |
| 5.85 | 1.01 | 1.29 | 1.42 | 1.05 | 1.00 | 0 | 0 | 2.23 | 1.31 | 0 | 0.89 | 1.40 | 0.43 | 1.35 | 0.54 |
| 5.95 | 1.15 | 1.47 | 1.64 | 1.18 | 1.23 | 0 | 0 | 2.15 | 1.31 | 0 | 0.88 | 1.37 | 0.42 | 1.52 | 0.57 |

At 450 K:

| r (Å) | Br–Br | Br–Sc | Br–Fe | Br–Cl | Br–Tl | Sc–Sc | Sc–Fe | Sc–Cl | Sc–Tl | Fe–Fe | Fe–Cl | Fe–Tl | Cl–Cl | Cl–Tl | Tl–Tl |
| --- | --- | --- | --- | --- | --- | --- | --- | --- | --- | --- | --- | --- | --- | --- | --- |
| 2.25 | 0 | 0 | 0.22 | 0 | 0 | 0 | 0 | 0.93 | 0 | 0 | 0 | 0 | 0 | 0 | 0 |
| 2.35 | 0 | 0.06 | 3.81 | 0 | 0 | 0 | 0 | 16.95 | 0 | 0 | 0 | 0 | 0 | 0 | 0 |
| 2.45 | 0 | 1.18 | 11.80 | 0 | 0 | 0 | 0 | 39.78 | 0 | 0 | 0 | 0 | 0 | 0 | 0 |
| 2.55 | 0 | 7.31 | 14.82 | 0 | 0 | 0 | 0 | 30.68 | 0 | 0 | 0 | 0 | 0 | 0 | 0 |
| 2.65 | 0 | 11.12 | 9.27 | 0 | 0 | 0 | 0 | 9.97 | 0 | 0 | 0 | 0 | 0 | 0.02 | 0 |
| 2.75 | 0 | 6.52 | 4.08 | 0 | 0.04 | 0 | 0 | 2.26 | 0 | 0 | 0 | 0 | 0 | 0.15 | 0 |
| 2.85 | 0 | 2.33 | 1.68 | 0 | 0.27 | 0 | 0 | 0.07 | 0 | 0 | 0 | 0 | 0 | 0.73 | 0 |
| 2.95 | 0 | 0.64 | 0.84 | 0 | 0.96 | 0 | 0 | 0.06 | 0 | 0 | 0 | 0 | 0.06 | 1.81 | 0 |
| 3.05 | 0.01 | 0.10 | 0.29 | 0 | 2.26 | 0 | 0 | 0 | 0 | 0 | 0 | 0 | 0.34 | 2.84 | 0 |
| 3.15 | 0.02 | 0.04 | 0.13 | 0.02 | 3.42 | 0 | 0 | 0 | 0 | 0 | 0 | 0 | 1.55 | 3.71 | 0 |
| 3.25 | 0.20 | 0 | 0.03 | 0.24 | 4.18 | 0 | 0 | 0 | 0 | 0 | 0 | 0 | 4.31 | 3.78 | 0.02 |
| 3.35 | 0.74 | 0 | 0.06 | 0.61 | 4.19 | 0 | 0 | 0 | 0 | 0 | 0 | 0 | 8.59 | 3.49 | 0.06 |
| 3.45 | 1.62 | 0 | 0.04 | 1.04 | 3.85 | 0 | 0 | 0 | 0 | 0 | 0 | 0 | 10.52 | 3.18 | 0.11 |
| 3.55 | 2.52 | 0 | 0.01 | 1.65 | 3.14 | 0 | 0 | 0 | 0 | 0 | 0 | 0 | 12.05 | 2.58 | 0.23 |
| 3.65 | 2.99 | 0 | 0.01 | 1.97 | 2.44 | 0 | 0 | 0 | 0.04 | 0 | 0 | 0.11 | 10.69 | 2.07 | 0.42 |
| 3.75 | 2.82 | 0 | 0.01 | 1.81 | 1.92 | 0 | 0 | 0 | 0.15 | 0 | 0 | 0.29 | 7.67 | 1.48 | 0.62 |
| 3.85 | 2.40 | 0 | 0.01 | 1.46 | 1.42 | 0 | 0 | 0 | 0.63 | 0 | 0 | 0.69 | 5.67 | 1.23 | 0.96 |
| 3.95 | 2.11 | 0 | 0.01 | 1.27 | 1.05 | 0 | 0 | 0 | 1.18 | 0 | 0 | 1.45 | 3.48 | 0.87 | 1.13 |
| 4.05 | 1.78 | 0 | 0.01 | 1.01 | 0.75 | 0 | 0 | 0 | 2.27 | 0 | 0 | 2.45 | 2.95 | 0.69 | 1.26 |
| 4.15 | 1.48 | 0 | 0 | 0.83 | 0.55 | 0 | 0 | 0 | 3.19 | 0 | 0 | 2.92 | 3.09 | 0.53 | 1.35 |
| 4.25 | 1.37 | 0 | 0 | 0.87 | 0.37 | 0 | 0 | 0 | 3.70 | 0 | 0 | 3.87 | 1.97 | 0.36 | 1.41 |
| 4.35 | 1.22 | 0 | 0 | 0.73 | 0.31 | 0 | 0 | 0 | 4.20 | 0 | 0 | 4.01 | 2.25 | 0.27 | 1.29 |
| 4.45 | 1.02 | 0 | 0 | 0.66 | 0.22 | 0 | 0 | 0 | 4.03 | 0 | 0 | 3.94 | 1.43 | 0.22 | 1.29 |
| 4.55 | 0.91 | 0.01 | 0.01 | 0.57 | 0.15 | 0 | 0 | 0 | 3.76 | 0 | 0 | 3.65 | 0.90 | 0.22 | 1.34 |
| 4.65 | 0.73 | 0.03 | 0.03 | 0.45 | 0.15 | 0 | 0 | 0 | 3.32 | 0 | 0 | 3.14 | 0.79 | 0.21 | 1.48 |
| 4.75 | 0.64 | 0.02 | 0.07 | 0.37 | 0.16 | 0 | 0 | 0.02 | 2.47 | 0 | 0 | 2.53 | 0.98 | 0.19 | 1.45 |
| 4.85 | 0.63 | 0.13 | 0.22 | 0.41 | 0.19 | 0 | 0 | 0.16 | 1.99 | 0 | 0 | 1.84 | 2.95 | 0.26 | 1.62 |
| 4.95 | 0.68 | 0.25 | 0.32 | 0.45 | 0.24 | 0 | 0 | 0.20 | 1.69 | 0 | 0.02 | 1.51 | 4.84 | 0.37 | 1.72 |
| 5.05 | 0.75 | 0.47 | 0.54 | 0.40 | 0.30 | 0 | 0 | 0.58 | 0.90 | 0 | 0.02 | 0.92 | 3.34 | 0.41 | 1.74 |
| 5.15 | 0.76 | 0.60 | 0.77 | 0.40 | 0.37 | 0 | 0 | 0.70 | 0.57 | 0 | 0.02 | 0.75 | 1.17 | 0.42 | 1.68 |
| 5.25 | 0.82 | 0.83 | 1.11 | 0.53 | 0.39 | 0 | 0 | 1.44 | 0.48 | 0 | 0.04 | 0.43 | 0.33 | 0.48 | 1.58 |
| 5.35 | 0.78 | 1.04 | 1.20 | 0.57 | 0.44 | 0 | 0 | 1.75 | 0.40 | 0 | 0.07 | 0.37 | 0.20 | 0.50 | 1.45 |
| 5.45 | 0.67 | 1.12 | 1.42 | 0.60 | 0.52 | 0 | 0 | 1.74 | 0.46 | 0 | 0.23 | 0.43 | 0.13 | 0.61 | 1.22 |
| 5.55 | 0.68 | 1.24 | 1.35 | 0.71 | 0.56 | 0 | 0 | 1.72 | 0.53 | 0 | 0.29 | 0.57 | 0.24 | 0.71 | 1.01 |
| 5.65 | 0.73 | 1.16 | 1.33 | 0.79 | 0.70 | 0 | 0 | 1.68 | 0.87 | 0 | 0.60 | 0.82 | 0.25 | 0.96 | 0.81 |
| 5.75 | 0.84 | 1.18 | 1.32 | 0.95 | 0.84 | 0 | 0 | 1.32 | 1.00 | 0 | 0.64 | 1.14 | 0.31 | 1.07 | 0.73 |
| 5.85 | 0.96 | 1.31 | 1.37 | 1.05 | 1.03 | 0 | 0 | 2.08 | 1.06 | 0 | 0.78 | 1.40 | 0.45 | 1.30 | 0.64 |
| 5.95 | 1.13 | 1.48 | 1.65 | 1.06 | 1.20 | 0 | 0 | 1.94 | 1.25 | 0 | 0.96 | 1.32 | 0.46 | 1.56 | 0.61 |

At 525 K:

| r (Å) | Br–Br | Br–Sc | Br–Fe | Br–Cl | Br–Tl | Sc–Sc | Sc–Fe | Sc–Cl | Sc–Tl | Fe–Fe | Fe–Cl | Fe–Tl | Cl–Cl | Cl–Tl | Tl–Tl |
| --- | --- | --- | --- | --- | --- | --- | --- | --- | --- | --- | --- | --- | --- | --- | --- |
| 2.25 | 0 | 0 | 0.23 | 0 | 0 | 0 | 0 | 1.46 | 0 | 0 | 0 | 0 | 0 | 0 | 0 |
| 2.35 | 0 | 0.02 | 4.64 | 0 | 0 | 0 | 0 | 15.42 | 0 | 0 | 0 | 0 | 0 | 0 | 0 |
| 2.45 | 0 | 1.30 | 12.46 | 0 | 0 | 0 | 0 | 41.52 | 0 | 0 | 0 | 0 | 0 | 0 | 0 |
| 2.55 | 0 | 7.08 | 12.77 | 0 | 0 | 0 | 0 | 31.24 | 0 | 0 | 0 | 0 | 0 | 0 | 0 |
| 2.65 | 0 | 11.01 | 9.35 | 0 | 0 | 0 | 0 | 9.85 | 0 | 0 | 0 | 0 | 0 | 0.05 | 0 |
| 2.75 | 0 | 7.06 | 4.66 | 0 | 0.08 | 0 | 0 | 2.23 | 0 | 0 | 0 | 0 | 0 | 0.33 | 0 |
| 2.85 | 0 | 2.13 | 1.86 | 0 | 0.41 | 0 | 0 | 0.20 | 0 | 0 | 0 | 0 | 0 | 0.85 | 0 |
| 2.95 | 0 | 0.78 | 0.76 | 0 | 1.13 | 0 | 0 | 0 | 0 | 0 | 0 | 0 | 0.06 | 1.73 | 0 |
| 3.05 | 0 | 0.16 | 0.37 | 0.01 | 2.39 | 0 | 0 | 0 | 0 | 0 | 0 | 0 | 0.46 | 2.83 | 0 |
| 3.15 | 0.06 | 0.06 | 0.20 | 0.05 | 3.33 | 0 | 0 | 0 | 0 | 0 | 0 | 0 | 1.72 | 3.42 | 0.01 |
| 3.25 | 0.28 | 0 | 0.12 | 0.30 | 3.86 | 0 | 0 | 0 | 0 | 0 | 0 | 0 | 4.97 | 3.56 | 0.02 |
| 3.35 | 0.86 | 0.01 | 0.06 | 0.59 | 3.98 | 0 | 0 | 0 | 0 | 0 | 0 | 0 | 9.01 | 3.14 | 0.07 |
| 3.45 | 1.62 | 0 | 0.05 | 1.17 | 3.52 | 0 | 0 | 0 | 0 | 0 | 0 | 0.02 | 11.83 | 3.03 | 0.17 |
| 3.55 | 2.55 | 0 | 0.02 | 1.68 | 3.06 | 0 | 0 | 0 | 0 | 0 | 0 | 0 | 11.35 | 2.48 | 0.27 |
| 3.65 | 2.80 | 0 | 0.02 | 1.75 | 2.50 | 0 | 0 | 0 | 0.08 | 0 | 0 | 0.09 | 8.78 | 1.95 | 0.45 |
| 3.75 | 2.75 | 0 | 0.02 | 1.69 | 1.95 | 0 | 0 | 0 | 0.18 | 0 | 0 | 0.22 | 6.92 | 1.68 | 0.65 |
| 3.85 | 2.37 | 0 | 0 | 1.52 | 1.47 | 0 | 0 | 0 | 0.67 | 0 | 0 | 0.74 | 4.90 | 1.20 | 0.93 |
| 3.95 | 2.03 | 0 | 0.02 | 1.27 | 1.09 | 0 | 0 | 0 | 1.11 | 0 | 0 | 1.32 | 4.66 | 1.06 | 1.06 |
| 4.05 | 1.68 | 0 | 0 | 1.00 | 0.85 | 0 | 0 | 0 | 1.94 | 0 | 0 | 2.14 | 2.65 | 0.80 | 1.17 |
| 4.15 | 1.55 | 0 | 0.01 | 0.92 | 0.62 | 0 | 0 | 0 | 3.14 | 0 | 0 | 3.20 | 2.84 | 0.61 | 1.32 |
| 4.25 | 1.30 | 0 | 0.01 | 0.79 | 0.49 | 0 | 0 | 0 | 4.06 | 0 | 0 | 3.84 | 2.47 | 0.53 | 1.33 |
| 4.35 | 1.17 | 0 | 0.01 | 0.68 | 0.35 | 0 | 0 | 0 | 3.94 | 0 | 0 | 3.65 | 1.74 | 0.38 | 1.33 |
| 4.45 | 1.10 | 0 | 0 | 0.66 | 0.26 | 0 | 0 | 0 | 3.80 | 0 | 0 | 3.63 | 1.33 | 0.24 | 1.35 |
| 4.55 | 0.91 | 0.02 | 0.03 | 0.58 | 0.22 | 0 | 0 | 0 | 3.45 | 0 | 0 | 3.39 | 1.14 | 0.28 | 1.39 |
| 4.65 | 0.78 | 0.02 | 0.03 | 0.55 | 0.19 | 0 | 0 | 0.03 | 2.99 | 0 | 0 | 3.04 | 0.92 | 0.25 | 1.45 |
| 4.75 | 0.73 | 0.09 | 0.11 | 0.49 | 0.19 | 0 | 0 | 0.02 | 2.67 | 0 | 0.02 | 2.68 | 1.45 | 0.24 | 1.52 |
| 4.85 | 0.69 | 0.21 | 0.20 | 0.44 | 0.21 | 0 | 0 | 0.18 | 2.12 | 0 | 0 | 2.14 | 3.35 | 0.36 | 1.48 |
| 4.95 | 0.69 | 0.23 | 0.36 | 0.43 | 0.25 | 0 | 0 | 0.33 | 1.60 | 0 | 0.02 | 1.68 | 4.92 | 0.30 | 1.65 |
| 5.05 | 0.71 | 0.47 | 0.50 | 0.42 | 0.30 | 0 | 0 | 0.42 | 1.24 | 0 | 0 | 1.35 | 3.12 | 0.42 | 1.71 |
| 5.15 | 0.77 | 0.64 | 0.75 | 0.37 | 0.33 | 0 | 0 | 0.85 | 0.89 | 0 | 0.04 | 0.87 | 1.54 | 0.41 | 1.61 |
| 5.25 | 0.81 | 0.77 | 0.90 | 0.44 | 0.37 | 0 | 0 | 0.93 | 0.61 | 0 | 0.10 | 0.59 | 0.59 | 0.44 | 1.42 |
| 5.35 | 0.78 | 0.84 | 1.07 | 0.49 | 0.44 | 0 | 0 | 1.22 | 0.51 | 0 | 0.11 | 0.46 | 0.19 | 0.55 | 1.44 |
| 5.45 | 0.69 | 1.06 | 1.35 | 0.60 | 0.50 | 0 | 0 | 1.43 | 0.60 | 0 | 0.20 | 0.47 | 0.23 | 0.57 | 1.25 |
| 5.55 | 0.68 | 1.17 | 1.34 | 0.71 | 0.59 | 0 | 0 | 1.68 | 0.60 | 0 | 0.54 | 0.65 | 0.14 | 0.81 | 1.00 |
| 5.65 | 0.73 | 1.08 | 1.32 | 0.80 | 0.68 | 0 | 0 | 1.64 | 0.83 | 0 | 0.22 | 0.89 | 0.45 | 0.87 | 0.91 |
| 5.75 | 0.85 | 1.19 | 1.34 | 0.89 | 0.81 | 0 | 0 | 1.99 | 0.94 | 0 | 0.64 | 1.02 | 0.41 | 1.09 | 0.80 |
| 5.85 | 0.96 | 1.29 | 1.47 | 1.03 | 0.99 | 0 | 0 | 1.71 | 1.19 | 0 | 0.63 | 1.14 | 0.47 | 1.26 | 0.77 |
| 5.95 | 1.13 | 1.50 | 1.70 | 1.10 | 1.19 | 0 | 0 | 1.73 | 1.16 | 0 | 1.03 | 1.20 | 0.33 | 1.43 | 0.80 |

At 600 K:

| r (Å) | Br–Br | Br–Sc | Br–Fe | Br–Cl | Br–Tl | Sc–Sc | Sc–Fe | Sc–Cl | Sc–Tl | Fe–Fe | Fe–Cl | Fe–Tl | Cl–Cl | Cl–Tl | Tl–Tl |
| --- | --- | --- | --- | --- | --- | --- | --- | --- | --- | --- | --- | --- | --- | --- | --- |
| 2.15 | 0 | 0 | 0 | 0 | 0 | 0 | 0 | 0.12 | 0 | 0 | 0 | 0 | 0 | 0 | 0 |
| 2.25 | 0 | 0 | 0.73 | 0 | 0 | 0 | 0 | 3.51 | 0 | 0 | 0 | 0 | 0 | 0 | 0 |
| 2.35 | 0 | 0.05 | 5.72 | 0 | 0 | 0 | 0 | 18.95 | 0 | 0 | 0 | 0 | 0 | 0 | 0 |
| 2.45 | 0 | 2.12 | 11.78 | 0 | 0 | 0 | 0 | 34.61 | 0 | 0 | 0 | 0 | 0 | 0 | 0 |
| 2.55 | 0 | 7.53 | 12.50 | 0 | 0 | 0 | 0 | 28.84 | 0 | 0 | 0 | 0 | 0 | 0.01 | 0 |
| 2.65 | 0 | 9.39 | 8.27 | 0 | 0.02 | 0 | 0 | 10.19 | 0 | 0 | 0 | 0 | 0 | 0.06 | 0 |
| 2.75 | 0 | 6.59 | 4.24 | 0 | 0.12 | 0 | 0 | 5.25 | 0 | 0 | 0 | 0 | 0 | 0.34 | 0 |
| 2.85 | 0 | 2.71 | 2.11 | 0 | 0.51 | 0 | 0 | 1.35 | 0 | 0 | 0 | 0 | 0 | 1.07 | 0 |
| 2.95 | 0 | 1.01 | 1.00 | 0.01 | 1.32 | 0 | 0 | 0.32 | 0 | 0 | 0 | 0 | 0 | 1.93 | 0 |
| 3.05 | 0.01 | 0.41 | 0.43 | 0 | 2.50 | 0 | 0 | 0 | 0 | 0 | 0 | 0 | 0.87 | 2.81 | 0.01 |
| 3.15 | 0.07 | 0.08 | 0.39 | 0.10 | 3.18 | 0 | 0 | 0 | 0 | 0 | 0 | 0 | 1.98 | 3.33 | 0 |
| 3.25 | 0.32 | 0.08 | 0.20 | 0.31 | 3.75 | 0 | 0 | 0 | 0 | 0 | 0 | 0 | 4.80 | 3.14 | 0.03 |
| 3.35 | 0.87 | 0.02 | 0.11 | 0.64 | 3.62 | 0 | 0 | 0 | 0.01 | 0 | 0 | 0 | 8.85 | 3.06 | 0.10 |
| 3.45 | 1.60 | 0.02 | 0.11 | 1.10 | 3.39 | 0 | 0 | 0 | 0.02 | 0 | 0 | 0 | 10.78 | 2.83 | 0.18 |
| 3.55 | 2.35 | 0 | 0.06 | 1.56 | 2.92 | 0 | 0 | 0 | 0.04 | 0 | 0 | 0.02 | 10.60 | 2.41 | 0.27 |
| 3.65 | 2.67 | 0 | 0.03 | 1.71 | 2.39 | 0 | 0 | 0 | 0.06 | 0 | 0 | 0.17 | 10.47 | 1.99 | 0.45 |
| 3.75 | 2.65 | 0 | 0.05 | 1.62 | 1.85 | 0 | 0 | 0 | 0.22 | 0 | 0 | 0.46 | 6.00 | 1.69 | 0.64 |
| 3.85 | 2.34 | 0 | 0.02 | 1.55 | 1.55 | 0 | 0 | 0 | 0.61 | 0 | 0 | 0.86 | 6.17 | 1.17 | 0.90 |
| 3.95 | 2.07 | 0 | 0.06 | 1.26 | 1.19 | 0 | 0 | 0 | 1.24 | 0 | 0 | 1.45 | 4.00 | 1.03 | 0.95 |
| 4.05 | 1.73 | 0 | 0.02 | 1.04 | 0.90 | 0 | 0 | 0 | 1.86 | 0 | 0 | 2.04 | 2.60 | 0.99 | 1.18 |
| 4.15 | 1.60 | 0 | 0.04 | 0.91 | 0.74 | 0 | 0 | 0 | 2.70 | 0 | 0 | 2.84 | 2.38 | 0.65 | 1.18 |
| 4.25 | 1.33 | 0 | 0.03 | 0.82 | 0.58 | 0 | 0 | 0 | 3.70 | 0 | 0 | 3.43 | 2.24 | 0.56 | 1.26 |
| 4.35 | 1.22 | 0 | 0.01 | 0.68 | 0.43 | 0 | 0 | 0 | 3.85 | 0 | 0 | 3.48 | 2.35 | 0.46 | 1.34 |
| 4.45 | 1.04 | 0 | 0.02 | 0.58 | 0.37 | 0 | 0 | 0.03 | 4.00 | 0 | 0 | 3.75 | 1.46 | 0.35 | 1.39 |
| 4.55 | 0.96 | 0 | 0.03 | 0.60 | 0.29 | 0 | 0 | 0 | 3.35 | 0 | 0 | 3.56 | 1.22 | 0.32 | 1.32 |
| 4.65 | 0.82 | 0.04 | 0.08 | 0.56 | 0.24 | 0 | 0 | 0.08 | 3.24 | 0 | 0 | 2.70 | 1.49 | 0.32 | 1.53 |
| 4.75 | 0.73 | 0.06 | 0.11 | 0.47 | 0.24 | 0 | 0 | 0.12 | 2.63 | 0 | 0 | 2.43 | 2.09 | 0.35 | 1.54 |
| 4.85 | 0.72 | 0.10 | 0.19 | 0.45 | 0.23 | 0 | 0 | 0.19 | 2.08 | 0 | 0 | 2.14 | 2.88 | 0.30 | 1.61 |
| 4.95 | 0.72 | 0.19 | 0.35 | 0.45 | 0.27 | 0 | 0 | 0.36 | 1.66 | 0 | 0 | 1.73 | 3.86 | 0.32 | 1.55 |
| 5.05 | 0.78 | 0.34 | 0.45 | 0.49 | 0.31 | 0 | 0 | 0.56 | 1.30 | 0 | 0.04 | 1.43 | 3.18 | 0.39 | 1.63 |
| 5.15 | 0.77 | 0.49 | 0.64 | 0.40 | 0.35 | 0 | 0 | 0.54 | 0.97 | 0 | 0.04 | 0.93 | 2.02 | 0.44 | 1.51 |
| 5.25 | 0.80 | 0.68 | 0.83 | 0.50 | 0.37 | 0 | 0 | 0.75 | 0.79 | 0 | 0.14 | 0.70 | 0.89 | 0.45 | 1.55 |
| 5.35 | 0.81 | 1.00 | 1.12 | 0.54 | 0.42 | 0 | 0 | 1.20 | 0.60 | 0 | 0.15 | 0.66 | 0.46 | 0.56 | 1.36 |
| 5.45 | 0.73 | 1.02 | 1.29 | 0.58 | 0.49 | 0 | 0 | 1.51 | 0.62 | 0 | 0.28 | 0.71 | 0.28 | 0.64 | 1.30 |
| 5.55 | 0.72 | 1.15 | 1.19 | 0.71 | 0.56 | 0 | 0 | 1.44 | 0.74 | 0 | 0.21 | 0.74 | 0.23 | 0.68 | 1.15 |
| 5.65 | 0.76 | 1.22 | 1.39 | 0.79 | 0.69 | 0 | 0 | 2.04 | 0.90 | 0 | 0.48 | 0.93 | 0.29 | 0.91 | 0.97 |
| 5.75 | 0.84 | 1.37 | 1.57 | 0.94 | 0.78 | 0 | 0 | 1.88 | 0.89 | 0 | 0.64 | 0.97 | 0.40 | 1.07 | 0.91 |
| 5.85 | 0.96 | 1.24 | 1.57 | 0.97 | 1.00 | 0 | 0 | 1.69 | 1.01 | 0 | 0.82 | 1.03 | 0.26 | 1.14 | 0.80 |
| 5.95 | 1.07 | 1.59 | 1.68 | 1.04 | 1.13 | 0 | 0 | 1.79 | 1.00 | 0 | 0.93 | 1.04 | 0.34 | 1.42 | 0.83 |

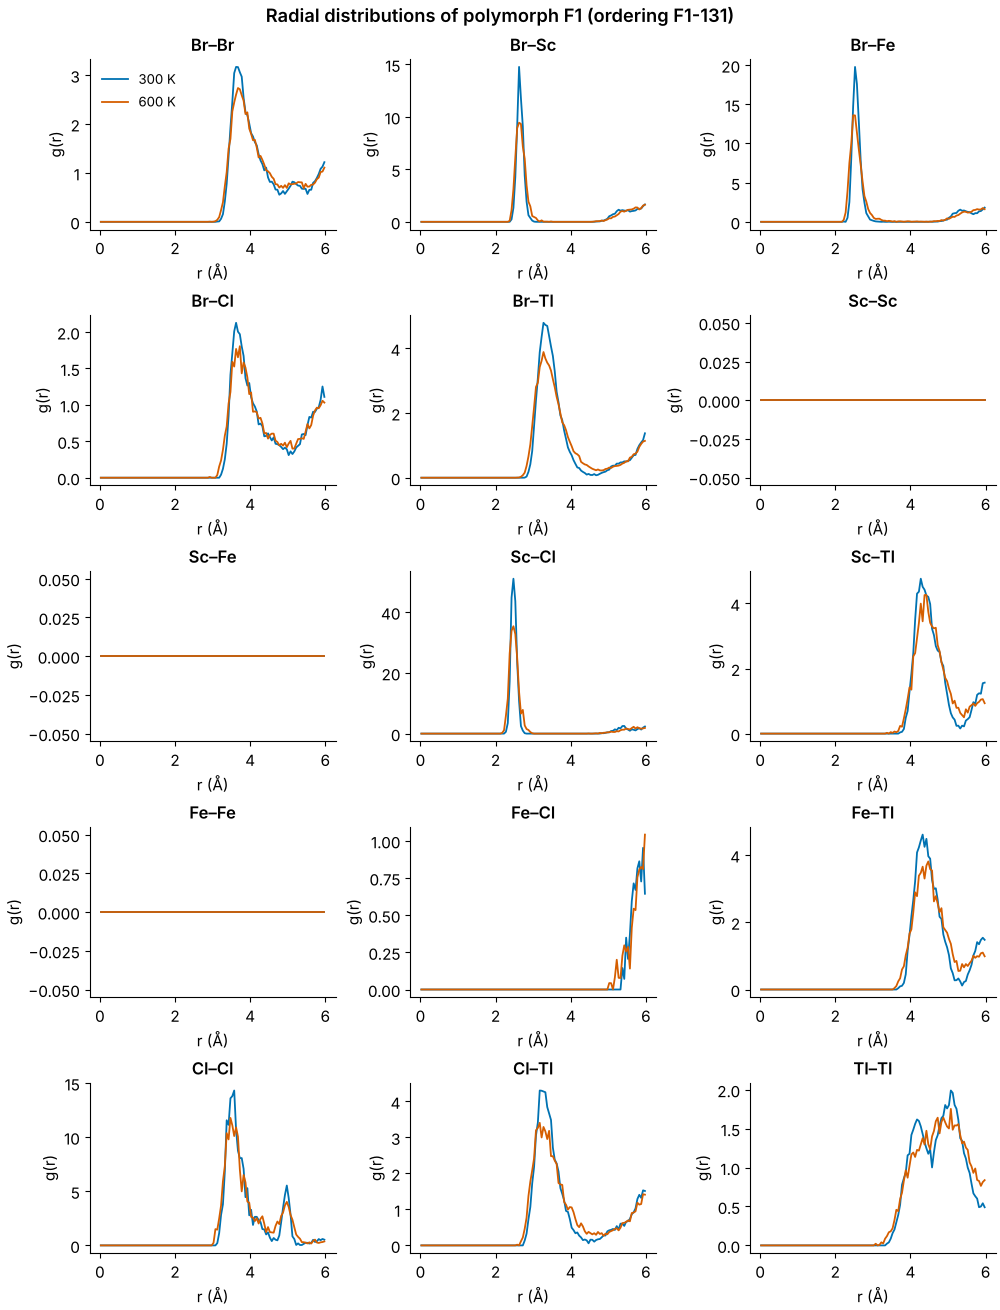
The radial distribution of each pair of elements in polymorph F1 (ordering F1-131), at 300 and 600 K.

The number of neighbours is the integral of 4πr²ρ g(r) out to the minimum after the first peak, on the finer steps. A peak under 0.8 doesn't count, and a pair is left out unless g(r), smoothed, then falls to under 1 and under 0.6 of the peak within the range gathered.

| T (K) | Pair | Peak (Å) | Height | Minimum (Å) | Of the second round the first | Of the first round the second |
| --- | --- | --- | --- | --- | --- | --- |
| 300 | Br–Br | 3.62 | 3.2 | 4.85 | 7.60 | 7.60 |
| 375 | Br–Br | 3.68 | 3.1 | 4.90 | 7.69 | 7.69 |
| 450 | Br–Br | 3.62 | 3.0 | 4.85 | 7.47 | 7.47 |
| 525 | Br–Br | 3.68 | 2.9 | 5.55 | 10.03 | 10.03 |
| 600 | Br–Br | 3.68 | 2.7 | 4.90 | 7.41 | 7.41 |
| 300 | Br–Sc | 2.62 | 14.8 | 3.20 | 0.33 | 4.00 |
| 375 | Br–Sc | 2.62 | 13.2 | 3.25 | 0.33 | 4.00 |
| 450 | Br–Sc | 2.68 | 11.4 | 3.35 | 0.33 | 4.00 |
| 525 | Br–Sc | 2.62 | 11.1 | 3.55 | 0.33 | 4.00 |
| 600 | Br–Sc | 2.62 | 9.4 | 3.65 | 0.33 | 4.00 |
| 300 | Br–Fe | 2.53 | 19.8 | 3.60 | 0.50 | 6.00 |
| 375 | Br–Fe | 2.53 | 17.4 | 3.75 | 0.50 | 6.00 |
| 450 | Br–Fe | 2.53 | 15.7 | 4.20 | 0.50 | 6.00 |
| 525 | Br–Fe | 2.48 | 14.6 | 4.15 | 0.50 | 5.99 |
| 600 | Br–Fe | 2.48 | 13.6 | 4.40 | 0.50 | 5.98 |
| 300 | Br–Cl | 3.62 | 2.1 | 5.10 | 0.88 | 5.26 |
| 375 | Br–Cl | 3.73 | 2.1 | 5.00 | 0.84 | 5.06 |
| 450 | Br–Cl | 3.62 | 2.1 | 4.80 | 0.77 | 4.59 |
| 525 | Br–Cl | 3.68 | 1.8 | 5.20 | 0.90 | 5.38 |
| 600 | Br–Cl | 3.73 | 1.8 | 5.15 | 0.87 | 5.19 |
| 300 | Br–Tl | 3.28 | 4.8 | 4.65 | 4.91 | 7.37 |
| 375 | Br–Tl | 3.33 | 4.6 | 4.65 | 4.91 | 7.36 |
| 450 | Br–Tl | 3.28 | 4.3 | 4.65 | 4.90 | 7.34 |
| 525 | Br–Tl | 3.33 | 4.1 | 4.75 | 4.94 | 7.40 |
| 600 | Br–Tl | 3.28 | 3.9 | 4.80 | 4.96 | 7.43 |
| 300 | Sc–Cl | 2.48 | 51.0 | 2.95 | 2.00 | 1.00 |
| 375 | Sc–Cl | 2.48 | 50.9 | 3.00 | 2.00 | 1.00 |
| 450 | Sc–Cl | 2.48 | 42.3 | 3.10 | 2.00 | 1.00 |
| 525 | Sc–Cl | 2.48 | 44.6 | 3.00 | 2.00 | 1.00 |
| 600 | Sc–Cl | 2.48 | 35.4 | 3.15 | 2.00 | 1.00 |
| 300 | Sc–Tl | 4.28 | 4.8 | 5.35 | 9.01 | 1.13 |
| 375 | Sc–Tl | 4.33 | 4.6 | 5.40 | 9.07 | 1.13 |
| 450 | Sc–Tl | 4.38 | 4.2 | 5.40 | 9.03 | 1.13 |
| 525 | Sc–Tl | 4.23 | 4.3 | 5.40 | 9.01 | 1.13 |
| 600 | Sc–Tl | 4.42 | 4.3 | 5.45 | 9.00 | 1.12 |
| 300 | Fe–Tl | 4.33 | 4.6 | 5.40 | 9.00 | 1.12 |
| 375 | Fe–Tl | 4.38 | 4.6 | 5.40 | 9.00 | 1.12 |
| 450 | Fe–Tl | 4.28 | 4.2 | 5.35 | 8.88 | 1.11 |
| 525 | Fe–Tl | 4.28 | 4.0 | 5.40 | 8.99 | 1.12 |
| 600 | Fe–Tl | 4.48 | 3.8 | 5.35 | 8.67 | 1.08 |
| 300 | Cl–Cl | 3.58 | 14.3 | 4.65 | 3.44 | 3.44 |
| 375 | Cl–Cl | 3.53 | 14.5 | 4.70 | 3.41 | 3.41 |
| 450 | Cl–Cl | 3.58 | 12.6 | 4.65 | 3.40 | 3.40 |
| 525 | Cl–Cl | 3.48 | 12.7 | 4.65 | 3.31 | 3.31 |
| 300 | Cl–Tl | 3.18 | 4.3 | 4.50 | 4.52 | 1.13 |
| 375 | Cl–Tl | 3.28 | 4.6 | 4.55 | 4.54 | 1.14 |
| 450 | Cl–Tl | 3.28 | 4.0 | 4.75 | 4.65 | 1.16 |
| 525 | Cl–Tl | 3.23 | 3.6 | 4.70 | 4.61 | 1.15 |
| 600 | Cl–Tl | 3.18 | 3.4 | 4.90 | 4.78 | 1.20 |
| 525 | Tl–Tl | 5.03 | 1.7 | 5.85 | 8.13 | 8.13 |

#### Vibrational spectra

Each element's spectrum is the power of the Fourier transform of its velocities, in overlapping windows of 4 ps, with the frequencies corrected for the time step. For comparison the 864 harmonic modes of the same box were found at 0 K by finite displacements, up to 9.5 THz, and none is imaginary beyond 0.3i THz. The difference between the two is from expansion and anharmonic motion.

The spectrum of Br in 1/THz, smoothed by a Gaussian of σ = 0.15 THz, up to 10.9 THz and without the empty rows:

| THz | Harmonic | 300 K | 375 K | 450 K | 525 K | 600 K |
| --- | --- | --- | --- | --- | --- | --- |
| 0.12 | 0.011 | 0.017 | 0.016 | 0.021 | 0.025 | 0.027 |
| 0.38 | 0.043 | 0.060 | 0.059 | 0.068 | 0.075 | 0.076 |
| 0.62 | 0.099 | 0.111 | 0.117 | 0.119 | 0.131 | 0.135 |
| 0.88 | 0.123 | 0.142 | 0.155 | 0.153 | 0.172 | 0.184 |
| 1.12 | 0.122 | 0.186 | 0.197 | 0.199 | 0.216 | 0.232 |
| 1.38 | 0.184 | 0.252 | 0.259 | 0.252 | 0.264 | 0.272 |
| 1.62 | 0.285 | 0.299 | 0.297 | 0.279 | 0.291 | 0.285 |
| 1.88 | 0.323 | 0.304 | 0.300 | 0.284 | 0.289 | 0.281 |
| 2.12 | 0.300 | 0.299 | 0.301 | 0.291 | 0.279 | 0.279 |
| 2.38 | 0.339 | 0.290 | 0.295 | 0.288 | 0.272 | 0.278 |
| 2.62 | 0.314 | 0.269 | 0.276 | 0.275 | 0.271 | 0.274 |
| 2.88 | 0.246 | 0.273 | 0.277 | 0.276 | 0.285 | 0.280 |
| 3.12 | 0.312 | 0.295 | 0.295 | 0.290 | 0.300 | 0.289 |
| 3.38 | 0.359 | 0.298 | 0.288 | 0.290 | 0.292 | 0.272 |
| 3.62 | 0.304 | 0.255 | 0.238 | 0.246 | 0.233 | 0.212 |
| 3.88 | 0.182 | 0.171 | 0.159 | 0.162 | 0.144 | 0.134 |
| 4.12 | 0.103 | 0.093 | 0.088 | 0.089 | 0.081 | 0.084 |
| 4.38 | 0.041 | 0.051 | 0.054 | 0.059 | 0.056 | 0.061 |
| 4.62 | 0.013 | 0.048 | 0.052 | 0.057 | 0.053 | 0.054 |
| 4.88 | 0.038 | 0.067 | 0.060 | 0.063 | 0.055 | 0.055 |
| 5.12 | 0.102 | 0.062 | 0.052 | 0.056 | 0.048 | 0.048 |
| 5.38 | 0.047 | 0.034 | 0.033 | 0.036 | 0.032 | 0.033 |
| 5.62 | 0.011 | 0.019 | 0.022 | 0.024 | 0.022 | 0.022 |
| 5.88 | 0.017 | 0.016 | 0.018 | 0.019 | 0.017 | 0.018 |
| 6.12 | 0.022 | 0.013 | 0.014 | 0.015 | 0.013 | 0.015 |
| 6.38 | 0.011 | 0.009 | 0.010 | 0.012 | 0.010 | 0.013 |
| 6.62 | 0.004 | 0.007 | 0.008 | 0.010 | 0.009 | 0.012 |
| 6.88 | 0.002 | 0.008 | 0.009 | 0.011 | 0.009 | 0.012 |
| 7.12 | 0.008 | 0.010 | 0.010 | 0.011 | 0.009 | 0.011 |
| 7.38 | 0.009 | 0.010 | 0.009 | 0.010 | 0.009 | 0.009 |
| 7.62 | 0.012 | 0.008 | 0.006 | 0.007 | 0.007 | 0.007 |
| 7.88 | 0.008 | 0.004 | 0.003 | 0.004 | 0.004 | 0.005 |
| 8.12 | 0.001 | 0.002 | 0.002 | 0.003 | 0.003 | 0.003 |
| 8.38 | 0.000 | 0.001 | 0.001 | 0.002 | 0.002 | 0.002 |
| 8.62 | 0.000 | 0.001 | 0.001 | 0.002 | 0.002 | 0.002 |
| 8.88 | 0.000 | 0.001 | 0.001 | 0.001 | 0.001 | 0.002 |
| 9.12 | 0.000 | 0.001 | 0.001 | 0.001 | 0.001 | 0.001 |
| 9.38 | 0.000 | 0.001 | 0.001 | 0.001 | 0.001 | 0.001 |
| 9.62 | 0.000 | 0.000 | 0.000 | 0.001 | 0.001 | 0.001 |
| 9.88 | 0.000 | 0.000 | 0.000 | 0.001 | 0.001 | 0.001 |
| 10.12 | 0.000 | 0.000 | 0.000 | 0.001 | 0.001 | 0.001 |
| 10.38 | 0.000 | 0.000 | 0.000 | 0.001 | 0.001 | 0.001 |
| 10.62 | 0.000 | 0.000 | 0.000 | 0.001 | 0.000 | 0.001 |
| 10.88 | 0.000 | 0.000 | 0.000 | 0.001 | 0.000 | 0.001 |

The spectrum of Sc in 1/THz, smoothed by a Gaussian of σ = 0.15 THz, up to 10.9 THz and without the empty rows:

| THz | Harmonic | 300 K | 375 K | 450 K | 525 K | 600 K |
| --- | --- | --- | --- | --- | --- | --- |
| 0.12 | 0.005 | 0.006 | 0.007 | 0.008 | 0.011 | 0.010 |
| 0.38 | 0.016 | 0.022 | 0.022 | 0.024 | 0.030 | 0.026 |
| 0.62 | 0.035 | 0.039 | 0.040 | 0.039 | 0.047 | 0.041 |
| 0.88 | 0.041 | 0.045 | 0.048 | 0.043 | 0.056 | 0.047 |
| 1.12 | 0.036 | 0.047 | 0.052 | 0.048 | 0.063 | 0.049 |
| 1.38 | 0.041 | 0.058 | 0.058 | 0.052 | 0.066 | 0.052 |
| 1.62 | 0.064 | 0.064 | 0.064 | 0.056 | 0.068 | 0.056 |
| 1.88 | 0.074 | 0.063 | 0.065 | 0.058 | 0.065 | 0.055 |
| 2.12 | 0.069 | 0.055 | 0.059 | 0.056 | 0.059 | 0.052 |
| 2.38 | 0.053 | 0.049 | 0.055 | 0.056 | 0.059 | 0.052 |
| 2.62 | 0.055 | 0.056 | 0.060 | 0.059 | 0.068 | 0.053 |
| 2.88 | 0.082 | 0.061 | 0.064 | 0.060 | 0.073 | 0.058 |
| 3.12 | 0.062 | 0.061 | 0.064 | 0.062 | 0.070 | 0.064 |
| 3.38 | 0.059 | 0.058 | 0.057 | 0.059 | 0.063 | 0.057 |
| 3.62 | 0.035 | 0.042 | 0.040 | 0.046 | 0.051 | 0.045 |
| 3.88 | 0.018 | 0.034 | 0.033 | 0.039 | 0.045 | 0.042 |
| 4.12 | 0.042 | 0.047 | 0.042 | 0.045 | 0.055 | 0.051 |
| 4.38 | 0.055 | 0.064 | 0.057 | 0.057 | 0.066 | 0.064 |
| 4.62 | 0.067 | 0.070 | 0.063 | 0.059 | 0.064 | 0.063 |
| 4.88 | 0.053 | 0.050 | 0.047 | 0.043 | 0.047 | 0.046 |
| 5.12 | 0.011 | 0.024 | 0.026 | 0.026 | 0.031 | 0.034 |
| 5.38 | 0.005 | 0.015 | 0.019 | 0.023 | 0.026 | 0.036 |
| 5.62 | 0.002 | 0.017 | 0.020 | 0.030 | 0.031 | 0.044 |
| 5.88 | 0.005 | 0.031 | 0.028 | 0.043 | 0.044 | 0.061 |
| 6.12 | 0.026 | 0.041 | 0.040 | 0.062 | 0.063 | 0.098 |
| 6.38 | 0.032 | 0.059 | 0.066 | 0.107 | 0.098 | 0.168 |
| 6.62 | 0.009 | 0.147 | 0.168 | 0.216 | 0.174 | 0.263 |
| 6.88 | 0.106 | 0.301 | 0.347 | 0.354 | 0.290 | 0.334 |
| 7.12 | 0.453 | 0.442 | 0.450 | 0.425 | 0.384 | 0.339 |
| 7.38 | 0.525 | 0.477 | 0.398 | 0.379 | 0.366 | 0.290 |
| 7.62 | 0.610 | 0.328 | 0.242 | 0.252 | 0.239 | 0.207 |
| 7.88 | 0.357 | 0.140 | 0.108 | 0.135 | 0.129 | 0.140 |
| 8.12 | 0.056 | 0.070 | 0.069 | 0.093 | 0.103 | 0.116 |
| 8.38 | 0.003 | 0.085 | 0.111 | 0.108 | 0.122 | 0.119 |
| 8.62 | 0.045 | 0.142 | 0.198 | 0.145 | 0.151 | 0.141 |
| 8.88 | 0.180 | 0.203 | 0.239 | 0.180 | 0.163 | 0.149 |
| 9.12 | 0.295 | 0.202 | 0.196 | 0.157 | 0.144 | 0.118 |
| 9.38 | 0.255 | 0.117 | 0.105 | 0.085 | 0.091 | 0.077 |
| 9.62 | 0.058 | 0.039 | 0.038 | 0.036 | 0.045 | 0.052 |
| 9.88 | 0.002 | 0.015 | 0.018 | 0.023 | 0.027 | 0.038 |
| 10.12 | 0.000 | 0.011 | 0.013 | 0.021 | 0.020 | 0.028 |
| 10.38 | 0.000 | 0.011 | 0.012 | 0.021 | 0.017 | 0.021 |
| 10.62 | 0.000 | 0.011 | 0.012 | 0.017 | 0.015 | 0.017 |
| 10.88 | 0.000 | 0.011 | 0.012 | 0.014 | 0.015 | 0.016 |

The spectrum of Fe in 1/THz, smoothed by a Gaussian of σ = 0.15 THz, up to 10.9 THz and without the empty rows:

| THz | Harmonic | 300 K | 375 K | 450 K | 525 K | 600 K |
| --- | --- | --- | --- | --- | --- | --- |
| 0.12 | 0.006 | 0.011 | 0.009 | 0.013 | 0.015 | 0.016 |
| 0.38 | 0.020 | 0.037 | 0.032 | 0.041 | 0.043 | 0.044 |
| 0.62 | 0.048 | 0.064 | 0.062 | 0.063 | 0.068 | 0.072 |
| 0.88 | 0.058 | 0.072 | 0.073 | 0.067 | 0.078 | 0.083 |
| 1.12 | 0.055 | 0.077 | 0.072 | 0.070 | 0.082 | 0.086 |
| 1.38 | 0.065 | 0.087 | 0.078 | 0.075 | 0.084 | 0.088 |
| 1.62 | 0.093 | 0.092 | 0.079 | 0.076 | 0.082 | 0.084 |
| 1.88 | 0.086 | 0.086 | 0.068 | 0.070 | 0.074 | 0.073 |
| 2.12 | 0.061 | 0.072 | 0.057 | 0.063 | 0.066 | 0.064 |
| 2.38 | 0.048 | 0.056 | 0.052 | 0.055 | 0.060 | 0.063 |
| 2.62 | 0.036 | 0.048 | 0.051 | 0.050 | 0.061 | 0.070 |
| 2.88 | 0.033 | 0.057 | 0.058 | 0.059 | 0.077 | 0.083 |
| 3.12 | 0.056 | 0.085 | 0.083 | 0.094 | 0.111 | 0.111 |
| 3.38 | 0.106 | 0.134 | 0.123 | 0.135 | 0.141 | 0.135 |
| 3.62 | 0.173 | 0.153 | 0.131 | 0.135 | 0.130 | 0.122 |
| 3.88 | 0.107 | 0.107 | 0.093 | 0.095 | 0.091 | 0.094 |
| 4.12 | 0.018 | 0.062 | 0.063 | 0.070 | 0.072 | 0.088 |
| 4.38 | 0.005 | 0.060 | 0.062 | 0.077 | 0.082 | 0.099 |
| 4.62 | 0.005 | 0.095 | 0.089 | 0.103 | 0.115 | 0.122 |
| 4.88 | 0.030 | 0.157 | 0.156 | 0.145 | 0.161 | 0.158 |
| 5.12 | 0.276 | 0.242 | 0.257 | 0.218 | 0.226 | 0.204 |
| 5.38 | 0.437 | 0.340 | 0.373 | 0.324 | 0.303 | 0.240 |
| 5.62 | 0.311 | 0.420 | 0.447 | 0.414 | 0.362 | 0.276 |
| 5.88 | 0.602 | 0.442 | 0.435 | 0.405 | 0.356 | 0.294 |
| 6.12 | 0.749 | 0.346 | 0.346 | 0.312 | 0.268 | 0.254 |
| 6.38 | 0.357 | 0.196 | 0.212 | 0.213 | 0.180 | 0.197 |
| 6.62 | 0.107 | 0.103 | 0.107 | 0.132 | 0.125 | 0.153 |
| 6.88 | 0.022 | 0.060 | 0.059 | 0.081 | 0.088 | 0.117 |
| 7.12 | 0.005 | 0.040 | 0.043 | 0.057 | 0.065 | 0.089 |
| 7.38 | 0.011 | 0.030 | 0.034 | 0.041 | 0.053 | 0.068 |
| 7.62 | 0.008 | 0.023 | 0.026 | 0.031 | 0.044 | 0.055 |
| 7.88 | 0.002 | 0.018 | 0.022 | 0.026 | 0.034 | 0.044 |
| 8.12 | 0.000 | 0.016 | 0.021 | 0.025 | 0.030 | 0.036 |
| 8.38 | 0.000 | 0.016 | 0.020 | 0.024 | 0.026 | 0.032 |
| 8.62 | 0.000 | 0.016 | 0.019 | 0.022 | 0.024 | 0.030 |
| 8.88 | 0.000 | 0.015 | 0.018 | 0.020 | 0.022 | 0.028 |
| 9.12 | 0.001 | 0.013 | 0.015 | 0.017 | 0.018 | 0.023 |
| 9.38 | 0.001 | 0.010 | 0.011 | 0.013 | 0.013 | 0.018 |
| 9.62 | 0.000 | 0.007 | 0.007 | 0.010 | 0.010 | 0.013 |
| 9.88 | 0.000 | 0.005 | 0.005 | 0.008 | 0.008 | 0.009 |
| 10.12 | 0.000 | 0.004 | 0.004 | 0.006 | 0.007 | 0.007 |
| 10.38 | 0.000 | 0.003 | 0.004 | 0.005 | 0.006 | 0.006 |
| 10.62 | 0.000 | 0.003 | 0.004 | 0.005 | 0.005 | 0.005 |
| 10.88 | 0.000 | 0.002 | 0.003 | 0.004 | 0.004 | 0.005 |

The spectrum of Cl in 1/THz, smoothed by a Gaussian of σ = 0.15 THz, up to 10.9 THz and without the empty rows:

| THz | Harmonic | 300 K | 375 K | 450 K | 525 K | 600 K |
| --- | --- | --- | --- | --- | --- | --- |
| 0.12 | 0.004 | 0.005 | 0.006 | 0.008 | 0.009 | 0.011 |
| 0.38 | 0.014 | 0.018 | 0.021 | 0.026 | 0.028 | 0.029 |
| 0.62 | 0.037 | 0.036 | 0.039 | 0.044 | 0.046 | 0.047 |
| 0.88 | 0.041 | 0.047 | 0.049 | 0.053 | 0.057 | 0.059 |
| 1.12 | 0.031 | 0.060 | 0.061 | 0.070 | 0.073 | 0.076 |
| 1.38 | 0.041 | 0.086 | 0.083 | 0.093 | 0.100 | 0.096 |
| 1.62 | 0.078 | 0.112 | 0.106 | 0.112 | 0.122 | 0.113 |
| 1.88 | 0.100 | 0.135 | 0.122 | 0.131 | 0.137 | 0.130 |
| 2.12 | 0.134 | 0.141 | 0.135 | 0.155 | 0.152 | 0.147 |
| 2.38 | 0.189 | 0.147 | 0.160 | 0.175 | 0.170 | 0.165 |
| 2.62 | 0.212 | 0.174 | 0.183 | 0.176 | 0.185 | 0.164 |
| 2.88 | 0.217 | 0.179 | 0.175 | 0.167 | 0.181 | 0.154 |
| 3.12 | 0.170 | 0.158 | 0.154 | 0.160 | 0.164 | 0.151 |
| 3.38 | 0.168 | 0.146 | 0.152 | 0.158 | 0.157 | 0.166 |
| 3.62 | 0.140 | 0.154 | 0.181 | 0.175 | 0.179 | 0.194 |
| 3.88 | 0.174 | 0.201 | 0.222 | 0.213 | 0.227 | 0.217 |
| 4.12 | 0.297 | 0.292 | 0.277 | 0.266 | 0.275 | 0.255 |
| 4.38 | 0.365 | 0.356 | 0.322 | 0.308 | 0.299 | 0.291 |
| 4.62 | 0.392 | 0.341 | 0.303 | 0.289 | 0.269 | 0.255 |
| 4.88 | 0.249 | 0.224 | 0.201 | 0.195 | 0.184 | 0.163 |
| 5.12 | 0.036 | 0.096 | 0.093 | 0.099 | 0.104 | 0.103 |
| 5.38 | 0.006 | 0.045 | 0.055 | 0.066 | 0.071 | 0.099 |
| 5.62 | 0.003 | 0.049 | 0.065 | 0.077 | 0.071 | 0.103 |
| 5.88 | 0.013 | 0.099 | 0.086 | 0.089 | 0.074 | 0.089 |
| 6.12 | 0.113 | 0.109 | 0.079 | 0.069 | 0.058 | 0.063 |
| 6.38 | 0.155 | 0.055 | 0.044 | 0.040 | 0.036 | 0.044 |
| 6.62 | 0.026 | 0.022 | 0.023 | 0.027 | 0.026 | 0.037 |
| 6.88 | 0.004 | 0.018 | 0.022 | 0.027 | 0.029 | 0.040 |
| 7.12 | 0.013 | 0.028 | 0.035 | 0.042 | 0.045 | 0.052 |
| 7.38 | 0.014 | 0.057 | 0.061 | 0.065 | 0.072 | 0.066 |
| 7.62 | 0.084 | 0.075 | 0.086 | 0.078 | 0.079 | 0.064 |
| 7.88 | 0.203 | 0.054 | 0.074 | 0.062 | 0.056 | 0.053 |
| 8.12 | 0.035 | 0.028 | 0.042 | 0.041 | 0.036 | 0.044 |
| 8.38 | 0.001 | 0.025 | 0.036 | 0.034 | 0.035 | 0.039 |
| 8.62 | 0.013 | 0.039 | 0.054 | 0.040 | 0.039 | 0.042 |
| 8.88 | 0.051 | 0.056 | 0.063 | 0.050 | 0.041 | 0.043 |
| 9.12 | 0.085 | 0.056 | 0.052 | 0.044 | 0.036 | 0.035 |
| 9.38 | 0.074 | 0.032 | 0.028 | 0.024 | 0.023 | 0.023 |
| 9.62 | 0.017 | 0.011 | 0.011 | 0.010 | 0.012 | 0.015 |
| 9.88 | 0.000 | 0.004 | 0.005 | 0.006 | 0.007 | 0.010 |
| 10.12 | 0.000 | 0.003 | 0.003 | 0.004 | 0.004 | 0.006 |
| 10.38 | 0.000 | 0.002 | 0.002 | 0.003 | 0.003 | 0.004 |
| 10.62 | 0.000 | 0.001 | 0.002 | 0.002 | 0.002 | 0.003 |
| 10.88 | 0.000 | 0.001 | 0.001 | 0.001 | 0.002 | 0.003 |

The spectrum of Tl in 1/THz, smoothed by a Gaussian of σ = 0.15 THz, up to 10.9 THz and without the empty rows:

| THz | Harmonic | 300 K | 375 K | 450 K | 525 K | 600 K |
| --- | --- | --- | --- | --- | --- | --- |
| 0.12 | 0.036 | 0.066 | 0.069 | 0.085 | 0.097 | 0.119 |
| 0.38 | 0.177 | 0.286 | 0.297 | 0.324 | 0.346 | 0.371 |
| 0.62 | 0.518 | 0.660 | 0.687 | 0.681 | 0.690 | 0.705 |
| 0.88 | 0.937 | 0.890 | 0.895 | 0.866 | 0.864 | 0.838 |
| 1.12 | 0.867 | 0.768 | 0.739 | 0.730 | 0.725 | 0.684 |
| 1.38 | 0.540 | 0.500 | 0.485 | 0.474 | 0.465 | 0.448 |
| 1.62 | 0.372 | 0.308 | 0.306 | 0.292 | 0.280 | 0.273 |
| 1.88 | 0.232 | 0.187 | 0.181 | 0.179 | 0.167 | 0.166 |
| 2.12 | 0.121 | 0.108 | 0.105 | 0.108 | 0.101 | 0.106 |
| 2.38 | 0.067 | 0.063 | 0.065 | 0.069 | 0.065 | 0.071 |
| 2.62 | 0.043 | 0.040 | 0.042 | 0.045 | 0.045 | 0.047 |
| 2.88 | 0.023 | 0.027 | 0.028 | 0.030 | 0.032 | 0.033 |
| 3.12 | 0.015 | 0.020 | 0.020 | 0.022 | 0.023 | 0.024 |
| 3.38 | 0.012 | 0.015 | 0.015 | 0.017 | 0.018 | 0.018 |
| 3.62 | 0.009 | 0.011 | 0.012 | 0.013 | 0.013 | 0.014 |
| 3.88 | 0.004 | 0.007 | 0.008 | 0.009 | 0.009 | 0.011 |
| 4.12 | 0.002 | 0.005 | 0.006 | 0.007 | 0.007 | 0.008 |
| 4.38 | 0.001 | 0.004 | 0.004 | 0.005 | 0.005 | 0.006 |
| 4.62 | 0.001 | 0.003 | 0.003 | 0.004 | 0.004 | 0.005 |
| 4.88 | 0.001 | 0.003 | 0.003 | 0.003 | 0.003 | 0.004 |
| 5.12 | 0.001 | 0.002 | 0.002 | 0.003 | 0.003 | 0.003 |
| 5.38 | 0.001 | 0.002 | 0.002 | 0.002 | 0.002 | 0.003 |
| 5.62 | 0.001 | 0.002 | 0.002 | 0.002 | 0.002 | 0.002 |
| 5.88 | 0.001 | 0.001 | 0.001 | 0.002 | 0.002 | 0.002 |
| 6.12 | 0.001 | 0.001 | 0.001 | 0.001 | 0.001 | 0.001 |
| 6.38 | 0.001 | 0.001 | 0.001 | 0.001 | 0.001 | 0.001 |
| 6.62 | 0.000 | 0.001 | 0.001 | 0.001 | 0.001 | 0.001 |
| 6.88 | 0.000 | 0.001 | 0.001 | 0.001 | 0.001 | 0.001 |
| 7.12 | 0.000 | 0.001 | 0.001 | 0.001 | 0.001 | 0.001 |
| 7.38 | 0.001 | 0.001 | 0.001 | 0.001 | 0.001 | 0.001 |
| 7.62 | 0.001 | 0.000 | 0.000 | 0.000 | 0.000 | 0.000 |

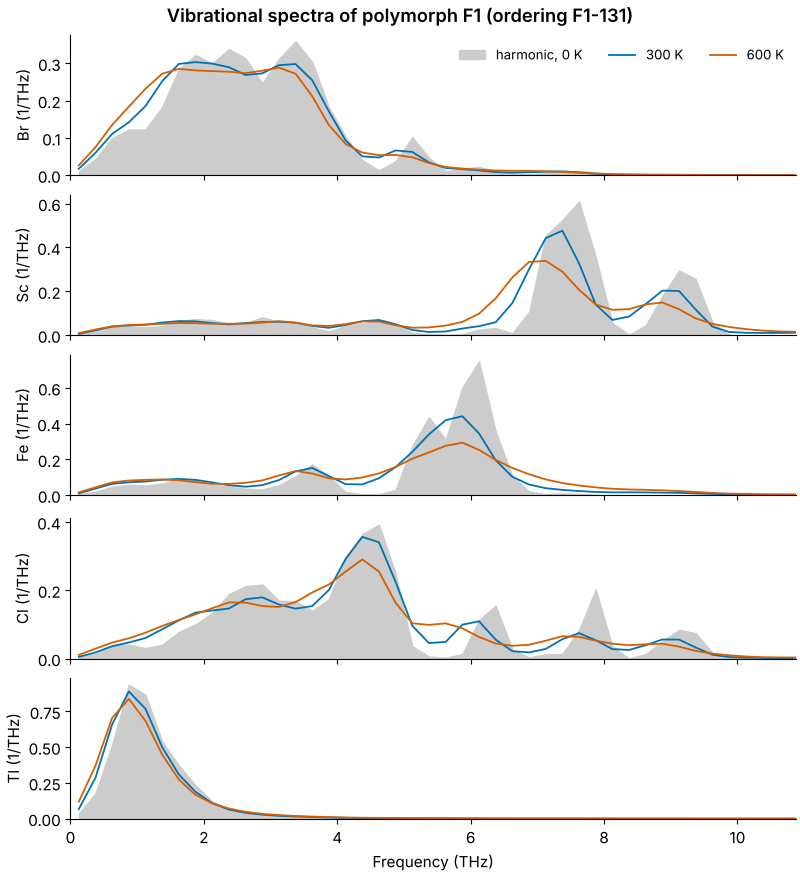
Each element's vibrational spectrum in polymorph F1 (ordering F1-131), from its velocities at 300 and 600 K, over the harmonic spectrum of the same box at 0 K (grey). Each curve has an area of 1.

Each element's mean frequency is the first moment of its spectrum before smoothing, from 0.2 THz to a quarter above the highest harmonic mode. Broad tails count in it, so it can rise while the peaks fall. The table has it in THz, with the error from the scatter between parts of the run, and its change from the harmonic one.

| Element | Harmonic | 300 K | 375 K | 450 K | 525 K | 600 K |
| --- | --- | --- | --- | --- | --- | --- |
| Br | 2.74 | 2.65 ± 0.01 (−3.0%) | 2.62 ± 0.02 (−4.0%) | 2.66 ± 0.01 (−2.8%) | 2.59 ± 0.02 (−5.3%) | 2.59 ± 0.02 (−5.4%) |
| Sc | 6.65 | 6.49 ± 0.09 (−2.5%) | 6.47 ± 0.08 (−2.8%) | 6.44 ± 0.06 (−3.2%) | 6.25 ± 0.11 (−6.0%) | 6.37 ± 0.09 (−4.2%) |
| Fe | 4.95 | 4.76 ± 0.04 (−3.8%) | 4.88 ± 0.03 (−1.4%) | 4.90 ± 0.05 (−1.1%) | 4.82 ± 0.06 (−2.7%) | 4.85 ± 0.02 (−2.0%) |
| Cl | 4.41 | 4.24 ± 0.09 (−3.7%) | 4.30 ± 0.05 (−2.5%) | 4.20 ± 0.04 (−4.8%) | 4.13 ± 0.09 (−6.3%) | 4.22 ± 0.08 (−4.2%) |
| Tl | 1.20 | 1.15 ± 0.01 (−3.6%) | 1.15 ± 0.01 (−3.9%) | 1.15 ± 0.01 (−3.6%) | 1.14 ± 0.01 (−4.6%) | 1.14 ± 0.01 (−4.5%) |

### Ordering F1-833

#### The box

Relaxed again in the learned potential, the cell has 48 atoms, with a = 7.076, b = 13.325 and c = 15.730 Å, α = 89.8°, β = 89.8° and γ = 89.1°. Its volume is 30.895 Å³ per atom, 1.3% less than in r²SCAN+rVV10. This is the smallest cell with its shortest edges, and all directions below refer to it.

| Atom | Element | x | y | z |
| --- | --- | --- | --- | --- |
| 1 | Cl | 0.0121 | 0.8400 | 0.4142 |
| 2 | Cl | 0.1105 | 0.7078 | 0.5997 |
| 3 | Cl | 0.9069 | 0.2928 | 0.0962 |
| 4 | Cl | 0.6334 | 0.6373 | 0.6133 |
| 5 | Sc | 0.1924 | 0.2548 | 0.4708 |
| 6 | Sc | 0.8228 | 0.7442 | 0.5175 |
| 7 | Fe | 0.8066 | 0.7466 | 0.9708 |
| 8 | Fe | 0.1822 | 0.2560 | 0.0177 |
| 9 | Br | 0.5257 | 0.8066 | 0.0599 |
| 10 | Br | 0.9864 | 0.1573 | 0.5812 |
| 11 | Br | 0.0101 | 0.8400 | 0.0762 |
| 12 | Br | 0.4829 | 0.1906 | 0.5611 |
| 13 | Br | 0.1595 | 0.4136 | 0.5720 |
| 14 | Br | 0.7603 | 0.9033 | 0.6161 |
| 15 | Br | 0.7403 | 0.9020 | 0.8775 |
| 16 | Br | 0.1565 | 0.4098 | 0.9170 |
| 17 | Br | 0.8421 | 0.5912 | 0.0679 |
| 18 | Br | 0.2355 | 0.1006 | 0.1133 |
| 19 | Br | 0.2582 | 0.0937 | 0.3750 |
| 20 | Br | 0.8498 | 0.5867 | 0.4140 |
| 21 | Br | 0.1023 | 0.7151 | 0.8831 |
| 22 | Br | 0.4683 | 0.1922 | 0.9319 |
| 23 | Br | 0.3804 | 0.3652 | 0.1134 |
| 24 | Br | 0.8845 | 0.2873 | 0.3815 |
| 25 | Br | 0.9843 | 0.1608 | 0.9110 |
| 26 | Br | 0.6189 | 0.6357 | 0.8723 |
| 27 | Br | 0.5245 | 0.8110 | 0.4285 |
| 28 | Br | 0.3830 | 0.3693 | 0.3654 |
| 29 | Br | 0.7083 | 0.9712 | 0.2446 |
| 30 | Br | 0.2918 | 0.6513 | 0.2439 |
| 31 | Br | 0.2896 | 0.0220 | 0.7450 |
| 32 | Br | 0.7069 | 0.3500 | 0.7442 |
| 33 | Tl | 0.6869 | 0.4036 | 0.5462 |
| 34 | Tl | 0.2498 | 0.9551 | 0.5545 |
| 35 | Tl | 0.2624 | 0.9603 | 0.9357 |
| 36 | Tl | 0.6918 | 0.3982 | 0.9442 |
| 37 | Tl | 0.3065 | 0.6008 | 0.0424 |
| 38 | Tl | 0.7470 | 0.0407 | 0.0545 |
| 39 | Tl | 0.7441 | 0.0385 | 0.4338 |
| 40 | Tl | 0.3178 | 0.6010 | 0.4430 |
| 41 | Tl | 0.7159 | 0.1029 | 0.7478 |
| 42 | Tl | 0.9531 | 0.5515 | 0.7426 |
| 43 | Tl | 0.2688 | 0.8948 | 0.2459 |
| 44 | Tl | 0.0396 | 0.4505 | 0.2379 |
| 45 | Tl | 0.4430 | 0.7925 | 0.7385 |
| 46 | Tl | 0.2355 | 0.2636 | 0.7469 |
| 47 | Tl | 0.5594 | 0.2016 | 0.2380 |
| 48 | Tl | 0.7604 | 0.7335 | 0.2420 |

It was repeated 3×2×1 times, which gives 288 atoms and a box 15.7 Å wide at its narrowest. The time step was 3 fs, set by the lightest atom.

#### Heating until it flows

Three independent runs began at 100 K and were heated at 20 K/ps at zero pressure, with the cell free to change size and shape. The first run's table has every element. Each row is a mean over 2 ps. An element's order is the projection of its 20 strongest Bragg amplitudes on those of the crystal at rest, Re Σ F(hkl) F₀(hkl)* / Σ |F₀(hkl)|². Vibration lowers it gently, and melting takes it to 0. Its move is the mean squared shift, in Å², of its atoms' mean positions since two rows before. The order counts as lost from where its mean over the atoms stays under 0.25, which sliding layers or turning groups can bring about too. The box flows from where every element's move stays over 1.5 Å².

| T (K) | Enthalpy (meV/atom) | V (Å³/atom) | Cl order | Sc order | Fe order | Br order | Tl order | Mean order | Cl move | Sc move | Fe move | Br move | Tl move |
| --- | --- | --- | --- | --- | --- | --- | --- | --- | --- | --- | --- | --- | --- |
| 120 | 0.0 | 31.202 | 0.98 | 1.00 | 0.99 | 0.97 | 0.96 | 0.97 | 0.00 | 0.00 | 0.00 | 0.00 | 0.00 |
| 160 | 9.2 | 31.431 | 0.97 | 0.99 | 0.99 | 0.95 | 0.94 | 0.95 | 0.01 | 0.01 | 0.01 | 0.01 | 0.01 |
| 199 | 19.8 | 31.460 | 0.96 | 0.99 | 0.99 | 0.94 | 0.93 | 0.94 | 0.01 | 0.01 | 0.01 | 0.01 | 0.01 |
| 239 | 28.6 | 31.486 | 0.94 | 0.99 | 0.99 | 0.92 | 0.90 | 0.92 | 0.00 | 0.01 | 0.00 | 0.01 | 0.01 |
| 279 | 39.9 | 31.685 | 0.94 | 0.99 | 0.98 | 0.90 | 0.90 | 0.91 | 0.01 | 0.01 | 0.01 | 0.01 | 0.02 |
| 319 | 51.2 | 32.123 | 0.93 | 0.98 | 0.98 | 0.88 | 0.88 | 0.89 | 0.01 | 0.00 | 0.01 | 0.01 | 0.01 |
| 358 | 63.1 | 32.397 | 0.92 | 0.99 | 0.98 | 0.86 | 0.87 | 0.88 | 0.02 | 0.01 | 0.01 | 0.02 | 0.02 |
| 398 | 76.6 | 32.329 | 0.90 | 0.99 | 0.98 | 0.87 | 0.86 | 0.88 | 0.02 | 0.01 | 0.01 | 0.02 | 0.03 |
| 438 | 82.5 | 32.437 | 0.91 | 0.99 | 0.98 | 0.87 | 0.86 | 0.88 | 0.02 | 0.01 | 0.01 | 0.02 | 0.02 |
| 478 | 100.6 | 32.991 | 0.87 | 0.98 | 0.96 | 0.83 | 0.81 | 0.84 | 0.03 | 0.02 | 0.04 | 0.04 | 0.11 |
| 518 | 111.7 | 33.105 | 0.88 | 0.97 | 0.96 | 0.81 | 0.79 | 0.82 | 0.03 | 0.01 | 0.03 | 0.03 | 0.05 |
| 557 | 119.7 | 33.164 | 0.85 | 0.98 | 0.97 | 0.80 | 0.78 | 0.81 | 0.06 | 0.03 | 0.04 | 0.04 | 0.12 |
| 597 | 130.9 | 33.346 | 0.85 | 0.97 | 0.95 | 0.79 | 0.78 | 0.80 | 0.05 | 0.03 | 0.02 | 0.04 | 0.07 |
| 637 | 145.7 | 33.493 | 0.84 | 0.96 | 0.95 | 0.78 | 0.74 | 0.78 | 0.07 | 0.03 | 0.04 | 0.07 | 0.20 |
| 677 | 157.8 | 33.721 | 0.78 | 0.96 | 0.91 | 0.72 | 0.71 | 0.74 | 0.17 | 0.10 | 0.19 | 0.16 | 0.17 |
| 716 | 164.2 | 33.998 | 0.79 | 0.97 | 0.93 | 0.72 | 0.71 | 0.74 | 0.09 | 0.05 | 0.12 | 0.13 | 0.31 |
| 756 | 181.1 | 34.293 | 0.78 | 0.95 | 0.93 | 0.70 | 0.68 | 0.72 | 0.08 | 0.05 | 0.33 | 0.16 | 0.22 |
| 796 | 193.8 | 34.660 | 0.76 | 0.96 | 0.92 | 0.67 | 0.66 | 0.70 | 0.19 | 0.08 | 0.30 | 0.19 | 0.36 |
| 836 | 219.2 | 35.437 | 0.62 | 0.95 | 0.84 | 0.52 | 0.54 | 0.56 | 0.29 | 0.14 | 0.75 | 0.47 | 0.76 |
| 876 | 240.2 | 36.296 | 0.48 | 0.91 | 0.77 | 0.39 | 0.40 | 0.44 | 0.72 | 0.24 | 0.65 | 1.30 | 1.83 |
| 915 | 269.2 | 37.270 | 0.29 | 0.87 | 0.63 | 0.19 | 0.23 | 0.26 | 2.37 | 0.61 | 2.07 | 2.52 | 2.96 |
| 955 | 286.4 | 38.443 | 0.19 | 0.86 | 0.51 | 0.12 | 0.14 | 0.18 | 2.47 | 0.60 | 2.18 | 3.06 | 3.40 |
| 995 | 301.3 | 38.844 | 0.11 | 0.76 | 0.43 | 0.08 | 0.13 | 0.14 | 3.49 | 0.63 | 3.80 | 4.33 | 5.16 |
| 1035 | 315.1 | 39.897 | 0.15 | 0.65 | 0.31 | 0.04 | 0.06 | 0.09 | 5.42 | 2.55 | 5.13 | 7.47 | 7.08 |
| 1074 | 332.0 | 40.734 | 0.06 | 0.57 | 0.32 | 0.02 | 0.03 | 0.06 | 7.06 | 2.55 | 3.77 | 6.71 | 7.91 |
| 1114 | 353.1 | 41.724 | 0.03 | 0.39 | 0.23 | 0.01 | 0.02 | 0.04 | 6.85 | 2.78 | 6.68 | 10.18 | 10.97 |
| 1154 | 360.4 | 42.497 | 0.03 | 0.27 | 0.15 | 0.01 | 0.00 | 0.02 | 13.53 | 3.55 | 8.75 | 11.72 | 14.60 |
| 1194 | 377.8 | 43.824 | 0.02 | 0.18 | 0.07 | 0.01 | 0.04 | 0.03 | 11.40 | 4.56 | 9.93 | 12.32 | 16.89 |
| 1234 | 396.8 | 44.638 | 0.03 | 0.08 | 0.01 | 0.02 | 0.01 | 0.02 | 12.86 | 6.83 | 6.18 | 12.13 | 17.55 |
| 1273 | 400.1 | 45.114 | 0.01 | 0.10 | -0.01 | -0.02 | -0.01 | -0.01 | 20.68 | 7.62 | 6.46 | 14.45 | 19.01 |
| 1313 | 432.8 | 44.857 | 0.02 | 0.04 | 0.00 | -0.01 | -0.01 | -0.01 | 21.62 | 9.76 | 8.63 | 17.27 | 19.71 |
| 1353 | 429.0 | 45.766 | 0.02 | 0.07 | 0.00 | 0.01 | 0.00 | 0.01 | 19.97 | 11.65 | 12.41 | 19.79 | 18.41 |

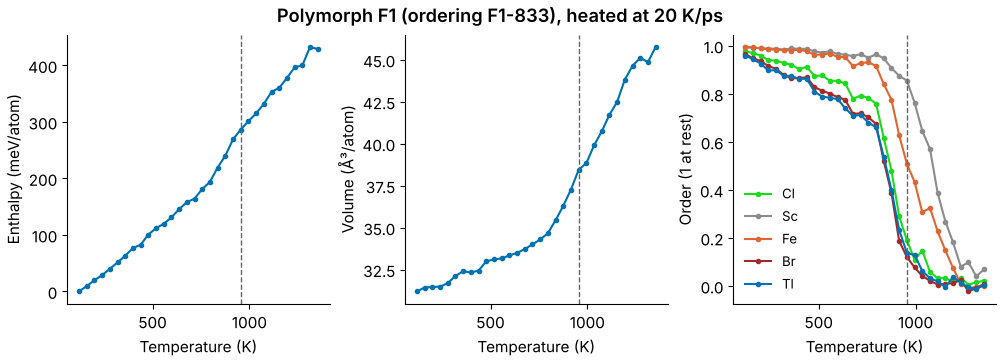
The enthalpy (from the first point), volume and each element's order as polymorph F1 (ordering F1-833) is heated at 20 K/ps in the learned potential. The dashed line, at 955 K, is where the order's mean over the atoms falls under 0.25 for good.

Heated at 20 K/ps, the crystal lost its order at about 955 K, and all its atoms flowed from about 1035 K. A perfect crystal with no surface superheats at this rate, so it would melt below where it flowed.

Another run, with the order's mean over the atoms, and the least move among the elements:

| T (K) | Enthalpy (meV/atom) | V (Å³/atom) | Mean order | Move |
| --- | --- | --- | --- | --- |
| 120 | 0.0 | 31.240 | 0.97 | 0.00 |
| 160 | 10.0 | 31.283 | 0.96 | 0.00 |
| 199 | 19.9 | 31.529 | 0.94 | 0.00 |
| 239 | 32.8 | 31.634 | 0.93 | 0.00 |
| 279 | 43.0 | 31.827 | 0.92 | 0.00 |
| 319 | 54.9 | 31.987 | 0.91 | 0.00 |
| 358 | 61.9 | 32.339 | 0.89 | 0.01 |
| 398 | 76.1 | 32.493 | 0.87 | 0.01 |
| 438 | 90.3 | 32.885 | 0.85 | 0.02 |
| 478 | 99.3 | 32.754 | 0.86 | 0.01 |
| 518 | 103.5 | 32.907 | 0.84 | 0.01 |
| 557 | 118.8 | 33.107 | 0.80 | 0.03 |
| 597 | 129.4 | 33.226 | 0.80 | 0.02 |
| 637 | 146.2 | 33.700 | 0.75 | 0.03 |
| 677 | 158.1 | 33.871 | 0.75 | 0.03 |
| 716 | 184.9 | 34.122 | 0.68 | 0.07 |
| 756 | 184.4 | 34.509 | 0.70 | 0.03 |
| 796 | 194.2 | 34.653 | 0.67 | 0.08 |
| 836 | 199.7 | 34.815 | 0.66 | 0.08 |
| 876 | 232.2 | 36.025 | 0.48 | 0.30 |
| 915 | 260.2 | 37.442 | 0.31 | 0.43 |
| 955 | 287.6 | 38.790 | 0.16 | 0.66 |
| 995 | 306.4 | 39.627 | 0.10 | 1.28 |
| 1035 | 327.9 | 40.487 | 0.06 | 2.92 |
| 1074 | 329.5 | 40.895 | 0.02 | 3.04 |
| 1114 | 349.4 | 41.709 | 0.04 | 4.58 |
| 1154 | 370.2 | 42.797 | 0.03 | 6.68 |
| 1194 | 386.9 | 44.045 | 0.02 | 7.20 |
| 1234 | 394.1 | 44.236 | -0.02 | 5.97 |
| 1273 | 402.2 | 43.760 | -0.02 | 6.14 |
| 1313 | 425.7 | 44.274 | 0.01 | 5.90 |

Another run, with the order's mean over the atoms, and the least move among the elements:

| T (K) | Enthalpy (meV/atom) | V (Å³/atom) | Mean order | Move |
| --- | --- | --- | --- | --- |
| 120 | 0.0 | 31.150 | 0.97 | 0.00 |
| 160 | 8.4 | 31.297 | 0.96 | 0.01 |
| 199 | 19.9 | 31.601 | 0.94 | 0.00 |
| 239 | 31.9 | 31.783 | 0.93 | 0.00 |
| 279 | 41.3 | 31.958 | 0.92 | 0.01 |
| 319 | 52.0 | 32.139 | 0.90 | 0.01 |
| 358 | 64.0 | 31.984 | 0.89 | 0.01 |
| 398 | 70.3 | 32.034 | 0.88 | 0.01 |
| 438 | 83.4 | 32.442 | 0.87 | 0.01 |
| 478 | 98.3 | 32.909 | 0.84 | 0.02 |
| 518 | 112.5 | 33.354 | 0.84 | 0.02 |
| 557 | 117.9 | 33.594 | 0.83 | 0.02 |
| 597 | 133.4 | 33.772 | 0.79 | 0.02 |
| 637 | 147.3 | 33.711 | 0.77 | 0.02 |
| 677 | 156.0 | 33.693 | 0.77 | 0.05 |
| 716 | 167.8 | 34.113 | 0.70 | 0.10 |
| 756 | 180.8 | 34.622 | 0.67 | 0.11 |
| 796 | 194.9 | 35.089 | 0.64 | 0.09 |
| 836 | 215.3 | 35.611 | 0.59 | 0.14 |
| 876 | 233.8 | 36.097 | 0.51 | 0.26 |
| 915 | 260.1 | 37.860 | 0.38 | 0.32 |
| 955 | 289.0 | 38.865 | 0.24 | 0.71 |
| 995 | 289.2 | 39.668 | 0.13 | 2.26 |
| 1035 | 320.6 | 40.376 | 0.07 | 2.19 |
| 1074 | 340.5 | 41.261 | 0.09 | 2.75 |
| 1114 | 350.8 | 42.276 | 0.05 | 3.61 |
| 1154 | 362.1 | 42.636 | 0.03 | 6.43 |
| 1194 | 384.5 | 43.260 | 0.02 | 5.13 |
| 1234 | 398.1 | 44.012 | -0.02 | 5.89 |
| 1273 | 406.3 | 45.164 | 0.00 | 4.98 |
| 1313 | 431.3 | 45.398 | -0.01 | 5.74 |
| 1353 | 442.7 | 46.655 | -0.01 | 13.31 |

Read in the same way, the runs give:

| Run | Order lost (K) | Flows (K) |
| --- | --- | --- |
| 1 | 955 | 1035 |
| 2 | 955 | 1035 |
| 3 | 955 | 995 |

Over 3 independent heating runs the order was lost at 955 ± 20 K. That error is the runs' scatter, and leaves out the potential's own. It is the standard error of the mean, or half the step between rows if that is larger.

#### The crystal beside its own melt

A second copy of the box was melted, and cooled to 840 K. That melt and the crystal were each followed there for 8 ps at zero pressure. The enthalpy is from the crystal at rest. Errors are from five blocks, and are doubled, since blocks so short are correlated.

|  | Enthalpy (meV/atom) | V (Å³/atom) |
| --- | --- | --- |
| Crystal | 265.2 ± 10.5 | 36.268 ± 0.869 |
| Melt | 304.3 ± 5.5 | 40.951 ± 0.218 |

So the heat of melting at that temperature is 304.3 − 265.2 = 39 ± 12 meV per atom, and the volume changes by 40.951/36.268 − 1 = 13%. A melt that is thick at that temperature may not have had time to settle, which those errors leave out.

A surface takes away the barrier to melting, so such a melt was stacked on a slab of the crystal 56.2 Å thick, cut across the b axis where that leaves the least dipole. That gave 864 atoms, 89.2 Å long, with two interfaces of 363 Å². Copies settled for 4 ps at each temperature and then ran for 40 ps at zero pressure. Melting takes up heat and freezing gives it out, so the enthalpy shows which side grows. The table has it in meV per atom, from the mean of each run's first three values.

| Time (ps) | 420 K | 500 K | 580 K | 670 K | 750 K | 840 K | 920 K | 1000 K | 1090 K |
| --- | --- | --- | --- | --- | --- | --- | --- | --- | --- |
| 1 | 2.7 | 3.4 | -1.3 | 0.1 | 0.6 | -1.9 | -1.5 | -2.4 | -9.4 |
| 3 | -0.4 | -1.3 | -0.1 | 0.9 | -2.4 | 0.0 | 1.8 | -0.4 | 4.9 |
| 5 | -2.3 | -2.2 | 1.4 | -1.0 | 1.8 | 2.0 | -0.3 | 2.8 | 4.5 |
| 7 | -3.3 | -2.6 | -6.2 | -3.1 | 3.7 | 8.0 | 6.1 | 10.4 | 5.0 |
| 9 | -3.6 | -2.8 | -7.4 | -1.7 | 5.2 | 9.7 | 15.8 | 20.2 | 9.0 |
| 11 | -5.0 | -2.1 | -5.2 | -4.3 | 11.1 | 15.4 | 16.4 | 14.2 | 14.4 |
| 13 | -6.1 | -5.6 | -5.1 | -4.6 | 13.5 | 8.6 | 16.8 | 21.1 | 14.1 |
| 15 | -6.9 | -5.7 | -2.5 | -3.3 | 11.9 | 10.5 | 17.1 | 18.0 | 21.3 |
| 17 | -4.0 | -4.3 | -3.0 | -3.5 | 15.3 | 15.9 | 17.5 | 22.8 | 18.8 |
| 19 | -5.6 | -5.3 | -4.5 | 0.9 | 15.0 | 19.4 | 19.0 | 23.4 | 15.3 |
| 21 | -5.0 | -10.5 | -2.1 | 0.5 | 12.7 | 15.7 | 20.6 | 21.5 | 20.3 |
| 23 | -7.2 | -9.1 | -2.0 | 1.9 | 15.9 | 14.5 | 18.5 | 19.7 | 12.7 |
| 25 | -6.2 | -8.4 | -4.0 | -3.7 | 19.3 | 23.9 | 17.4 | 21.4 | 13.5 |
| 27 | -7.2 | -5.7 | -6.8 | -2.8 | 17.5 | 21.7 | 22.6 | 22.4 | 12.4 |
| 29 | -7.6 | -8.1 | -1.3 | -0.3 | 17.2 | 14.9 | 21.2 | 23.3 | 17.9 |
| 31 | -8.4 | -6.1 | -0.6 | -0.5 | 14.9 | 14.2 | 18.5 | 19.9 | 16.8 |
| 33 | -9.3 | -4.8 | 0.5 | 3.1 | 18.8 | 12.7 | 22.7 | 18.5 | 21.1 |
| 35 | -6.6 | -5.5 | -1.8 | 2.6 | 20.4 | 12.3 | 24.3 | 17.9 | 24.0 |
| 37 | -7.8 | -7.6 | -3.6 | 1.6 | 17.4 | 11.0 | 15.8 | 20.8 | 20.2 |
| 39 | -6.8 | -6.0 | -2.9 | 6.1 | 17.9 | 14.2 | 13.7 | 18.9 | 16.0 |

The mean of the last three values, over the heat of melting of 39 meV per atom, is the run's rise, which is about the share of the box that melted between those times. It misses what melted sooner, so it can be small in a hot run whose slab has gone. Its error is from the scatter between successive values, taken 1.6 times since they are correlated. The table also gives the share of each element's atoms in the slab that ended within 1.5 Å of where they began, and the share of the melt's atoms within 0.7 Å of the crystal's lattice, carried on beyond its faces, at the start and at the end. A run melts if its rise is over 6% and over twice its error. If instead no element kept 30% of its places, its slab counts as gone, by melting while it settled, provided that a colder run melted. Otherwise it has only left its places, as sliding would do too. It grows if half the melt ends on the lattice, or if the enthalpy fell by 6% and the share on the lattice rose by 10 points, since a cold melt also gives out heat by relaxing.

| T (K) | Rise (%) | Cl kept (%) | Sc kept (%) | Fe kept (%) | Br kept (%) | Tl kept (%) | Melt on the lattice (%) | Verdict |
| --- | --- | --- | --- | --- | --- | --- | --- | --- |
| 420 | -18 ± 4 | 98 | 100 | 96 | 93 | 90 | 0 to 0 | steady |
| 500 | -16 ± 5 | 94 | 100 | 96 | 95 | 94 | 1 to 1 | steady |
| 580 | -7 ± 6 | 73 | 75 | 71 | 77 | 75 | 2 to 2 | steady |
| 670 | 9 ± 6 | 69 | 71 | 58 | 51 | 52 | 3 to 2 | steady |
| 750 | 47 ± 6 | 6 | 21 | 0 | 4 | 4 | 3 to 2 | melts |
| 840 | 32 ± 10 | 0 | 4 | 4 | 4 | 2 | 1 to 1 | melts |
| 920 | 46 ± 9 | 2 | 12 | 0 | 2 | 2 | 2 to 1 | melts |
| 1000 | 49 ± 9 | 0 | 4 | 0 | 0 | 1 | 0 to 1 | melts |
| 1090 | 51 ± 12 | 0 | 0 | 0 | 0 | 0 | 2 to 1 | melts |

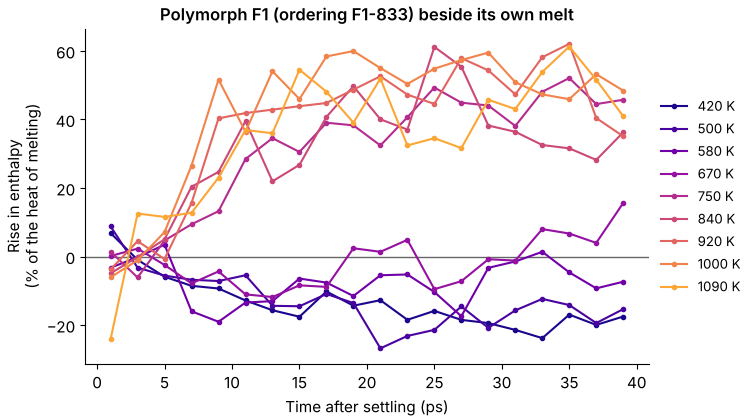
The enthalpy of a box of polymorph F1 (ordering F1-833) and its melt against time, at 9 temperatures, from each run's start and as a share of the heat of melting. A rising line is melting, and a falling one is growth or a relaxing melt. A level line is a slab that neither melts nor grows, or one that has already gone.

Beside its own melt it melted from 750 K, and at 670 K did not clearly melt in 40 ps. It was never seen to grow, so the melting point may be well below 750 K, and below runs in which the slab stood. A complex crystal grows far more slowly than it melts, and a slab this thin can melt a little below the bulk. This is melting to a liquid of the same composition, and a real sample may first split into other compounds, which takes longer than any of these runs.

#### Runs at fixed temperatures

Independent runs began from the crystal at rest. Each settled for 10 ps and was measured for 20 ps at zero pressure, and then ran for 20 ps in its mean cell with a weak thermostat, so that the vibrations are undisturbed. The temperatures were chosen from the runs above. The enthalpy is measured from the crystal at rest, and errors are from five blocks.

| T set (K) | T found (K) | Enthalpy (meV/atom) | V (Å³/atom) | a (Å) | b (Å) | c (Å) | α (°) | β (°) | γ (°) |
| --- | --- | --- | --- | --- | --- | --- | --- | --- | --- |
| 300 | 301 | 80.0 ± 1.0 | 32.036 ± 0.060 | 7.198 ± 0.004 | 13.409 ± 0.019 | 15.938 ± 0.015 | 89.69 ± 0.10 | 89.90 ± 0.16 | 88.90 ± 0.33 |
| 375 | 378 | 101.4 ± 0.5 | 32.404 ± 0.042 | 7.230 ± 0.016 | 13.558 ± 0.016 | 15.872 ± 0.034 | 89.63 ± 0.10 | 90.41 ± 0.34 | 89.10 ± 0.17 |
| 450 | 449 | 121.4 ± 1.6 | 32.683 ± 0.097 | 7.222 ± 0.006 | 13.562 ± 0.017 | 16.022 ± 0.030 | 90.18 ± 0.22 | 90.90 ± 0.09 | 89.23 ± 0.21 |
| 550 | 558 | 153.7 ± 2.2 | 33.364 ± 0.118 | 7.327 ± 0.016 | 13.608 ± 0.016 | 16.067 ± 0.027 | 89.87 ± 0.24 | 89.68 ± 0.21 | 89.10 ± 0.17 |
| 625 | 639 | 183.2 ± 1.5 | 34.131 ± 0.106 | 7.397 ± 0.011 | 13.582 ± 0.021 | 16.316 ± 0.038 | 88.51 ± 0.18 | 90.29 ± 0.29 | 89.97 ± 0.27 |

A run that is still changing shows a drift. These are successive tenths of each measured stretch, as the enthalpy in meV per atom and V in Å³ per atom.

| Tenth | 300 K | 375 K | 450 K | 550 K | 625 K |
| --- | --- | --- | --- | --- | --- |
| 1 | 79.4, 32.091 | 102.2, 32.368 | 118.6, 32.685 | 156.7, 33.474 | 187.5, 34.093 |
| 2 | 83.2, 32.022 | 103.9, 32.290 | 121.7, 32.779 | 158.5, 33.550 | 187.4, 34.289 |
| 3 | 84.3, 32.036 | 100.9, 32.761 | 117.6, 32.440 | 159.8, 33.747 | 182.4, 34.380 |
| 4 | 81.4, 31.952 | 100.0, 32.272 | 120.8, 32.378 | 158.1, 33.748 | 184.6, 34.622 |
| 5 | 77.4, 31.812 | 101.7, 32.505 | 115.1, 32.392 | 155.1, 33.288 | 182.7, 34.345 |
| 6 | 77.8, 31.878 | 100.9, 32.485 | 119.7, 32.631 | 154.0, 33.287 | 180.9, 33.864 |
| 7 | 74.7, 32.023 | 101.8, 32.240 | 124.4, 32.754 | 149.6, 33.188 | 180.1, 33.824 |
| 8 | 80.8, 32.114 | 102.3, 32.445 | 125.5, 32.943 | 144.2, 33.131 | 176.5, 33.959 |
| 9 | 80.4, 32.179 | 101.2, 32.451 | 124.0, 32.933 | 148.1, 33.184 | 185.7, 33.648 |
| 10 | 80.5, 32.249 | 99.3, 32.223 | 126.3, 32.893 | 152.8, 33.043 | 184.1, 34.284 |

Straight lines were put through the runs at 300, 375, 450 and 550 K. They take the two coldest runs, and further ones for as long as the framework stands, no element diffuses and the relaxed frame stays within 3 meV per atom of the coldest's (below). A line's slope is Σ (T − T̄) y / Σ (T − T̄)², where T is the temperature found and Σ (T − T̄)² = 35801 K². With y = ln V, the volume's expansion is 5.599/35801 = 156 ± 15 × 10⁻⁶/K. The same for a, b and c gives 65 ± 21, 51 ± 20 and 40 ± 21 × 10⁻⁶/K. With y the enthalpy in meV, the heat capacity is 10267/35801 = 0.2868 meV/K per atom, or 3.33 ± 0.11 k. The errors are from the blocks' errors, or from the points' scatter about the line where that is larger. These are means over that range with classical nuclei, and a classical harmonic crystal has exactly 3 k.

#### Whether it survives

The last frame of each run was relaxed at 0 K, cell and all. A crystal that only vibrated returns to its starting energy, one that gathered defects ends above it, and an end below it is a lower structure or distortion that this box can hold. The framework counts as standing if the order's mean over the atoms is over 0.2 and some element's is over 0.3.

| T (K) | Cl order | Sc order | Fe order | Br order | Tl order | Mean order | Relaxed energy (meV/atom) | Relaxed V (Å³/atom) | Atoms off their sites |
| --- | --- | --- | --- | --- | --- | --- | --- | --- | --- |
| 300 | 0.94 | 0.99 | 0.98 | 0.91 | 0.90 | 0.92 | 0.0 | 30.897 | 0 |
| 375 | 0.90 | 0.98 | 0.98 | 0.86 | 0.85 | 0.87 | 0.0 | 30.897 | 0 |
| 450 | 0.90 | 0.98 | 0.97 | 0.84 | 0.82 | 0.85 | 0.0 | 30.898 | 0 |
| 550 | 0.85 | 0.97 | 0.96 | 0.78 | 0.77 | 0.80 | 0.0 | 30.896 | 0 |
| 625 | 0.80 | 0.97 | 0.96 | 0.74 | 0.72 | 0.76 | 4.1 | 31.076 | 1 Br, 3 Tl |

The framework stood for 50 ps at 300, 375, 450, 550 and 625 K. Relaxed at 0 K, the last frame from 300, 375, 450 and 550 K returned to the starting structure. That from 625 K ended 4.1 meV per atom above the starting structure, with 4 atoms more than 0.7 Å from any starting site of their element. No element's own diffusion was resolved while the framework stood.

#### Thermal motion

The atoms' paths were followed over the last 40 ps of each run.

The mean squared displacement of Cl, in Å²:

| Time (ps) | 300 K | 375 K | 450 K | 550 K | 625 K |
| --- | --- | --- | --- | --- | --- |
| 0.05 | 0.046 | 0.055 | 0.067 | 0.086 | 0.096 |
| 0.10 | 0.117 | 0.140 | 0.171 | 0.222 | 0.247 |
| 0.15 | 0.154 | 0.187 | 0.226 | 0.298 | 0.340 |
| 0.26 | 0.162 | 0.211 | 0.254 | 0.345 | 0.416 |
| 0.46 | 0.184 | 0.256 | 0.313 | 0.443 | 0.557 |
| 0.77 | 0.224 | 0.317 | 0.372 | 0.506 | 0.664 |
| 1.33 | 0.196 | 0.304 | 0.347 | 0.501 | 0.711 |
| 2.29 | 0.191 | 0.257 | 0.314 | 0.453 | 0.683 |
| 3.98 | 0.198 | 0.275 | 0.333 | 0.455 | 0.684 |
| 6.02 | 0.188 | 0.287 | 0.302 | 0.460 | 0.678 |
| 8.01 | 0.184 | 0.269 | 0.344 | 0.443 | 0.707 |
| 10.00 | 0.194 | 0.261 | 0.341 | 0.463 | 0.660 |
| 11.98 | 0.201 | 0.293 | 0.321 | 0.457 | 0.662 |
| 13.97 | 0.189 | 0.297 | 0.334 | 0.441 | 0.689 |
| 16.01 | 0.185 | 0.273 | 0.335 | 0.466 | 0.658 |

The mean squared displacement of Sc, in Å²:

| Time (ps) | 300 K | 375 K | 450 K | 550 K | 625 K |
| --- | --- | --- | --- | --- | --- |
| 0.05 | 0.027 | 0.036 | 0.041 | 0.055 | 0.061 |
| 0.10 | 0.040 | 0.054 | 0.064 | 0.084 | 0.095 |
| 0.15 | 0.056 | 0.073 | 0.084 | 0.109 | 0.125 |
| 0.26 | 0.083 | 0.112 | 0.128 | 0.169 | 0.197 |
| 0.46 | 0.118 | 0.164 | 0.185 | 0.249 | 0.301 |
| 0.77 | 0.136 | 0.200 | 0.222 | 0.302 | 0.377 |
| 1.33 | 0.126 | 0.190 | 0.213 | 0.288 | 0.396 |
| 2.29 | 0.110 | 0.150 | 0.180 | 0.245 | 0.365 |
| 3.98 | 0.118 | 0.167 | 0.189 | 0.255 | 0.352 |
| 6.02 | 0.113 | 0.172 | 0.179 | 0.260 | 0.369 |
| 8.01 | 0.101 | 0.156 | 0.193 | 0.249 | 0.376 |
| 10.00 | 0.115 | 0.158 | 0.201 | 0.281 | 0.353 |
| 11.98 | 0.111 | 0.166 | 0.181 | 0.272 | 0.352 |
| 13.97 | 0.106 | 0.178 | 0.183 | 0.278 | 0.361 |
| 16.01 | 0.121 | 0.159 | 0.188 | 0.259 | 0.345 |

The mean squared displacement of Fe, in Å²:

| Time (ps) | 300 K | 375 K | 450 K | 550 K | 625 K |
| --- | --- | --- | --- | --- | --- |
| 0.05 | 0.029 | 0.035 | 0.043 | 0.052 | 0.058 |
| 0.10 | 0.060 | 0.075 | 0.091 | 0.112 | 0.128 |
| 0.15 | 0.064 | 0.085 | 0.103 | 0.133 | 0.159 |
| 0.26 | 0.107 | 0.140 | 0.166 | 0.216 | 0.256 |
| 0.46 | 0.149 | 0.204 | 0.245 | 0.331 | 0.401 |
| 0.77 | 0.169 | 0.240 | 0.294 | 0.410 | 0.519 |
| 1.33 | 0.150 | 0.239 | 0.277 | 0.397 | 0.586 |
| 2.29 | 0.137 | 0.177 | 0.229 | 0.356 | 0.551 |
| 3.98 | 0.136 | 0.222 | 0.241 | 0.361 | 0.525 |
| 6.02 | 0.131 | 0.209 | 0.242 | 0.338 | 0.545 |
| 8.01 | 0.124 | 0.201 | 0.236 | 0.347 | 0.552 |
| 10.00 | 0.148 | 0.191 | 0.261 | 0.365 | 0.547 |
| 11.98 | 0.145 | 0.193 | 0.227 | 0.380 | 0.542 |
| 13.97 | 0.137 | 0.223 | 0.266 | 0.311 | 0.545 |
| 16.01 | 0.125 | 0.201 | 0.248 | 0.359 | 0.525 |

The mean squared displacement of Br, in Å²:

| Time (ps) | 300 K | 375 K | 450 K | 550 K | 625 K |
| --- | --- | --- | --- | --- | --- |
| 0.05 | 0.023 | 0.029 | 0.034 | 0.043 | 0.049 |
| 0.10 | 0.073 | 0.096 | 0.112 | 0.140 | 0.161 |
| 0.15 | 0.123 | 0.163 | 0.190 | 0.240 | 0.279 |
| 0.26 | 0.174 | 0.236 | 0.276 | 0.359 | 0.433 |
| 0.46 | 0.209 | 0.292 | 0.345 | 0.468 | 0.598 |
| 0.77 | 0.231 | 0.328 | 0.382 | 0.523 | 0.696 |
| 1.33 | 0.211 | 0.317 | 0.370 | 0.513 | 0.751 |
| 2.29 | 0.194 | 0.266 | 0.329 | 0.464 | 0.729 |
| 3.98 | 0.203 | 0.300 | 0.343 | 0.469 | 0.710 |
| 6.02 | 0.196 | 0.295 | 0.330 | 0.466 | 0.723 |
| 8.01 | 0.190 | 0.288 | 0.338 | 0.466 | 0.719 |
| 10.00 | 0.208 | 0.278 | 0.358 | 0.477 | 0.713 |
| 11.98 | 0.199 | 0.284 | 0.337 | 0.478 | 0.731 |
| 13.97 | 0.197 | 0.297 | 0.340 | 0.462 | 0.722 |
| 16.01 | 0.198 | 0.288 | 0.342 | 0.481 | 0.708 |

The mean squared displacement of Tl, in Å²:

| Time (ps) | 300 K | 375 K | 450 K | 550 K | 625 K |
| --- | --- | --- | --- | --- | --- |
| 0.05 | 0.010 | 0.012 | 0.014 | 0.018 | 0.021 |
| 0.10 | 0.036 | 0.047 | 0.054 | 0.069 | 0.078 |
| 0.15 | 0.075 | 0.099 | 0.114 | 0.145 | 0.165 |
| 0.26 | 0.173 | 0.228 | 0.264 | 0.336 | 0.384 |
| 0.46 | 0.330 | 0.444 | 0.517 | 0.676 | 0.793 |
| 0.77 | 0.352 | 0.496 | 0.582 | 0.802 | 1.010 |
| 1.33 | 0.267 | 0.401 | 0.466 | 0.658 | 0.964 |
| 2.29 | 0.261 | 0.350 | 0.440 | 0.616 | 0.968 |
| 3.98 | 0.269 | 0.393 | 0.455 | 0.637 | 0.969 |
| 6.02 | 0.270 | 0.397 | 0.454 | 0.614 | 0.997 |
| 8.01 | 0.241 | 0.373 | 0.447 | 0.625 | 0.982 |
| 10.00 | 0.273 | 0.366 | 0.466 | 0.646 | 0.978 |
| 11.98 | 0.277 | 0.375 | 0.451 | 0.618 | 0.992 |
| 13.97 | 0.270 | 0.400 | 0.460 | 0.612 | 0.985 |
| 16.01 | 0.256 | 0.391 | 0.472 | 0.646 | 1.023 |

U is the variance of an atom's position along one direction, for the atoms that kept to one site, with their mean position over each picosecond within 1 Å of it, and B = 8π²U is the thermal factor that diffraction would measure. Their errors are from the scatter among copies of one site, and from how far the run was off its temperature, and are doubled, since the copies don't move independently. The counts and the furthest move compare an atom's mean position in the last picosecond with that in the first, so they leave out vibration and fast turning. D is a sixth of the slope of the mean squared displacement, between a tenth and four tenths of the run. It is resolved if it's over three times its error, from resampling the atoms, and ten atoms went beyond 2 Å, or if it's over twice its error and five went beyond 6 Å. The element then diffuses if two went beyond 6 Å, and otherwise D is an upper limit. Short of that, it changes place if any atom went beyond 2 Å, and strays if over a quarter of its atoms didn't keep to one site. Otherwise it vibrates, off its site if half its atoms ended over 0.5 Å from any.

| T (K) | Element | Atoms | Kept one site | Median from a site (Å) | U (Å²) | B (Å²) | Over 2 Å | Over 6 Å | Furthest (Å) | D (cm²/s) | Verdict |
| --- | --- | --- | --- | --- | --- | --- | --- | --- | --- | --- | --- |
| 300 | Cl | 24 | 24 | 0.11 | 0.0321 ± 0.0008 | 2.53 ± 0.06 | 0 | 0 | 0.3 | not resolved | vibrates |
| 300 | Sc | 12 | 12 | 0.10 | 0.0188 ± 0.0006 | 1.48 ± 0.05 | 0 | 0 | 0.2 | not resolved | vibrates |
| 300 | Fe | 12 | 12 | 0.08 | 0.0229 ± 0.0008 | 1.81 ± 0.06 | 0 | 0 | 0.3 | not resolved | vibrates |
| 300 | Br | 144 | 144 | 0.11 | 0.0332 ± 0.0006 | 2.62 ± 0.04 | 0 | 0 | 0.6 | not resolved | vibrates |
| 300 | Tl | 96 | 96 | 0.14 | 0.0444 ± 0.0010 | 3.50 ± 0.08 | 0 | 0 | 0.6 | not resolved | vibrates |
| 375 | Cl | 24 | 24 | 0.25 | 0.0457 ± 0.0021 | 3.61 ± 0.17 | 0 | 0 | 0.4 | not resolved | vibrates |
| 375 | Sc | 12 | 12 | 0.16 | 0.0275 ± 0.0015 | 2.17 ± 0.12 | 0 | 0 | 0.3 | not resolved | vibrates |
| 375 | Fe | 12 | 12 | 0.16 | 0.0333 ± 0.0020 | 2.63 ± 0.16 | 0 | 0 | 0.4 | not resolved | vibrates |
| 375 | Br | 144 | 144 | 0.18 | 0.0477 ± 0.0010 | 3.77 ± 0.08 | 0 | 0 | 0.5 | not resolved | vibrates |
| 375 | Tl | 96 | 94 | 0.19 | 0.0626 ± 0.0016 | 4.94 ± 0.12 | 0 | 0 | 0.6 | not resolved | vibrates |
| 450 | Cl | 24 | 24 | 0.20 | 0.0543 ± 0.0016 | 4.29 ± 0.12 | 0 | 0 | 0.4 | not resolved | vibrates |
| 450 | Sc | 12 | 12 | 0.12 | 0.0312 ± 0.0009 | 2.46 ± 0.07 | 0 | 0 | 0.3 | not resolved | vibrates |
| 450 | Fe | 12 | 12 | 0.11 | 0.0406 ± 0.0023 | 3.21 ± 0.18 | 0 | 0 | 0.2 | not resolved | vibrates |
| 450 | Br | 144 | 143 | 0.15 | 0.0563 ± 0.0008 | 4.45 ± 0.06 | 0 | 0 | 0.7 | not resolved | vibrates |
| 450 | Tl | 96 | 93 | 0.22 | 0.0734 ± 0.0017 | 5.80 ± 0.14 | 0 | 0 | 0.8 | not resolved | vibrates |
| 550 | Cl | 24 | 24 | 0.28 | 0.0773 ± 0.0035 | 6.10 ± 0.28 | 0 | 0 | 0.7 | not resolved | vibrates |
| 550 | Sc | 12 | 12 | 0.22 | 0.0429 ± 0.0026 | 3.39 ± 0.20 | 0 | 0 | 0.4 | not resolved | vibrates |
| 550 | Fe | 12 | 12 | 0.21 | 0.0594 ± 0.0045 | 4.69 ± 0.35 | 0 | 0 | 0.7 | not resolved | vibrates |
| 550 | Br | 144 | 136 | 0.25 | 0.0777 ± 0.0025 | 6.13 ± 0.20 | 0 | 0 | 1.5 | not resolved | vibrates |
| 550 | Tl | 96 | 89 | 0.31 | 0.1011 ± 0.0035 | 7.99 ± 0.28 | 0 | 0 | 1.3 | not resolved | vibrates |
| 625 | Cl | 24 | 17 | 0.43 | 0.1041 ± 0.0056 | 8.22 ± 0.44 | 0 | 0 | 1.1 | not resolved | strays |
| 625 | Sc | 12 | 12 | 0.28 | 0.0590 ± 0.0033 | 4.66 ± 0.26 | 0 | 0 | 0.7 | not resolved | vibrates |
| 625 | Fe | 12 | 10 | 0.29 | 0.0874 ± 0.0057 | 6.90 ± 0.45 | 0 | 0 | 0.8 | not resolved | vibrates |
| 625 | Br | 144 | 107 | 0.31 | 0.1061 ± 0.0049 | 8.37 ± 0.39 | 0 | 0 | 1.1 | not resolved | strays |
| 625 | Tl | 96 | 62 | 0.35 | 0.1308 ± 0.0066 | 10.32 ± 0.52 | 3 | 0 | 2.9 | not resolved | changes place |

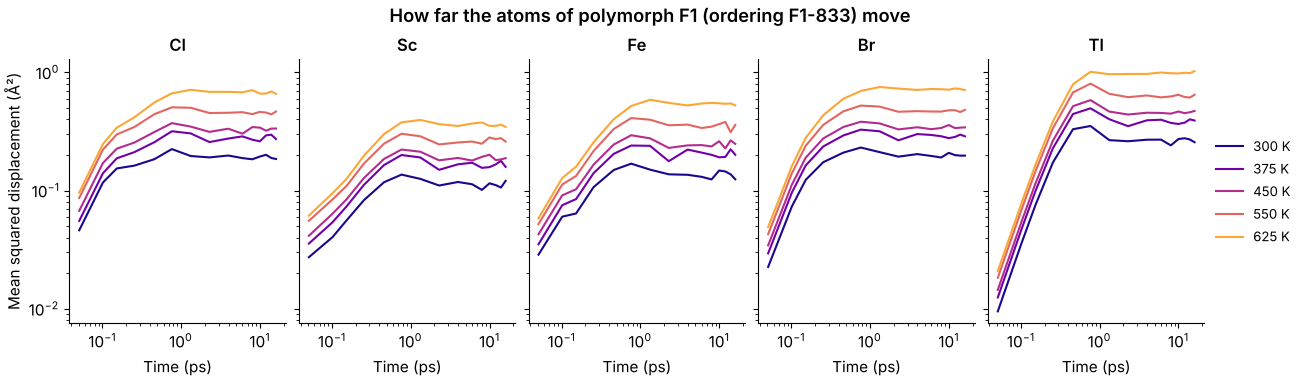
Each element's mean squared displacement against time in polymorph F1 (ordering F1-833), with no defects put in. A level line is bounded motion, such as vibration or a group's turning, and one that keeps rising is hopping, diffusion or the sliding of layers or chains.

#### Radial distributions

g(r) is the density of one element's atoms at a distance r from another's, over their mean density. It was gathered in the mean cell in steps of 0.05 Å, and is printed in steps of 0.1 Å from the first that isn't empty.

At 300 K:

| r (Å) | Cl–Cl | Cl–Sc | Cl–Fe | Cl–Br | Cl–Tl | Sc–Sc | Sc–Fe | Sc–Br | Sc–Tl | Fe–Fe | Fe–Br | Fe–Tl | Br–Br | Br–Tl | Tl–Tl |
| --- | --- | --- | --- | --- | --- | --- | --- | --- | --- | --- | --- | --- | --- | --- | --- |
| 2.15 | 0 | 0 | 0.55 | 0 | 0 | 0 | 0 | 0 | 0 | 0 | 0 | 0 | 0 | 0 | 0 |
| 2.25 | 0 | 0.10 | 7.21 | 0 | 0 | 0 | 0 | 0 | 0 | 0 | 0 | 0 | 0 | 0 | 0 |
| 2.35 | 0 | 11.47 | 13.61 | 0 | 0 | 0 | 0 | 0 | 0 | 0 | 1.24 | 0 | 0 | 0 | 0 |
| 2.45 | 0 | 38.07 | 5.14 | 0 | 0 | 0 | 0 | 0.41 | 0 | 0 | 10.36 | 0 | 0 | 0 | 0 |
| 2.55 | 0 | 22.12 | 1.13 | 0 | 0 | 0 | 0 | 7.94 | 0 | 0 | 16.01 | 0 | 0 | 0 | 0 |
| 2.65 | 0 | 3.30 | 0.08 | 0 | 0 | 0 | 0 | 14.70 | 0 | 0 | 9.95 | 0 | 0 | 0 | 0 |
| 2.75 | 0 | 0.07 | 0 | 0 | 0.03 | 0 | 0 | 7.85 | 0 | 0 | 3.44 | 0 | 0 | 0 | 0 |
| 2.85 | 0 | 0 | 0 | 0 | 0.24 | 0 | 0 | 1.39 | 0 | 0 | 1.12 | 0 | 0 | 0.09 | 0 |
| 2.95 | 0 | 0 | 0 | 0 | 1.26 | 0 | 0 | 0.14 | 0 | 0 | 0.19 | 0 | 0 | 0.59 | 0 |
| 3.05 | 0 | 0 | 0 | 0 | 2.91 | 0 | 0 | 0.03 | 0 | 0 | 0.07 | 0 | 0 | 1.90 | 0 |
| 3.15 | 0.05 | 0 | 0 | 0.04 | 3.81 | 0 | 0 | 0 | 0 | 0 | 0.01 | 0 | 0 | 3.66 | 0 |
| 3.25 | 1.23 | 0 | 0 | 0.32 | 3.93 | 0 | 0 | 0 | 0 | 0 | 0 | 0 | 0.09 | 4.79 | 0 |
| 3.35 | 4.48 | 0 | 0 | 1.15 | 4.11 | 0 | 0 | 0 | 0 | 0 | 0 | 0 | 0.53 | 4.87 | 0.01 |
| 3.45 | 7.56 | 0 | 0 | 2.00 | 3.18 | 0 | 0 | 0 | 0 | 0 | 0 | 0 | 1.48 | 4.39 | 0.04 |
| 3.55 | 7.45 | 0 | 0 | 2.87 | 2.49 | 0 | 0 | 0 | 0 | 0 | 0 | 0 | 2.54 | 3.36 | 0.15 |
| 3.65 | 4.86 | 0 | 0 | 2.90 | 1.91 | 0 | 0 | 0 | 0.01 | 0 | 0 | 0.01 | 2.98 | 2.43 | 0.33 |
| 3.75 | 2.49 | 0 | 0 | 2.50 | 1.40 | 0 | 0 | 0 | 0.05 | 0 | 0 | 0.15 | 2.86 | 1.86 | 0.58 |
| 3.85 | 2.50 | 0 | 0 | 1.94 | 1.03 | 0 | 0 | 0 | 0.26 | 0 | 0 | 0.34 | 2.49 | 1.26 | 0.93 |
| 3.95 | 1.57 | 0 | 0 | 1.59 | 0.83 | 0 | 0 | 0 | 1.05 | 0 | 0 | 1.46 | 2.10 | 0.88 | 1.28 |
| 4.05 | 1.14 | 0 | 0 | 1.25 | 0.45 | 0 | 0 | 0 | 1.94 | 0 | 0 | 2.55 | 1.81 | 0.58 | 1.49 |
| 4.15 | 1.00 | 0 | 0 | 1.06 | 0.27 | 0 | 0 | 0 | 3.55 | 0 | 0 | 3.90 | 1.54 | 0.38 | 1.60 |
| 4.25 | 0.49 | 0 | 0 | 0.96 | 0.14 | 0 | 0 | 0 | 4.80 | 0 | 0 | 4.28 | 1.38 | 0.24 | 1.46 |
| 4.35 | 0.11 | 0 | 0 | 0.87 | 0.07 | 0 | 0 | 0 | 4.81 | 0 | 0 | 4.58 | 1.12 | 0.16 | 1.35 |
| 4.45 | 0.11 | 0 | 0 | 0.71 | 0.07 | 0 | 0 | 0 | 3.94 | 0 | 0 | 4.16 | 0.93 | 0.12 | 1.18 |
| 4.55 | 0.05 | 0 | 0 | 0.69 | 0.05 | 0 | 0 | 0.02 | 3.64 | 0 | 0 | 3.67 | 0.77 | 0.08 | 1.16 |
| 4.65 | 0 | 0 | 0 | 0.69 | 0.08 | 0 | 0 | 0.02 | 3.28 | 0 | 0.01 | 2.95 | 0.66 | 0.09 | 1.27 |
| 4.75 | 0.41 | 0.02 | 0 | 0.68 | 0.17 | 0 | 0 | 0.04 | 2.63 | 0 | 0.02 | 2.39 | 0.55 | 0.10 | 1.32 |
| 4.85 | 1.76 | 0 | 0.02 | 0.60 | 0.23 | 0 | 0 | 0.19 | 1.79 | 0 | 0.12 | 1.72 | 0.53 | 0.17 | 1.76 |
| 4.95 | 2.66 | 0.23 | 0.08 | 0.62 | 0.41 | 0 | 0 | 0.33 | 1.24 | 0 | 0.29 | 1.24 | 0.55 | 0.22 | 1.88 |
| 5.05 | 1.21 | 0.28 | 0.22 | 0.64 | 0.47 | 0 | 0 | 0.65 | 0.73 | 0 | 0.49 | 0.75 | 0.63 | 0.31 | 2.10 |
| 5.15 | 0.30 | 0.71 | 0.28 | 0.63 | 0.57 | 0 | 0 | 1.00 | 0.41 | 0 | 0.83 | 0.41 | 0.72 | 0.38 | 1.87 |
| 5.25 | 0 | 1.00 | 0.62 | 0.61 | 0.65 | 0 | 0 | 1.14 | 0.25 | 0 | 1.04 | 0.23 | 0.77 | 0.44 | 1.66 |
| 5.35 | 0 | 1.23 | 0.93 | 0.58 | 0.68 | 0 | 0 | 1.35 | 0.22 | 0 | 1.26 | 0.22 | 0.65 | 0.45 | 1.47 |
| 5.45 | 0.10 | 0.98 | 1.04 | 0.72 | 0.66 | 0 | 0 | 1.12 | 0.32 | 0 | 1.31 | 0.22 | 0.60 | 0.46 | 1.18 |
| 5.55 | 0.10 | 1.05 | 0.96 | 0.82 | 0.79 | 0 | 0 | 0.99 | 0.46 | 0 | 1.30 | 0.40 | 0.58 | 0.53 | 0.89 |
| 5.65 | 0.16 | 0.98 | 0.72 | 0.97 | 0.93 | 0 | 0 | 0.94 | 0.71 | 0 | 1.22 | 0.75 | 0.68 | 0.63 | 0.69 |
| 5.75 | 0.38 | 1.19 | 0.68 | 1.08 | 1.07 | 0 | 0 | 0.99 | 1.00 | 0 | 1.28 | 1.33 | 0.85 | 0.82 | 0.52 |
| 5.85 | 0.61 | 1.55 | 0.73 | 1.17 | 1.30 | 0 | 0 | 1.22 | 1.39 | 0 | 1.48 | 1.63 | 1.00 | 1.06 | 0.44 |
| 5.95 | 0.59 | 1.69 | 1.22 | 1.34 | 1.57 | 0 | 0 | 1.61 | 1.49 | 0 | 1.83 | 1.65 | 1.20 | 1.28 | 0.46 |

At 375 K:

| r (Å) | Cl–Cl | Cl–Sc | Cl–Fe | Cl–Br | Cl–Tl | Sc–Sc | Sc–Fe | Sc–Br | Sc–Tl | Fe–Fe | Fe–Br | Fe–Tl | Br–Br | Br–Tl | Tl–Tl |
| --- | --- | --- | --- | --- | --- | --- | --- | --- | --- | --- | --- | --- | --- | --- | --- |
| 2.05 | 0 | 0 | 0.12 | 0 | 0 | 0 | 0 | 0 | 0 | 0 | 0 | 0 | 0 | 0 | 0 |
| 2.15 | 0 | 0 | 0.67 | 0 | 0 | 0 | 0 | 0 | 0 | 0 | 0 | 0 | 0 | 0 | 0 |
| 2.25 | 0 | 0.51 | 7.13 | 0 | 0 | 0 | 0 | 0 | 0 | 0 | 0.10 | 0 | 0 | 0 | 0 |
| 2.35 | 0 | 13.31 | 11.28 | 0 | 0 | 0 | 0 | 0.03 | 0 | 0 | 2.33 | 0 | 0 | 0 | 0 |
| 2.45 | 0 | 35.56 | 6.71 | 0 | 0 | 0 | 0 | 1.14 | 0 | 0 | 10.69 | 0 | 0 | 0 | 0 |
| 2.55 | 0 | 20.03 | 1.46 | 0 | 0 | 0 | 0 | 7.51 | 0 | 0 | 13.94 | 0 | 0 | 0 | 0 |
| 2.65 | 0 | 5.51 | 0.30 | 0 | 0 | 0 | 0 | 13.76 | 0 | 0 | 9.80 | 0 | 0 | 0 | 0 |
| 2.75 | 0 | 0.71 | 0.07 | 0 | 0.15 | 0 | 0 | 7.48 | 0 | 0 | 3.82 | 0 | 0 | 0.02 | 0 |
| 2.85 | 0 | 0.07 | 0 | 0 | 0.54 | 0 | 0 | 2.22 | 0 | 0 | 1.28 | 0 | 0 | 0.23 | 0 |
| 2.95 | 0 | 0 | 0 | 0 | 1.74 | 0 | 0 | 0.53 | 0 | 0 | 0.47 | 0 | 0 | 0.93 | 0 |
| 3.05 | 0.06 | 0 | 0 | 0.02 | 2.71 | 0 | 0 | 0.06 | 0 | 0 | 0.19 | 0 | 0 | 2.13 | 0 |
| 3.15 | 0.48 | 0 | 0 | 0.09 | 3.53 | 0 | 0 | 0.01 | 0 | 0 | 0.03 | 0 | 0.02 | 3.62 | 0 |
| 3.25 | 1.64 | 0 | 0 | 0.39 | 3.68 | 0 | 0 | 0 | 0 | 0 | 0.05 | 0 | 0.13 | 4.30 | 0.02 |
| 3.35 | 4.26 | 0 | 0.05 | 1.11 | 3.64 | 0 | 0 | 0 | 0 | 0 | 0.01 | 0 | 0.60 | 4.41 | 0.04 |
| 3.45 | 6.36 | 0 | 0 | 1.94 | 3.05 | 0 | 0 | 0 | 0 | 0 | 0.03 | 0 | 1.50 | 4.02 | 0.14 |
| 3.55 | 6.84 | 0 | 0 | 2.71 | 2.49 | 0 | 0 | 0 | 0.01 | 0 | 0.01 | 0 | 2.45 | 3.27 | 0.20 |
| 3.65 | 5.31 | 0 | 0 | 2.99 | 1.88 | 0 | 0 | 0 | 0.01 | 0 | 0.01 | 0.02 | 2.95 | 2.47 | 0.37 |
| 3.75 | 3.27 | 0 | 0 | 2.42 | 1.39 | 0 | 0 | 0 | 0.08 | 0 | 0 | 0.12 | 2.74 | 1.84 | 0.68 |
| 3.85 | 2.45 | 0 | 0 | 2.01 | 1.06 | 0 | 0 | 0 | 0.40 | 0 | 0 | 0.56 | 2.48 | 1.29 | 0.91 |
| 3.95 | 1.39 | 0 | 0 | 1.46 | 0.75 | 0 | 0 | 0 | 1.05 | 0 | 0 | 1.07 | 2.07 | 1.00 | 1.14 |
| 4.05 | 0.90 | 0 | 0 | 1.29 | 0.60 | 0 | 0 | 0 | 2.01 | 0 | 0.01 | 2.47 | 1.78 | 0.74 | 1.43 |
| 4.15 | 0.92 | 0 | 0 | 1.11 | 0.40 | 0 | 0 | 0 | 3.31 | 0 | 0 | 3.60 | 1.48 | 0.53 | 1.44 |
| 4.25 | 0.76 | 0 | 0 | 1.00 | 0.32 | 0 | 0 | 0 | 4.14 | 0 | 0 | 4.51 | 1.32 | 0.37 | 1.37 |
| 4.35 | 0.31 | 0 | 0 | 0.86 | 0.16 | 0 | 0 | 0 | 4.44 | 0 | 0 | 4.60 | 1.08 | 0.25 | 1.34 |
| 4.45 | 0.19 | 0 | 0 | 0.82 | 0.14 | 0 | 0 | 0 | 4.35 | 0 | 0 | 3.85 | 1.00 | 0.15 | 1.18 |
| 4.55 | 0.08 | 0 | 0 | 0.72 | 0.10 | 0 | 0 | 0.01 | 3.59 | 0 | 0.01 | 3.42 | 0.81 | 0.15 | 1.30 |
| 4.65 | 0.10 | 0 | 0 | 0.65 | 0.12 | 0 | 0 | 0.02 | 2.96 | 0 | 0.01 | 2.97 | 0.66 | 0.13 | 1.26 |
| 4.75 | 0.60 | 0.02 | 0.02 | 0.58 | 0.16 | 0 | 0 | 0.03 | 2.51 | 0 | 0.04 | 2.29 | 0.60 | 0.16 | 1.51 |
| 4.85 | 1.34 | 0.13 | 0.04 | 0.56 | 0.27 | 0 | 0 | 0.18 | 2.00 | 0 | 0.13 | 1.87 | 0.60 | 0.19 | 1.69 |
| 4.95 | 2.27 | 0.19 | 0.06 | 0.67 | 0.32 | 0 | 0 | 0.32 | 1.32 | 0 | 0.26 | 1.31 | 0.60 | 0.23 | 1.76 |
| 5.05 | 1.43 | 0.31 | 0.17 | 0.64 | 0.43 | 0 | 0 | 0.60 | 0.99 | 0 | 0.45 | 0.95 | 0.65 | 0.29 | 1.82 |
| 5.15 | 0.58 | 0.44 | 0.36 | 0.70 | 0.52 | 0 | 0 | 0.87 | 0.65 | 0 | 0.83 | 0.62 | 0.76 | 0.35 | 1.80 |
| 5.25 | 0.19 | 0.76 | 0.78 | 0.68 | 0.55 | 0 | 0 | 1.03 | 0.44 | 0 | 0.99 | 0.43 | 0.77 | 0.41 | 1.61 |
| 5.35 | 0.04 | 0.97 | 0.86 | 0.67 | 0.62 | 0 | 0 | 1.14 | 0.44 | 0 | 1.16 | 0.30 | 0.70 | 0.43 | 1.47 |
| 5.45 | 0.14 | 1.01 | 0.92 | 0.69 | 0.75 | 0 | 0 | 1.29 | 0.41 | 0 | 1.28 | 0.37 | 0.64 | 0.48 | 1.28 |
| 5.55 | 0.17 | 1.03 | 0.80 | 0.87 | 0.83 | 0 | 0 | 1.18 | 0.66 | 0 | 1.41 | 0.63 | 0.65 | 0.53 | 0.97 |
| 5.65 | 0.30 | 1.42 | 0.84 | 0.98 | 0.87 | 0 | 0 | 1.17 | 0.74 | 0 | 1.17 | 0.99 | 0.70 | 0.68 | 0.78 |
| 5.75 | 0.30 | 1.33 | 1.00 | 1.06 | 1.09 | 0 | 0 | 1.13 | 1.01 | 0 | 1.43 | 1.23 | 0.87 | 0.83 | 0.63 |
| 5.85 | 0.52 | 1.71 | 0.98 | 1.11 | 1.32 | 0 | 0 | 1.29 | 1.26 | 0 | 1.52 | 1.35 | 0.96 | 1.02 | 0.61 |
| 5.95 | 0.46 | 1.96 | 1.19 | 1.22 | 1.65 | 0 | 0 | 1.60 | 1.34 | 0 | 1.73 | 1.25 | 1.08 | 1.26 | 0.57 |

At 450 K:

| r (Å) | Cl–Cl | Cl–Sc | Cl–Fe | Cl–Br | Cl–Tl | Sc–Sc | Sc–Fe | Sc–Br | Sc–Tl | Fe–Fe | Fe–Br | Fe–Tl | Br–Br | Br–Tl | Tl–Tl |
| --- | --- | --- | --- | --- | --- | --- | --- | --- | --- | --- | --- | --- | --- | --- | --- |
| 2.15 | 0 | 0 | 1.02 | 0 | 0 | 0 | 0 | 0 | 0 | 0 | 0 | 0 | 0 | 0 | 0 |
| 2.25 | 0 | 0.92 | 9.69 | 0 | 0 | 0 | 0 | 0 | 0 | 0 | 0.21 | 0 | 0 | 0 | 0 |
| 2.35 | 0 | 13.90 | 9.89 | 0 | 0 | 0 | 0 | 0.02 | 0 | 0 | 2.94 | 0 | 0 | 0 | 0 |
| 2.45 | 0 | 34.72 | 5.59 | 0 | 0 | 0 | 0 | 1.38 | 0 | 0 | 10.60 | 0 | 0 | 0 | 0 |
| 2.55 | 0 | 20.57 | 1.56 | 0 | 0 | 0 | 0 | 7.72 | 0 | 0 | 13.18 | 0 | 0 | 0 | 0 |
| 2.65 | 0 | 5.26 | 0.39 | 0 | 0.03 | 0 | 0 | 12.55 | 0 | 0 | 9.27 | 0 | 0 | 0 | 0 |
| 2.75 | 0 | 0.78 | 0.14 | 0 | 0.20 | 0 | 0 | 7.52 | 0 | 0 | 4.04 | 0 | 0 | 0.03 | 0 |
| 2.85 | 0 | 0.06 | 0 | 0 | 0.55 | 0 | 0 | 2.86 | 0 | 0 | 1.47 | 0 | 0 | 0.30 | 0 |
| 2.95 | 0 | 0.06 | 0 | 0 | 1.74 | 0 | 0 | 0.61 | 0 | 0 | 0.60 | 0 | 0 | 1.08 | 0 |
| 3.05 | 0.17 | 0.06 | 0 | 0.01 | 2.58 | 0 | 0 | 0.20 | 0 | 0 | 0.22 | 0 | 0 | 2.32 | 0 |
| 3.15 | 0.59 | 0 | 0 | 0.13 | 3.52 | 0 | 0 | 0.02 | 0 | 0 | 0.14 | 0 | 0.02 | 3.39 | 0 |
| 3.25 | 2.15 | 0 | 0 | 0.56 | 3.76 | 0 | 0 | 0.01 | 0 | 0 | 0.07 | 0 | 0.19 | 4.17 | 0.02 |
| 3.35 | 4.20 | 0 | 0 | 1.24 | 3.49 | 0 | 0 | 0 | 0 | 0 | 0.06 | 0 | 0.69 | 4.16 | 0.07 |
| 3.45 | 6.47 | 0 | 0 | 1.95 | 2.82 | 0 | 0 | 0 | 0 | 0 | 0.03 | 0 | 1.49 | 3.80 | 0.13 |
| 3.55 | 6.32 | 0 | 0 | 2.64 | 2.43 | 0 | 0 | 0 | 0 | 0 | 0.05 | 0.01 | 2.30 | 3.11 | 0.21 |
| 3.65 | 5.00 | 0 | 0 | 2.86 | 1.82 | 0 | 0 | 0 | 0.05 | 0 | 0.01 | 0.05 | 2.89 | 2.54 | 0.43 |
| 3.75 | 3.67 | 0 | 0 | 2.27 | 1.50 | 0 | 0 | 0 | 0.16 | 0 | 0.01 | 0.15 | 2.73 | 1.98 | 0.58 |
| 3.85 | 2.37 | 0 | 0 | 1.90 | 1.17 | 0 | 0 | 0 | 0.47 | 0 | 0.01 | 0.64 | 2.42 | 1.39 | 0.84 |
| 3.95 | 1.09 | 0 | 0 | 1.50 | 0.92 | 0 | 0 | 0 | 1.26 | 0 | 0.02 | 1.43 | 2.11 | 1.08 | 1.09 |
| 4.05 | 1.36 | 0 | 0 | 1.22 | 0.54 | 0 | 0 | 0 | 2.05 | 0 | 0.01 | 2.25 | 1.75 | 0.74 | 1.32 |
| 4.15 | 0.68 | 0 | 0 | 1.05 | 0.45 | 0 | 0 | 0 | 3.09 | 0 | 0.01 | 3.59 | 1.47 | 0.57 | 1.42 |
| 4.25 | 0.68 | 0 | 0 | 1.05 | 0.31 | 0 | 0 | 0 | 4.05 | 0 | 0 | 4.02 | 1.33 | 0.41 | 1.41 |
| 4.35 | 0.34 | 0 | 0 | 0.83 | 0.22 | 0 | 0 | 0 | 4.47 | 0 | 0 | 4.14 | 1.10 | 0.28 | 1.39 |
| 4.45 | 0.32 | 0 | 0 | 0.82 | 0.17 | 0 | 0 | 0 | 3.79 | 0 | 0 | 4.01 | 0.96 | 0.23 | 1.33 |
| 4.55 | 0.03 | 0.03 | 0 | 0.73 | 0.15 | 0 | 0 | 0.01 | 3.30 | 0 | 0.01 | 3.63 | 0.86 | 0.19 | 1.38 |
| 4.65 | 0.12 | 0 | 0 | 0.68 | 0.17 | 0 | 0 | 0.03 | 2.99 | 0 | 0.02 | 2.93 | 0.72 | 0.17 | 1.37 |
| 4.75 | 0.47 | 0.05 | 0.05 | 0.72 | 0.22 | 0 | 0 | 0.07 | 2.59 | 0 | 0.05 | 2.29 | 0.64 | 0.18 | 1.43 |
| 4.85 | 1.87 | 0.09 | 0.07 | 0.68 | 0.26 | 0 | 0 | 0.17 | 2.01 | 0 | 0.17 | 1.86 | 0.59 | 0.20 | 1.61 |
| 4.95 | 2.15 | 0.24 | 0.09 | 0.65 | 0.39 | 0 | 0 | 0.35 | 1.57 | 0 | 0.32 | 1.43 | 0.60 | 0.24 | 1.71 |
| 5.05 | 1.31 | 0.50 | 0.33 | 0.62 | 0.39 | 0 | 0 | 0.52 | 1.14 | 0 | 0.52 | 1.01 | 0.63 | 0.28 | 1.77 |
| 5.15 | 0.38 | 0.58 | 0.38 | 0.73 | 0.50 | 0 | 0 | 0.78 | 0.73 | 0 | 0.66 | 0.72 | 0.74 | 0.34 | 1.67 |
| 5.25 | 0.29 | 0.65 | 0.50 | 0.69 | 0.64 | 0 | 0 | 1.04 | 0.56 | 0 | 0.89 | 0.54 | 0.75 | 0.37 | 1.61 |
| 5.35 | 0.09 | 0.96 | 0.82 | 0.69 | 0.67 | 0 | 0 | 1.05 | 0.40 | 0 | 1.11 | 0.33 | 0.70 | 0.41 | 1.38 |
| 5.45 | 0.13 | 0.88 | 1.05 | 0.69 | 0.70 | 0 | 0 | 1.19 | 0.49 | 0 | 1.26 | 0.47 | 0.70 | 0.51 | 1.20 |
| 5.55 | 0.22 | 1.07 | 1.00 | 0.81 | 0.79 | 0 | 0 | 1.14 | 0.53 | 0 | 1.34 | 0.63 | 0.65 | 0.55 | 1.03 |
| 5.65 | 0.32 | 1.15 | 0.73 | 0.87 | 0.89 | 0 | 0 | 1.14 | 0.89 | 0 | 1.43 | 0.82 | 0.74 | 0.67 | 0.90 |
| 5.75 | 0.42 | 1.39 | 0.77 | 0.95 | 1.19 | 0 | 0 | 1.09 | 1.06 | 0 | 1.36 | 1.13 | 0.81 | 0.82 | 0.75 |
| 5.85 | 0.43 | 1.92 | 0.88 | 1.19 | 1.25 | 0 | 0 | 1.39 | 1.12 | 0 | 1.52 | 1.19 | 0.92 | 1.05 | 0.69 |
| 5.95 | 0.60 | 2.17 | 1.02 | 1.23 | 1.45 | 0 | 0 | 1.47 | 1.34 | 0 | 1.75 | 1.36 | 1.10 | 1.19 | 0.63 |

At 550 K:

| r (Å) | Cl–Cl | Cl–Sc | Cl–Fe | Cl–Br | Cl–Tl | Sc–Sc | Sc–Fe | Sc–Br | Sc–Tl | Fe–Fe | Fe–Br | Fe–Tl | Br–Br | Br–Tl | Tl–Tl |
| --- | --- | --- | --- | --- | --- | --- | --- | --- | --- | --- | --- | --- | --- | --- | --- |
| 2.15 | 0 | 0 | 1.39 | 0 | 0 | 0 | 0 | 0 | 0 | 0 | 0 | 0 | 0 | 0 | 0 |
| 2.25 | 0 | 2.62 | 7.13 | 0 | 0 | 0 | 0 | 0 | 0 | 0 | 0.40 | 0 | 0 | 0 | 0 |
| 2.35 | 0 | 13.92 | 9.89 | 0 | 0 | 0 | 0 | 0.05 | 0 | 0 | 4.36 | 0 | 0 | 0 | 0 |
| 2.45 | 0 | 30.07 | 6.23 | 0 | 0 | 0 | 0 | 1.97 | 0 | 0 | 10.62 | 0 | 0 | 0 | 0 |
| 2.55 | 0 | 20.65 | 2.61 | 0 | 0 | 0 | 0 | 7.71 | 0 | 0 | 11.76 | 0 | 0 | 0 | 0 |
| 2.65 | 0 | 7.60 | 0.94 | 0 | 0.09 | 0 | 0 | 11.51 | 0 | 0 | 7.96 | 0 | 0 | 0.02 | 0 |
| 2.75 | 0 | 2.16 | 0.14 | 0 | 0.30 | 0 | 0 | 7.39 | 0 | 0 | 4.33 | 0 | 0 | 0.13 | 0 |
| 2.85 | 0 | 0.07 | 0 | 0 | 0.95 | 0 | 0 | 3.33 | 0 | 0 | 1.84 | 0 | 0 | 0.50 | 0 |
| 2.95 | 0.06 | 0.25 | 0 | 0.02 | 1.85 | 0 | 0 | 0.94 | 0 | 0 | 0.86 | 0 | 0 | 1.23 | 0 |
| 3.05 | 0.35 | 0.06 | 0.06 | 0.04 | 2.55 | 0 | 0 | 0.26 | 0 | 0 | 0.48 | 0 | 0 | 2.40 | 0 |
| 3.15 | 0.49 | 0 | 0 | 0.19 | 3.19 | 0 | 0 | 0.17 | 0 | 0 | 0.26 | 0 | 0.05 | 3.26 | 0.02 |
| 3.25 | 3.01 | 0 | 0 | 0.60 | 3.22 | 0 | 0 | 0.05 | 0 | 0 | 0.16 | 0 | 0.24 | 3.85 | 0.03 |
| 3.35 | 3.86 | 0 | 0 | 1.32 | 3.32 | 0 | 0 | 0.02 | 0.01 | 0 | 0.11 | 0 | 0.75 | 3.83 | 0.11 |
| 3.45 | 6.28 | 0 | 0 | 1.93 | 2.65 | 0 | 0 | 0 | 0 | 0 | 0.05 | 0 | 1.51 | 3.45 | 0.15 |
| 3.55 | 5.03 | 0 | 0 | 2.40 | 2.39 | 0 | 0 | 0 | 0.02 | 0 | 0.09 | 0.04 | 2.20 | 2.99 | 0.28 |
| 3.65 | 5.14 | 0 | 0 | 2.57 | 1.86 | 0 | 0 | 0 | 0.11 | 0 | 0.05 | 0.15 | 2.65 | 2.41 | 0.41 |
| 3.75 | 3.13 | 0 | 0 | 2.35 | 1.49 | 0 | 0 | 0.01 | 0.24 | 0 | 0.04 | 0.36 | 2.56 | 1.90 | 0.64 |
| 3.85 | 2.27 | 0 | 0 | 1.92 | 1.23 | 0 | 0 | 0 | 0.53 | 0 | 0.04 | 0.79 | 2.31 | 1.57 | 0.90 |
| 3.95 | 1.29 | 0 | 0 | 1.42 | 0.90 | 0 | 0 | 0 | 1.10 | 0 | 0.02 | 1.47 | 2.09 | 1.17 | 1.02 |
| 4.05 | 1.32 | 0 | 0 | 1.39 | 0.72 | 0 | 0 | 0 | 1.99 | 0 | 0.01 | 2.20 | 1.72 | 0.92 | 1.22 |
| 4.15 | 0.98 | 0 | 0 | 1.16 | 0.56 | 0 | 0 | 0 | 2.78 | 0 | 0.01 | 2.77 | 1.54 | 0.70 | 1.27 |
| 4.25 | 0.69 | 0 | 0 | 0.98 | 0.41 | 0 | 0 | 0 | 3.54 | 0 | 0.01 | 3.51 | 1.34 | 0.52 | 1.30 |
| 4.35 | 0.75 | 0 | 0 | 0.84 | 0.33 | 0 | 0 | 0 | 3.73 | 0 | 0 | 3.59 | 1.18 | 0.40 | 1.28 |
| 4.45 | 0.41 | 0 | 0.03 | 0.80 | 0.31 | 0 | 0 | 0.01 | 3.88 | 0 | 0 | 3.95 | 1.02 | 0.32 | 1.35 |
| 4.55 | 0.42 | 0 | 0 | 0.73 | 0.23 | 0 | 0 | 0.01 | 3.67 | 0 | 0.03 | 3.19 | 0.89 | 0.27 | 1.42 |
| 4.65 | 0.33 | 0.02 | 0 | 0.68 | 0.26 | 0 | 0 | 0.06 | 3.18 | 0 | 0.05 | 3.07 | 0.79 | 0.23 | 1.44 |
| 4.75 | 0.69 | 0.05 | 0 | 0.69 | 0.26 | 0 | 0 | 0.11 | 2.86 | 0 | 0.12 | 2.67 | 0.70 | 0.23 | 1.52 |
| 4.85 | 1.31 | 0.12 | 0 | 0.73 | 0.33 | 0 | 0 | 0.23 | 1.99 | 0 | 0.13 | 2.24 | 0.64 | 0.23 | 1.58 |
| 4.95 | 1.84 | 0.20 | 0.20 | 0.68 | 0.38 | 0 | 0 | 0.29 | 1.58 | 0 | 0.22 | 1.63 | 0.68 | 0.25 | 1.55 |
| 5.05 | 1.72 | 0.32 | 0.25 | 0.79 | 0.35 | 0 | 0 | 0.49 | 1.24 | 0 | 0.39 | 1.23 | 0.71 | 0.29 | 1.63 |
| 5.15 | 0.72 | 0.43 | 0.29 | 0.75 | 0.41 | 0 | 0 | 0.59 | 0.90 | 0 | 0.53 | 0.85 | 0.71 | 0.33 | 1.59 |
| 5.25 | 0.30 | 0.55 | 0.49 | 0.67 | 0.55 | 0 | 0 | 0.84 | 0.85 | 0 | 0.89 | 0.69 | 0.72 | 0.37 | 1.57 |
| 5.35 | 0.19 | 0.83 | 0.62 | 0.65 | 0.60 | 0 | 0 | 0.97 | 0.66 | 0 | 1.06 | 0.59 | 0.75 | 0.40 | 1.41 |
| 5.45 | 0.22 | 0.84 | 0.73 | 0.71 | 0.70 | 0 | 0 | 1.07 | 0.54 | 0 | 1.11 | 0.71 | 0.67 | 0.50 | 1.26 |
| 5.55 | 0.10 | 0.88 | 0.56 | 0.77 | 0.85 | 0 | 0 | 1.21 | 0.64 | 0 | 1.42 | 0.67 | 0.65 | 0.57 | 1.14 |
| 5.65 | 0.15 | 1.10 | 1.14 | 0.90 | 1.00 | 0 | 0 | 1.31 | 0.82 | 0 | 1.44 | 0.90 | 0.73 | 0.69 | 0.96 |
| 5.75 | 0.36 | 1.62 | 0.98 | 1.05 | 1.18 | 0 | 0 | 1.18 | 0.92 | 0 | 1.48 | 1.11 | 0.79 | 0.82 | 0.89 |
| 5.85 | 0.38 | 1.79 | 1.11 | 1.08 | 1.23 | 0 | 0 | 1.44 | 1.01 | 0 | 1.60 | 1.14 | 0.92 | 0.99 | 0.77 |
| 5.95 | 0.31 | 2.05 | 1.09 | 1.15 | 1.40 | 0 | 0 | 1.49 | 1.09 | 0 | 1.57 | 1.24 | 1.06 | 1.14 | 0.79 |

At 625 K:

| r (Å) | Cl–Cl | Cl–Sc | Cl–Fe | Cl–Br | Cl–Tl | Sc–Sc | Sc–Fe | Sc–Br | Sc–Tl | Fe–Fe | Fe–Br | Fe–Tl | Br–Br | Br–Tl | Tl–Tl |
| --- | --- | --- | --- | --- | --- | --- | --- | --- | --- | --- | --- | --- | --- | --- | --- |
| 2.05 | 0 | 0 | 0.13 | 0 | 0 | 0 | 0 | 0 | 0 | 0 | 0 | 0 | 0 | 0 | 0 |
| 2.15 | 0 | 0.12 | 3.19 | 0 | 0 | 0 | 0 | 0 | 0 | 0 | 0 | 0 | 0 | 0 | 0 |
| 2.25 | 0 | 1.72 | 8.26 | 0 | 0 | 0 | 0 | 0 | 0 | 0 | 0.68 | 0 | 0 | 0 | 0 |
| 2.35 | 0 | 17.30 | 9.23 | 0 | 0 | 0 | 0 | 0.23 | 0 | 0 | 4.65 | 0 | 0 | 0 | 0 |
| 2.45 | 0 | 27.51 | 4.53 | 0 | 0 | 0 | 0 | 2.21 | 0 | 0 | 11.28 | 0 | 0 | 0 | 0 |
| 2.55 | 0 | 20.26 | 2.13 | 0 | 0 | 0 | 0 | 8.31 | 0 | 0 | 11.21 | 0 | 0 | 0 | 0 |
| 2.65 | 0 | 7.05 | 1.19 | 0 | 0.16 | 0 | 0 | 10.55 | 0 | 0 | 7.54 | 0 | 0 | 0.02 | 0 |
| 2.75 | 0 | 3.82 | 0.37 | 0 | 0.40 | 0 | 0 | 7.26 | 0 | 0 | 4.33 | 0 | 0 | 0.17 | 0 |
| 2.85 | 0 | 0.62 | 0 | 0 | 1.09 | 0 | 0 | 3.45 | 0 | 0 | 1.97 | 0 | 0 | 0.63 | 0 |
| 2.95 | 0.13 | 0.26 | 0.06 | 0 | 1.91 | 0 | 0 | 1.37 | 0 | 0 | 0.95 | 0 | 0 | 1.48 | 0 |
| 3.05 | 0.35 | 0.18 | 0 | 0.03 | 2.70 | 0 | 0 | 0.50 | 0 | 0 | 0.52 | 0 | 0.02 | 2.41 | 0.01 |
| 3.15 | 0.83 | 0 | 0 | 0.20 | 3.19 | 0 | 0 | 0.17 | 0 | 0 | 0.36 | 0 | 0.06 | 3.23 | 0.01 |
| 3.25 | 2.99 | 0 | 0 | 0.67 | 2.64 | 0 | 0 | 0.05 | 0 | 0 | 0.24 | 0 | 0.30 | 3.65 | 0.06 |
| 3.35 | 4.38 | 0 | 0 | 1.28 | 2.96 | 0 | 0 | 0.02 | 0 | 0 | 0.14 | 0 | 0.80 | 3.56 | 0.10 |
| 3.45 | 6.15 | 0 | 0 | 2.16 | 2.47 | 0 | 0 | 0.01 | 0.01 | 0 | 0.11 | 0.06 | 1.51 | 3.21 | 0.14 |
| 3.55 | 5.07 | 0 | 0 | 2.50 | 2.22 | 0 | 0 | 0.01 | 0.03 | 0 | 0.12 | 0.09 | 2.16 | 2.76 | 0.30 |
| 3.65 | 4.90 | 0 | 0 | 2.33 | 1.72 | 0 | 0 | 0 | 0.10 | 0 | 0.06 | 0.20 | 2.58 | 2.36 | 0.48 |
| 3.75 | 2.45 | 0 | 0.04 | 2.29 | 1.44 | 0 | 0 | 0 | 0.28 | 0 | 0.04 | 0.44 | 2.52 | 1.89 | 0.56 |
| 3.85 | 2.59 | 0 | 0.04 | 2.01 | 1.34 | 0 | 0 | 0 | 0.63 | 0 | 0.04 | 0.97 | 2.25 | 1.53 | 0.77 |
| 3.95 | 1.42 | 0 | 0 | 1.54 | 1.11 | 0 | 0 | 0 | 1.34 | 0 | 0.02 | 1.50 | 2.03 | 1.19 | 0.91 |
| 4.05 | 0.95 | 0 | 0 | 1.22 | 0.82 | 0 | 0 | 0 | 2.09 | 0 | 0 | 2.27 | 1.69 | 0.99 | 1.08 |
| 4.15 | 0.78 | 0 | 0 | 1.05 | 0.62 | 0 | 0 | 0 | 2.92 | 0 | 0.02 | 2.87 | 1.44 | 0.84 | 1.22 |
| 4.25 | 0.71 | 0 | 0 | 0.95 | 0.60 | 0 | 0 | 0 | 3.31 | 0 | 0.01 | 3.32 | 1.34 | 0.66 | 1.33 |
| 4.35 | 0.61 | 0 | 0 | 0.87 | 0.59 | 0 | 0 | 0 | 3.27 | 0 | 0.02 | 3.56 | 1.12 | 0.52 | 1.37 |
| 4.45 | 0.56 | 0 | 0.03 | 0.80 | 0.42 | 0 | 0 | 0 | 3.91 | 0 | 0.01 | 3.19 | 1.04 | 0.42 | 1.31 |
| 4.55 | 0.51 | 0 | 0 | 0.74 | 0.36 | 0 | 0 | 0.02 | 3.47 | 0 | 0.03 | 3.11 | 0.92 | 0.35 | 1.39 |
| 4.65 | 0.46 | 0.03 | 0 | 0.72 | 0.37 | 0 | 0 | 0.04 | 3.32 | 0 | 0.05 | 2.96 | 0.79 | 0.31 | 1.47 |
| 4.75 | 1.08 | 0.07 | 0.02 | 0.71 | 0.41 | 0 | 0 | 0.07 | 2.61 | 0 | 0.07 | 2.61 | 0.73 | 0.30 | 1.48 |
| 4.85 | 1.41 | 0.14 | 0.05 | 0.67 | 0.39 | 0 | 0 | 0.13 | 2.14 | 0 | 0.08 | 1.93 | 0.69 | 0.27 | 1.55 |
| 4.95 | 1.69 | 0.11 | 0.07 | 0.75 | 0.40 | 0 | 0 | 0.28 | 1.70 | 0 | 0.22 | 1.64 | 0.70 | 0.29 | 1.63 |
| 5.05 | 1.46 | 0.17 | 0.15 | 0.75 | 0.40 | 0 | 0 | 0.40 | 1.40 | 0 | 0.34 | 1.39 | 0.74 | 0.31 | 1.59 |
| 5.15 | 0.92 | 0.38 | 0.21 | 0.67 | 0.41 | 0 | 0 | 0.55 | 0.95 | 0 | 0.52 | 1.10 | 0.74 | 0.33 | 1.58 |
| 5.25 | 0.52 | 0.56 | 0.28 | 0.67 | 0.50 | 0 | 0 | 0.68 | 0.76 | 0 | 0.62 | 0.93 | 0.78 | 0.35 | 1.45 |
| 5.35 | 0.29 | 0.99 | 0.44 | 0.67 | 0.63 | 0 | 0 | 0.92 | 0.70 | 0 | 0.87 | 0.77 | 0.79 | 0.42 | 1.41 |
| 5.45 | 0.28 | 0.84 | 0.64 | 0.66 | 0.58 | 0 | 0 | 1.04 | 0.62 | 0 | 1.12 | 0.79 | 0.73 | 0.45 | 1.28 |
| 5.55 | 0.13 | 1.14 | 0.72 | 0.77 | 0.75 | 0 | 0 | 1.19 | 0.79 | 0 | 1.37 | 0.79 | 0.73 | 0.57 | 1.16 |
| 5.65 | 0.26 | 1.28 | 0.85 | 0.82 | 0.85 | 0 | 0 | 1.28 | 0.78 | 0 | 1.36 | 0.94 | 0.74 | 0.67 | 1.09 |
| 5.75 | 0.29 | 1.59 | 0.87 | 0.92 | 1.03 | 0 | 0 | 1.33 | 0.80 | 0 | 1.64 | 0.93 | 0.84 | 0.79 | 0.93 |
| 5.85 | 0.23 | 1.54 | 0.87 | 1.02 | 1.25 | 0 | 0 | 1.40 | 0.98 | 0 | 1.57 | 1.01 | 0.92 | 0.93 | 0.91 |
| 5.95 | 0.44 | 2.02 | 0.96 | 1.15 | 1.34 | 0 | 0 | 1.36 | 0.88 | 0 | 1.86 | 0.98 | 1.01 | 1.07 | 0.85 |

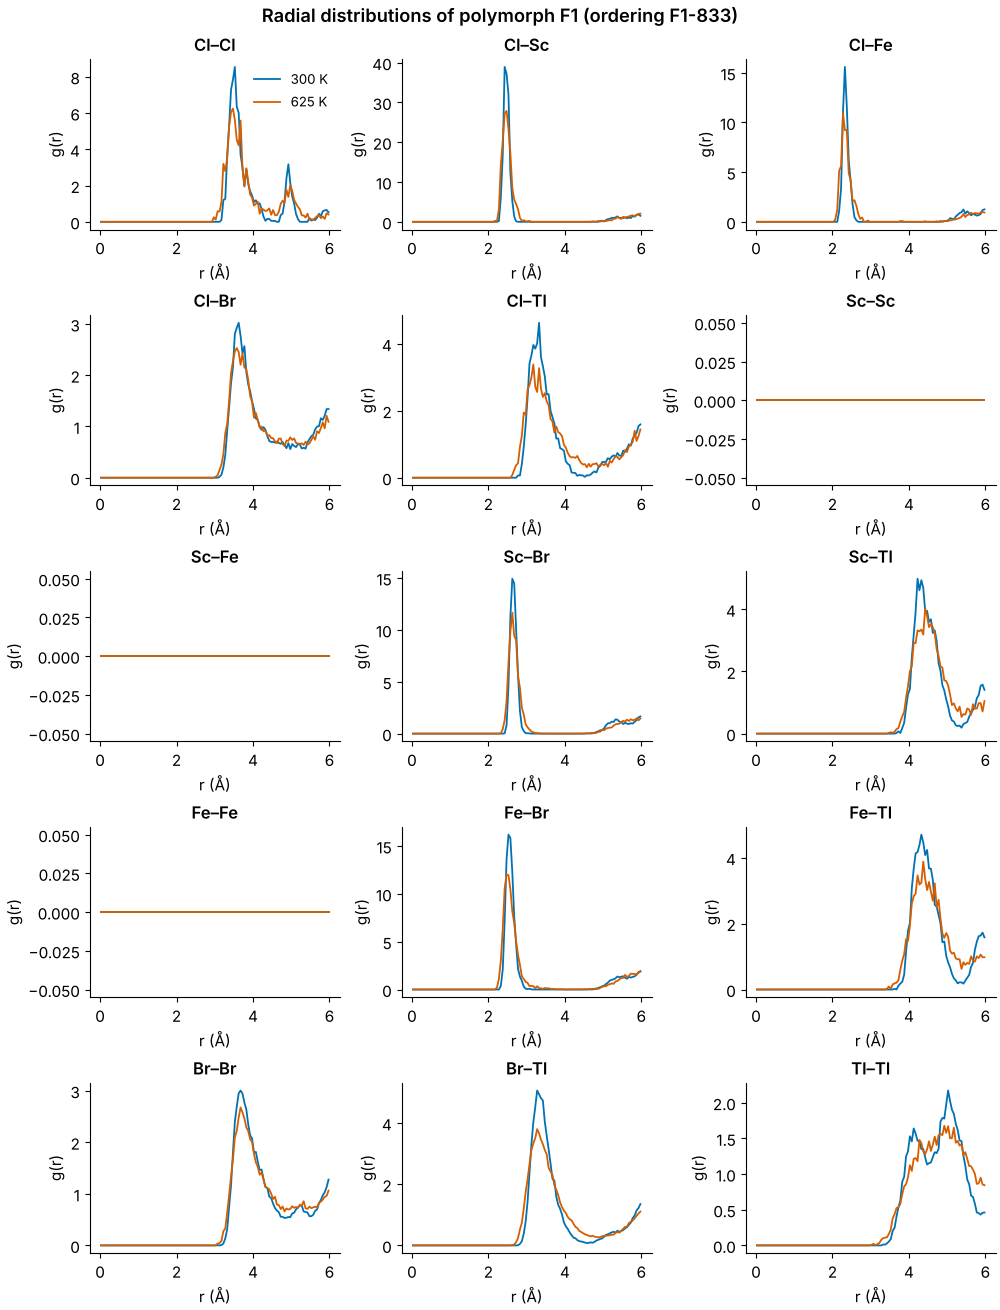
The radial distribution of each pair of elements in polymorph F1 (ordering F1-833), at 300 and 625 K.

The number of neighbours is the integral of 4πr²ρ g(r) out to the minimum after the first peak, on the finer steps. A peak under 0.8 doesn't count, and a pair is left out unless g(r), smoothed, then falls to under 1 and under 0.6 of the peak within the range gathered.

| T (K) | Pair | Peak (Å) | Height | Minimum (Å) | Of the second round the first | Of the first round the second |
| --- | --- | --- | --- | --- | --- | --- |
| 300 | Cl–Cl | 3.53 | 8.5 | 4.60 | 1.50 | 1.50 |
| 375 | Cl–Cl | 3.48 | 7.1 | 4.60 | 1.49 | 1.49 |
| 450 | Cl–Cl | 3.53 | 6.7 | 4.60 | 1.48 | 1.48 |
| 550 | Cl–Cl | 3.48 | 6.6 | 4.65 | 1.48 | 1.48 |
| 625 | Cl–Cl | 3.48 | 6.2 | 4.60 | 1.43 | 1.43 |
| 300 | Cl–Sc | 2.43 | 38.9 | 2.90 | 0.75 | 1.50 |
| 375 | Cl–Sc | 2.48 | 37.1 | 3.00 | 0.75 | 1.50 |
| 450 | Cl–Sc | 2.48 | 36.2 | 3.20 | 0.75 | 1.50 |
| 550 | Cl–Sc | 2.43 | 30.6 | 3.20 | 0.75 | 1.50 |
| 625 | Cl–Sc | 2.48 | 27.9 | 3.25 | 0.75 | 1.50 |
| 300 | Cl–Fe | 2.33 | 15.6 | 2.80 | 0.25 | 0.50 |
| 375 | Cl–Fe | 2.33 | 12.9 | 2.90 | 0.25 | 0.50 |
| 450 | Cl–Fe | 2.27 | 12.3 | 2.90 | 0.25 | 0.50 |
| 550 | Cl–Fe | 2.33 | 13.4 | 3.20 | 0.25 | 0.50 |
| 625 | Cl–Fe | 2.27 | 10.9 | 3.10 | 0.25 | 0.49 |
| 300 | Cl–Br | 3.62 | 3.0 | 5.35 | 8.28 | 1.38 |
| 375 | Cl–Br | 3.62 | 3.1 | 4.85 | 6.60 | 1.10 |
| 450 | Cl–Br | 3.62 | 3.0 | 5.05 | 7.18 | 1.20 |
| 550 | Cl–Br | 3.68 | 2.6 | 5.35 | 8.17 | 1.36 |
| 625 | Cl–Br | 3.58 | 2.5 | 5.35 | 7.93 | 1.32 |
| 300 | Cl–Tl | 3.33 | 4.6 | 4.55 | 4.26 | 1.06 |
| 375 | Cl–Tl | 3.28 | 3.9 | 4.55 | 4.26 | 1.06 |
| 450 | Cl–Tl | 3.23 | 3.8 | 4.60 | 4.27 | 1.07 |
| 550 | Cl–Tl | 3.23 | 3.5 | 4.60 | 4.26 | 1.06 |
| 625 | Cl–Tl | 3.18 | 3.4 | 4.60 | 4.26 | 1.06 |
| 300 | Sc–Br | 2.62 | 14.9 | 3.25 | 4.50 | 0.37 |
| 375 | Sc–Br | 2.62 | 14.1 | 3.30 | 4.50 | 0.38 |
| 450 | Sc–Br | 2.62 | 13.3 | 3.45 | 4.50 | 0.37 |
| 550 | Sc–Br | 2.62 | 12.2 | 3.55 | 4.50 | 0.37 |
| 625 | Sc–Br | 2.62 | 11.7 | 3.75 | 4.50 | 0.37 |
| 300 | Sc–Tl | 4.23 | 5.0 | 5.35 | 8.99 | 1.12 |
| 375 | Sc–Tl | 4.42 | 4.6 | 5.40 | 9.05 | 1.13 |
| 450 | Sc–Tl | 4.38 | 4.6 | 5.40 | 9.00 | 1.12 |
| 550 | Sc–Tl | 4.48 | 4.4 | 5.45 | 9.06 | 1.13 |
| 625 | Sc–Tl | 4.42 | 4.0 | 5.45 | 8.90 | 1.11 |
| 300 | Fe–Br | 2.53 | 16.2 | 3.30 | 5.50 | 0.46 |
| 375 | Fe–Br | 2.53 | 14.2 | 3.85 | 5.50 | 0.46 |
| 450 | Fe–Br | 2.53 | 13.2 | 4.40 | 5.50 | 0.46 |
| 550 | Fe–Br | 2.58 | 11.9 | 4.35 | 5.49 | 0.46 |
| 625 | Fe–Br | 2.48 | 12.0 | 4.10 | 5.47 | 0.46 |
| 300 | Fe–Tl | 4.33 | 4.7 | 5.40 | 9.05 | 1.13 |
| 375 | Fe–Tl | 4.38 | 4.7 | 5.40 | 9.02 | 1.13 |
| 450 | Fe–Tl | 4.28 | 4.3 | 5.40 | 9.00 | 1.12 |
| 550 | Fe–Tl | 4.42 | 4.0 | 5.35 | 8.80 | 1.10 |
| 625 | Fe–Tl | 4.38 | 3.9 | 5.50 | 9.01 | 1.13 |
| 300 | Br–Br | 3.68 | 3.0 | 4.90 | 7.49 | 7.49 |
| 375 | Br–Br | 3.62 | 3.0 | 4.85 | 7.25 | 7.25 |
| 450 | Br–Br | 3.68 | 3.0 | 4.90 | 7.35 | 7.35 |
| 550 | Br–Br | 3.73 | 2.7 | 4.90 | 7.22 | 7.22 |
| 625 | Br–Br | 3.68 | 2.7 | 4.85 | 6.85 | 6.85 |
| 300 | Br–Tl | 3.28 | 5.1 | 4.65 | 4.96 | 7.44 |
| 375 | Br–Tl | 3.33 | 4.4 | 4.65 | 4.95 | 7.43 |
| 450 | Br–Tl | 3.28 | 4.3 | 4.70 | 4.98 | 7.47 |
| 550 | Br–Tl | 3.23 | 3.9 | 4.80 | 5.01 | 7.52 |
| 625 | Br–Tl | 3.28 | 3.8 | 4.90 | 5.06 | 7.59 |

#### Vibrational spectra

Each element's spectrum is the power of the Fourier transform of its velocities, in overlapping windows of 4 ps, with the frequencies corrected for the time step. For comparison the 864 harmonic modes of the same box were found at 0 K by finite displacements, up to 9.4 THz, and none is imaginary beyond 0.3i THz. The difference between the two is from expansion and anharmonic motion.

The spectrum of Cl in 1/THz, smoothed by a Gaussian of σ = 0.15 THz, up to 10.6 THz and without the empty rows:

| THz | Harmonic | 300 K | 375 K | 450 K | 550 K | 625 K |
| --- | --- | --- | --- | --- | --- | --- |
| 0.12 | 0.004 | 0.006 | 0.008 | 0.008 | 0.009 | 0.013 |
| 0.38 | 0.015 | 0.021 | 0.027 | 0.026 | 0.028 | 0.031 |
| 0.62 | 0.040 | 0.039 | 0.045 | 0.046 | 0.049 | 0.053 |
| 0.88 | 0.045 | 0.047 | 0.053 | 0.054 | 0.064 | 0.069 |
| 1.12 | 0.032 | 0.056 | 0.063 | 0.064 | 0.082 | 0.082 |
| 1.38 | 0.046 | 0.083 | 0.085 | 0.086 | 0.100 | 0.098 |
| 1.62 | 0.082 | 0.113 | 0.109 | 0.109 | 0.110 | 0.113 |
| 1.88 | 0.108 | 0.131 | 0.122 | 0.118 | 0.113 | 0.122 |
| 2.12 | 0.141 | 0.139 | 0.129 | 0.122 | 0.119 | 0.126 |
| 2.38 | 0.161 | 0.153 | 0.140 | 0.138 | 0.136 | 0.128 |
| 2.62 | 0.165 | 0.153 | 0.140 | 0.146 | 0.147 | 0.135 |
| 2.88 | 0.136 | 0.135 | 0.127 | 0.138 | 0.141 | 0.143 |
| 3.12 | 0.079 | 0.149 | 0.131 | 0.153 | 0.148 | 0.153 |
| 3.38 | 0.163 | 0.186 | 0.159 | 0.186 | 0.176 | 0.175 |
| 3.62 | 0.227 | 0.228 | 0.209 | 0.220 | 0.231 | 0.219 |
| 3.88 | 0.294 | 0.285 | 0.279 | 0.273 | 0.303 | 0.270 |
| 4.12 | 0.301 | 0.344 | 0.336 | 0.318 | 0.335 | 0.282 |
| 4.38 | 0.489 | 0.351 | 0.339 | 0.313 | 0.296 | 0.246 |
| 4.62 | 0.424 | 0.245 | 0.253 | 0.247 | 0.218 | 0.206 |
| 4.88 | 0.054 | 0.150 | 0.157 | 0.169 | 0.154 | 0.167 |
| 5.12 | 0.057 | 0.132 | 0.110 | 0.130 | 0.114 | 0.119 |
| 5.38 | 0.127 | 0.090 | 0.072 | 0.097 | 0.079 | 0.081 |
| 5.62 | 0.042 | 0.042 | 0.041 | 0.058 | 0.052 | 0.061 |
| 5.88 | 0.003 | 0.023 | 0.028 | 0.036 | 0.038 | 0.047 |
| 6.12 | 0.004 | 0.017 | 0.022 | 0.030 | 0.035 | 0.041 |
| 6.38 | 0.002 | 0.016 | 0.022 | 0.034 | 0.043 | 0.050 |
| 6.62 | 0.000 | 0.025 | 0.038 | 0.056 | 0.059 | 0.066 |
| 6.88 | 0.010 | 0.052 | 0.086 | 0.090 | 0.073 | 0.083 |
| 7.12 | 0.060 | 0.088 | 0.131 | 0.101 | 0.075 | 0.089 |
| 7.38 | 0.168 | 0.092 | 0.110 | 0.077 | 0.063 | 0.073 |
| 7.62 | 0.123 | 0.065 | 0.065 | 0.052 | 0.046 | 0.054 |
| 7.88 | 0.091 | 0.040 | 0.045 | 0.041 | 0.039 | 0.050 |
| 8.12 | 0.033 | 0.030 | 0.039 | 0.035 | 0.043 | 0.054 |
| 8.38 | 0.004 | 0.048 | 0.050 | 0.035 | 0.045 | 0.054 |
| 8.62 | 0.041 | 0.064 | 0.057 | 0.043 | 0.046 | 0.048 |
| 8.88 | 0.089 | 0.053 | 0.051 | 0.044 | 0.048 | 0.041 |
| 9.12 | 0.040 | 0.041 | 0.042 | 0.034 | 0.040 | 0.038 |
| 9.38 | 0.080 | 0.026 | 0.026 | 0.020 | 0.026 | 0.029 |
| 9.62 | 0.017 | 0.011 | 0.011 | 0.011 | 0.016 | 0.017 |
| 9.88 | 0.000 | 0.005 | 0.006 | 0.006 | 0.011 | 0.011 |
| 10.12 | 0.000 | 0.003 | 0.004 | 0.004 | 0.007 | 0.008 |
| 10.38 | 0.000 | 0.002 | 0.003 | 0.003 | 0.004 | 0.006 |
| 10.62 | 0.000 | 0.001 | 0.002 | 0.003 | 0.003 | 0.004 |

The spectrum of Sc in 1/THz, smoothed by a Gaussian of σ = 0.15 THz, up to 10.6 THz and without the empty rows:

| THz | Harmonic | 300 K | 375 K | 450 K | 550 K | 625 K |
| --- | --- | --- | --- | --- | --- | --- |
| 0.12 | 0.005 | 0.008 | 0.009 | 0.009 | 0.008 | 0.011 |
| 0.38 | 0.016 | 0.021 | 0.026 | 0.024 | 0.024 | 0.027 |
| 0.62 | 0.036 | 0.034 | 0.042 | 0.041 | 0.040 | 0.044 |
| 0.88 | 0.042 | 0.041 | 0.049 | 0.049 | 0.048 | 0.051 |
| 1.12 | 0.037 | 0.046 | 0.056 | 0.051 | 0.052 | 0.052 |
| 1.38 | 0.044 | 0.056 | 0.062 | 0.057 | 0.055 | 0.054 |
| 1.62 | 0.062 | 0.064 | 0.061 | 0.066 | 0.056 | 0.056 |
| 1.88 | 0.070 | 0.062 | 0.058 | 0.065 | 0.054 | 0.054 |
| 2.12 | 0.062 | 0.057 | 0.057 | 0.056 | 0.052 | 0.050 |
| 2.38 | 0.057 | 0.055 | 0.057 | 0.054 | 0.053 | 0.050 |
| 2.62 | 0.051 | 0.052 | 0.057 | 0.058 | 0.054 | 0.050 |
| 2.88 | 0.053 | 0.051 | 0.062 | 0.061 | 0.056 | 0.052 |
| 3.12 | 0.054 | 0.062 | 0.073 | 0.067 | 0.060 | 0.057 |
| 3.38 | 0.065 | 0.066 | 0.067 | 0.067 | 0.063 | 0.058 |
| 3.62 | 0.047 | 0.054 | 0.053 | 0.059 | 0.059 | 0.056 |
| 3.88 | 0.038 | 0.043 | 0.051 | 0.053 | 0.051 | 0.057 |
| 4.12 | 0.033 | 0.040 | 0.050 | 0.049 | 0.049 | 0.056 |
| 4.38 | 0.052 | 0.037 | 0.044 | 0.047 | 0.050 | 0.052 |
| 4.62 | 0.036 | 0.035 | 0.040 | 0.046 | 0.051 | 0.054 |
| 4.88 | 0.007 | 0.049 | 0.042 | 0.050 | 0.053 | 0.055 |
| 5.12 | 0.039 | 0.062 | 0.045 | 0.057 | 0.051 | 0.048 |
| 5.38 | 0.076 | 0.045 | 0.034 | 0.049 | 0.044 | 0.040 |
| 5.62 | 0.024 | 0.024 | 0.025 | 0.036 | 0.041 | 0.041 |
| 5.88 | 0.004 | 0.021 | 0.032 | 0.037 | 0.048 | 0.053 |
| 6.12 | 0.009 | 0.026 | 0.047 | 0.055 | 0.074 | 0.084 |
| 6.38 | 0.005 | 0.051 | 0.086 | 0.119 | 0.130 | 0.147 |
| 6.62 | 0.007 | 0.148 | 0.198 | 0.244 | 0.253 | 0.226 |
| 6.88 | 0.186 | 0.337 | 0.345 | 0.357 | 0.358 | 0.314 |
| 7.12 | 0.569 | 0.473 | 0.403 | 0.384 | 0.358 | 0.363 |
| 7.38 | 0.472 | 0.457 | 0.388 | 0.349 | 0.307 | 0.330 |
| 7.62 | 0.473 | 0.332 | 0.291 | 0.271 | 0.233 | 0.230 |
| 7.88 | 0.330 | 0.182 | 0.159 | 0.172 | 0.161 | 0.152 |
| 8.12 | 0.141 | 0.097 | 0.102 | 0.107 | 0.126 | 0.136 |
| 8.38 | 0.023 | 0.120 | 0.120 | 0.094 | 0.118 | 0.130 |
| 8.62 | 0.100 | 0.162 | 0.147 | 0.118 | 0.126 | 0.118 |
| 8.88 | 0.224 | 0.153 | 0.149 | 0.133 | 0.140 | 0.111 |
| 9.12 | 0.124 | 0.135 | 0.140 | 0.111 | 0.118 | 0.108 |
| 9.38 | 0.268 | 0.086 | 0.088 | 0.068 | 0.076 | 0.081 |
| 9.62 | 0.057 | 0.034 | 0.036 | 0.036 | 0.048 | 0.049 |
| 9.88 | 0.001 | 0.015 | 0.022 | 0.023 | 0.032 | 0.034 |
| 10.12 | 0.000 | 0.011 | 0.017 | 0.019 | 0.024 | 0.029 |
| 10.38 | 0.000 | 0.011 | 0.016 | 0.018 | 0.020 | 0.025 |
| 10.62 | 0.000 | 0.012 | 0.015 | 0.017 | 0.018 | 0.022 |

The spectrum of Fe in 1/THz, smoothed by a Gaussian of σ = 0.15 THz, up to 10.6 THz and without the empty rows:

| THz | Harmonic | 300 K | 375 K | 450 K | 550 K | 625 K |
| --- | --- | --- | --- | --- | --- | --- |
| 0.12 | 0.006 | 0.010 | 0.012 | 0.013 | 0.016 | 0.021 |
| 0.38 | 0.022 | 0.028 | 0.037 | 0.040 | 0.044 | 0.046 |
| 0.62 | 0.050 | 0.048 | 0.058 | 0.064 | 0.069 | 0.067 |
| 0.88 | 0.060 | 0.056 | 0.067 | 0.068 | 0.079 | 0.078 |
| 1.12 | 0.054 | 0.063 | 0.074 | 0.072 | 0.083 | 0.085 |
| 1.38 | 0.065 | 0.071 | 0.080 | 0.079 | 0.087 | 0.088 |
| 1.62 | 0.092 | 0.070 | 0.081 | 0.081 | 0.086 | 0.086 |
| 1.88 | 0.090 | 0.069 | 0.075 | 0.075 | 0.076 | 0.078 |
| 2.12 | 0.064 | 0.067 | 0.065 | 0.066 | 0.068 | 0.071 |
| 2.38 | 0.049 | 0.056 | 0.058 | 0.059 | 0.063 | 0.066 |
| 2.62 | 0.041 | 0.046 | 0.054 | 0.054 | 0.061 | 0.065 |
| 2.88 | 0.033 | 0.048 | 0.056 | 0.059 | 0.067 | 0.076 |
| 3.12 | 0.042 | 0.066 | 0.074 | 0.086 | 0.093 | 0.105 |
| 3.38 | 0.088 | 0.104 | 0.106 | 0.122 | 0.131 | 0.132 |
| 3.62 | 0.149 | 0.131 | 0.124 | 0.132 | 0.142 | 0.124 |
| 3.88 | 0.128 | 0.114 | 0.108 | 0.113 | 0.119 | 0.100 |
| 4.12 | 0.073 | 0.078 | 0.083 | 0.088 | 0.101 | 0.091 |
| 4.38 | 0.022 | 0.064 | 0.078 | 0.085 | 0.102 | 0.096 |
| 4.62 | 0.008 | 0.090 | 0.107 | 0.116 | 0.117 | 0.118 |
| 4.88 | 0.022 | 0.183 | 0.177 | 0.181 | 0.158 | 0.157 |
| 5.12 | 0.281 | 0.311 | 0.279 | 0.269 | 0.213 | 0.200 |
| 5.38 | 0.581 | 0.391 | 0.365 | 0.337 | 0.273 | 0.240 |
| 5.62 | 0.308 | 0.459 | 0.399 | 0.368 | 0.320 | 0.265 |
| 5.88 | 0.376 | 0.439 | 0.361 | 0.339 | 0.305 | 0.251 |
| 6.12 | 0.701 | 0.285 | 0.262 | 0.250 | 0.234 | 0.219 |
| 6.38 | 0.290 | 0.143 | 0.157 | 0.156 | 0.158 | 0.182 |
| 6.62 | 0.023 | 0.070 | 0.090 | 0.098 | 0.109 | 0.148 |
| 6.88 | 0.002 | 0.043 | 0.063 | 0.072 | 0.091 | 0.122 |
| 7.12 | 0.006 | 0.045 | 0.059 | 0.060 | 0.082 | 0.095 |
| 7.38 | 0.014 | 0.058 | 0.060 | 0.061 | 0.074 | 0.077 |
| 7.62 | 0.084 | 0.063 | 0.059 | 0.061 | 0.066 | 0.068 |
| 7.88 | 0.117 | 0.051 | 0.054 | 0.054 | 0.054 | 0.059 |
| 8.12 | 0.047 | 0.035 | 0.043 | 0.043 | 0.043 | 0.050 |
| 8.38 | 0.003 | 0.027 | 0.034 | 0.034 | 0.036 | 0.043 |
| 8.62 | 0.000 | 0.024 | 0.029 | 0.028 | 0.031 | 0.038 |
| 8.88 | 0.001 | 0.021 | 0.022 | 0.022 | 0.024 | 0.033 |
| 9.12 | 0.000 | 0.016 | 0.017 | 0.017 | 0.019 | 0.027 |
| 9.38 | 0.001 | 0.011 | 0.013 | 0.013 | 0.015 | 0.021 |
| 9.62 | 0.000 | 0.007 | 0.010 | 0.009 | 0.013 | 0.015 |
| 9.88 | 0.000 | 0.005 | 0.007 | 0.007 | 0.011 | 0.012 |
| 10.12 | 0.000 | 0.004 | 0.005 | 0.006 | 0.008 | 0.010 |
| 10.38 | 0.000 | 0.003 | 0.005 | 0.005 | 0.006 | 0.008 |
| 10.62 | 0.000 | 0.003 | 0.004 | 0.004 | 0.006 | 0.007 |

The spectrum of Br in 1/THz, smoothed by a Gaussian of σ = 0.15 THz, up to 10.6 THz and without the empty rows:

| THz | Harmonic | 300 K | 375 K | 450 K | 550 K | 625 K |
| --- | --- | --- | --- | --- | --- | --- |
| 0.12 | 0.011 | 0.019 | 0.020 | 0.022 | 0.024 | 0.034 |
| 0.38 | 0.044 | 0.056 | 0.065 | 0.066 | 0.072 | 0.087 |
| 0.62 | 0.101 | 0.103 | 0.116 | 0.117 | 0.133 | 0.148 |
| 0.88 | 0.124 | 0.134 | 0.154 | 0.156 | 0.183 | 0.201 |
| 1.12 | 0.125 | 0.175 | 0.199 | 0.205 | 0.231 | 0.244 |
| 1.38 | 0.190 | 0.241 | 0.255 | 0.261 | 0.270 | 0.268 |
| 1.62 | 0.279 | 0.284 | 0.290 | 0.291 | 0.285 | 0.275 |
| 1.88 | 0.321 | 0.292 | 0.288 | 0.292 | 0.282 | 0.280 |
| 2.12 | 0.302 | 0.297 | 0.290 | 0.290 | 0.280 | 0.282 |
| 2.38 | 0.344 | 0.297 | 0.299 | 0.287 | 0.281 | 0.273 |
| 2.62 | 0.331 | 0.280 | 0.293 | 0.280 | 0.279 | 0.269 |
| 2.88 | 0.255 | 0.282 | 0.289 | 0.284 | 0.278 | 0.276 |
| 3.12 | 0.281 | 0.308 | 0.292 | 0.295 | 0.277 | 0.276 |
| 3.38 | 0.343 | 0.311 | 0.277 | 0.279 | 0.267 | 0.254 |
| 3.62 | 0.286 | 0.261 | 0.230 | 0.231 | 0.224 | 0.201 |
| 3.88 | 0.182 | 0.180 | 0.164 | 0.166 | 0.155 | 0.139 |
| 4.12 | 0.124 | 0.107 | 0.102 | 0.101 | 0.097 | 0.092 |
| 4.38 | 0.058 | 0.059 | 0.062 | 0.060 | 0.063 | 0.062 |
| 4.62 | 0.019 | 0.041 | 0.046 | 0.047 | 0.049 | 0.051 |
| 4.88 | 0.020 | 0.046 | 0.049 | 0.048 | 0.048 | 0.049 |
| 5.12 | 0.074 | 0.053 | 0.051 | 0.046 | 0.044 | 0.043 |
| 5.38 | 0.073 | 0.040 | 0.038 | 0.036 | 0.032 | 0.033 |
| 5.62 | 0.021 | 0.025 | 0.023 | 0.025 | 0.023 | 0.026 |
| 5.88 | 0.011 | 0.018 | 0.017 | 0.018 | 0.018 | 0.019 |
| 6.12 | 0.020 | 0.012 | 0.012 | 0.013 | 0.014 | 0.015 |
| 6.38 | 0.009 | 0.007 | 0.009 | 0.010 | 0.011 | 0.013 |
| 6.62 | 0.001 | 0.006 | 0.008 | 0.009 | 0.011 | 0.012 |
| 6.88 | 0.003 | 0.008 | 0.009 | 0.010 | 0.011 | 0.012 |
| 7.12 | 0.011 | 0.010 | 0.010 | 0.010 | 0.011 | 0.012 |
| 7.38 | 0.010 | 0.010 | 0.009 | 0.009 | 0.009 | 0.010 |
| 7.62 | 0.010 | 0.008 | 0.007 | 0.007 | 0.007 | 0.007 |
| 7.88 | 0.007 | 0.005 | 0.004 | 0.004 | 0.004 | 0.004 |
| 8.12 | 0.003 | 0.002 | 0.002 | 0.003 | 0.003 | 0.003 |
| 8.38 | 0.000 | 0.001 | 0.002 | 0.002 | 0.002 | 0.003 |
| 8.62 | 0.000 | 0.001 | 0.001 | 0.001 | 0.002 | 0.002 |
| 8.88 | 0.000 | 0.001 | 0.001 | 0.001 | 0.001 | 0.002 |
| 9.12 | 0.000 | 0.001 | 0.001 | 0.001 | 0.001 | 0.001 |
| 9.38 | 0.000 | 0.001 | 0.001 | 0.001 | 0.001 | 0.001 |
| 9.62 | 0.000 | 0.000 | 0.001 | 0.001 | 0.001 | 0.001 |
| 9.88 | 0.000 | 0.000 | 0.000 | 0.001 | 0.001 | 0.001 |
| 10.12 | 0.000 | 0.000 | 0.000 | 0.001 | 0.001 | 0.001 |
| 10.38 | 0.000 | 0.000 | 0.000 | 0.001 | 0.001 | 0.001 |
| 10.62 | 0.000 | 0.000 | 0.000 | 0.001 | 0.001 | 0.001 |

The spectrum of Tl in 1/THz, smoothed by a Gaussian of σ = 0.15 THz, up to 10.6 THz and without the empty rows:

| THz | Harmonic | 300 K | 375 K | 450 K | 550 K | 625 K |
| --- | --- | --- | --- | --- | --- | --- |
| 0.12 | 0.035 | 0.074 | 0.083 | 0.087 | 0.103 | 0.143 |
| 0.38 | 0.184 | 0.277 | 0.309 | 0.320 | 0.357 | 0.400 |
| 0.62 | 0.535 | 0.628 | 0.656 | 0.670 | 0.702 | 0.729 |
| 0.88 | 0.932 | 0.856 | 0.858 | 0.852 | 0.851 | 0.838 |
| 1.12 | 0.857 | 0.764 | 0.740 | 0.732 | 0.702 | 0.655 |
| 1.38 | 0.546 | 0.524 | 0.491 | 0.490 | 0.458 | 0.414 |
| 1.62 | 0.368 | 0.329 | 0.309 | 0.300 | 0.279 | 0.256 |
| 1.88 | 0.225 | 0.193 | 0.187 | 0.180 | 0.169 | 0.163 |
| 2.12 | 0.118 | 0.110 | 0.111 | 0.106 | 0.104 | 0.103 |
| 2.38 | 0.068 | 0.068 | 0.070 | 0.067 | 0.068 | 0.068 |
| 2.62 | 0.043 | 0.043 | 0.046 | 0.045 | 0.046 | 0.047 |
| 2.88 | 0.023 | 0.028 | 0.031 | 0.032 | 0.033 | 0.033 |
| 3.12 | 0.014 | 0.020 | 0.022 | 0.023 | 0.023 | 0.024 |
| 3.38 | 0.011 | 0.015 | 0.016 | 0.017 | 0.018 | 0.018 |
| 3.62 | 0.009 | 0.012 | 0.012 | 0.012 | 0.014 | 0.014 |
| 3.88 | 0.005 | 0.008 | 0.009 | 0.009 | 0.010 | 0.011 |
| 4.12 | 0.003 | 0.006 | 0.006 | 0.007 | 0.008 | 0.008 |
| 4.38 | 0.002 | 0.004 | 0.005 | 0.005 | 0.006 | 0.006 |
| 4.62 | 0.001 | 0.003 | 0.004 | 0.004 | 0.004 | 0.005 |
| 4.88 | 0.000 | 0.002 | 0.003 | 0.003 | 0.004 | 0.004 |
| 5.12 | 0.001 | 0.002 | 0.003 | 0.003 | 0.003 | 0.003 |
| 5.38 | 0.002 | 0.002 | 0.002 | 0.002 | 0.003 | 0.003 |
| 5.62 | 0.001 | 0.002 | 0.002 | 0.002 | 0.002 | 0.002 |
| 5.88 | 0.001 | 0.001 | 0.001 | 0.002 | 0.002 | 0.002 |
| 6.12 | 0.001 | 0.001 | 0.001 | 0.001 | 0.001 | 0.001 |
| 6.38 | 0.001 | 0.001 | 0.001 | 0.001 | 0.001 | 0.001 |
| 6.62 | 0.000 | 0.000 | 0.001 | 0.001 | 0.001 | 0.001 |
| 6.88 | 0.000 | 0.001 | 0.001 | 0.001 | 0.001 | 0.001 |
| 7.12 | 0.001 | 0.001 | 0.001 | 0.001 | 0.001 | 0.001 |
| 7.38 | 0.000 | 0.001 | 0.001 | 0.001 | 0.001 | 0.001 |
| 7.62 | 0.001 | 0.000 | 0.000 | 0.000 | 0.000 | 0.000 |

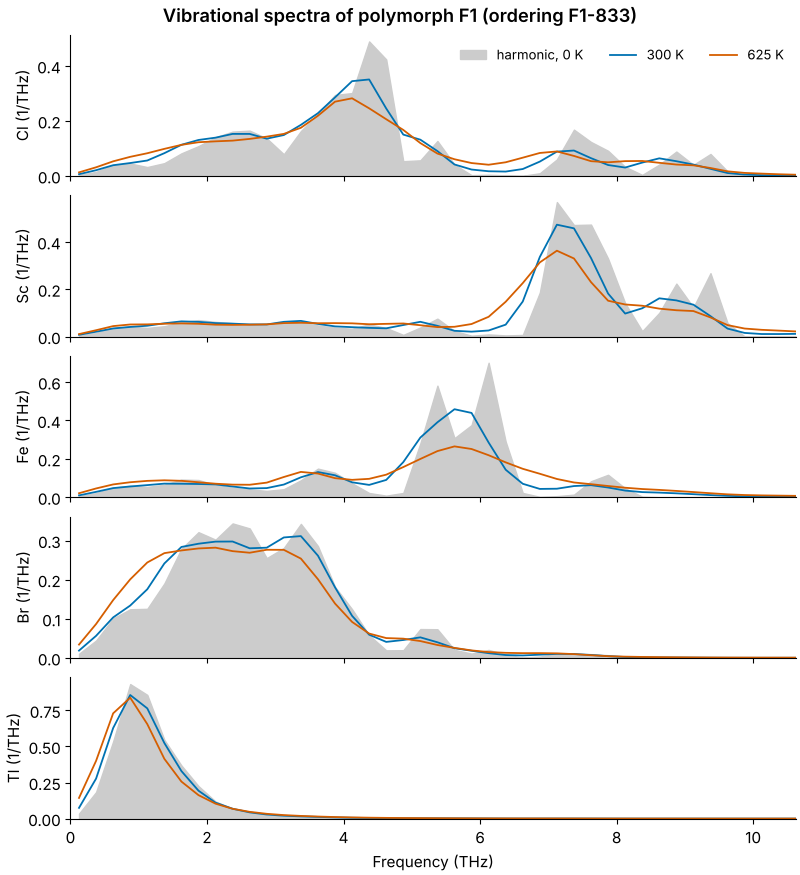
Each element's vibrational spectrum in polymorph F1 (ordering F1-833), from its velocities at 300 and 625 K, over the harmonic spectrum of the same box at 0 K (grey). Each curve has an area of 1.

Each element's mean frequency is the first moment of its spectrum before smoothing, from 0.2 THz to a quarter above the highest harmonic mode. Broad tails count in it, so it can rise while the peaks fall. The table has it in THz, with the error from the scatter between parts of the run, and its change from the harmonic one.

| Element | Harmonic | 300 K | 375 K | 450 K | 550 K | 625 K |
| --- | --- | --- | --- | --- | --- | --- |
| Cl | 4.44 | 4.24 ± 0.05 (−4.4%) | 4.35 ± 0.03 (−2.0%) | 4.26 ± 0.06 (−4.1%) | 4.23 ± 0.08 (−4.6%) | 4.31 ± 0.03 (−2.9%) |
| Sc | 6.63 | 6.46 ± 0.06 (−2.6%) | 6.35 ± 0.06 (−4.2%) | 6.28 ± 0.04 (−5.4%) | 6.36 ± 0.06 (−4.1%) | 6.36 ± 0.04 (−4.1%) |
| Fe | 5.00 | 4.97 ± 0.03 (−0.6%) | 4.92 ± 0.01 (−1.6%) | 4.88 ± 0.04 (−2.3%) | 4.85 ± 0.04 (−3.0%) | 4.92 ± 0.02 (−1.5%) |
| Br | 2.73 | 2.68 ± 0.01 (−1.7%) | 2.63 ± 0.01 (−3.7%) | 2.62 ± 0.01 (−3.9%) | 2.59 ± 0.01 (−5.2%) | 2.56 ± 0.02 (−6.3%) |
| Tl | 1.19 | 1.17 ± 0.01 (−1.6%) | 1.16 ± 0.01 (−2.5%) | 1.16 ± 0.01 (−2.8%) | 1.14 ± 0.01 (−4.0%) | 1.12 ± 0.01 (−5.7%) |

### Ordering F1-1

#### The box

Relaxed again in the learned potential, the cell has 48 atoms, with a = 7.044, b = 13.326 and c = 15.780 Å, α = 90.0°, β = 90.0° and γ = 90.5°. Its volume is 30.859 Å³ per atom, 1.3% less than in r²SCAN+rVV10. This is the smallest cell with its shortest edges, and all directions below refer to it.

| Atom | Element | x | y | z |
| --- | --- | --- | --- | --- |
| 1 | Cl | 0.5232 | 0.6923 | 0.4428 |
| 2 | Cl | 0.9965 | 0.3439 | 0.9265 |
| 3 | Cl | 0.0035 | 0.6561 | 0.4265 |
| 4 | Cl | 0.4768 | 0.3077 | 0.9428 |
| 5 | Sc | 0.8012 | 0.7487 | 0.5250 |
| 6 | Sc | 0.1988 | 0.2513 | 0.0250 |
| 7 | Fe | 0.1880 | 0.2440 | 0.4847 |
| 8 | Fe | 0.8120 | 0.7560 | 0.9847 |
| 9 | Br | 0.1615 | 0.0899 | 0.9270 |
| 10 | Br | 0.7604 | 0.5991 | 0.8898 |
| 11 | Br | 0.7362 | 0.5899 | 0.6237 |
| 12 | Br | 0.1576 | 0.0892 | 0.5824 |
| 13 | Br | 0.8385 | 0.9101 | 0.4270 |
| 14 | Br | 0.2396 | 0.4009 | 0.3898 |
| 15 | Br | 0.2638 | 0.4101 | 0.1237 |
| 16 | Br | 0.8424 | 0.9108 | 0.0824 |
| 17 | Br | 0.1086 | 0.7824 | 0.6183 |
| 18 | Br | 0.4716 | 0.3069 | 0.5688 |
| 19 | Br | 0.3778 | 0.1337 | 0.3861 |
| 20 | Br | 0.8914 | 0.2176 | 0.1183 |
| 21 | Br | 0.0152 | 0.6616 | 0.0906 |
| 22 | Br | 0.1079 | 0.7904 | 0.8981 |
| 23 | Br | 0.9848 | 0.3384 | 0.5906 |
| 24 | Br | 0.6128 | 0.8670 | 0.6309 |
| 25 | Br | 0.8921 | 0.2096 | 0.3981 |
| 26 | Br | 0.5284 | 0.6931 | 0.0688 |
| 27 | Br | 0.3872 | 0.1330 | 0.1309 |
| 28 | Br | 0.6222 | 0.8663 | 0.8861 |
| 29 | Br | 0.7052 | 0.5287 | 0.2567 |
| 30 | Br | 0.2989 | 0.8455 | 0.2580 |
| 31 | Br | 0.2948 | 0.4713 | 0.7567 |
| 32 | Br | 0.7011 | 0.1545 | 0.7580 |
| 33 | Tl | 0.6907 | 0.1026 | 0.9569 |
| 34 | Tl | 0.2506 | 0.5457 | 0.9447 |
| 35 | Tl | 0.2605 | 0.5405 | 0.5655 |
| 36 | Tl | 0.6895 | 0.1000 | 0.5580 |
| 37 | Tl | 0.3093 | 0.8974 | 0.4569 |
| 38 | Tl | 0.7494 | 0.4543 | 0.4447 |
| 39 | Tl | 0.7395 | 0.4595 | 0.0655 |
| 40 | Tl | 0.3105 | 0.9000 | 0.0580 |
| 41 | Tl | 0.7334 | 0.3966 | 0.7643 |
| 42 | Tl | 0.9559 | 0.9515 | 0.7550 |
| 43 | Tl | 0.2666 | 0.6034 | 0.2643 |
| 44 | Tl | 0.0441 | 0.0485 | 0.2550 |
| 45 | Tl | 0.4469 | 0.7015 | 0.7593 |
| 46 | Tl | 0.2437 | 0.2342 | 0.7535 |
| 47 | Tl | 0.5531 | 0.2985 | 0.2593 |
| 48 | Tl | 0.7563 | 0.7658 | 0.2535 |

It was repeated 3×2×1 times, which gives 288 atoms and a box 15.8 Å wide at its narrowest. The time step was 3 fs, set by the lightest atom.

#### Heating until it flows

Three independent runs began at 100 K and were heated at 20 K/ps at zero pressure, with the cell free to change size and shape. The first run's table has every element. Each row is a mean over 2 ps. An element's order is the projection of its 20 strongest Bragg amplitudes on those of the crystal at rest, Re Σ F(hkl) F₀(hkl)* / Σ |F₀(hkl)|². Vibration lowers it gently, and melting takes it to 0. Its move is the mean squared shift, in Å², of its atoms' mean positions since two rows before. The order counts as lost from where its mean over the atoms stays under 0.25, which sliding layers or turning groups can bring about too. The box flows from where every element's move stays over 1.5 Å².

| T (K) | Enthalpy (meV/atom) | V (Å³/atom) | Cl order | Sc order | Fe order | Br order | Tl order | Mean order | Cl move | Sc move | Fe move | Br move | Tl move |
| --- | --- | --- | --- | --- | --- | --- | --- | --- | --- | --- | --- | --- | --- |
| 120 | 0.0 | 31.367 | 0.99 | 0.99 | 0.99 | 0.96 | 0.95 | 0.96 | 0.00 | 0.00 | 0.00 | 0.00 | 0.00 |
| 160 | 9.0 | 31.489 | 0.98 | 0.99 | 0.99 | 0.96 | 0.94 | 0.96 | 0.00 | 0.00 | 0.00 | 0.00 | 0.01 |
| 199 | 20.2 | 31.513 | 0.98 | 0.99 | 0.99 | 0.94 | 0.92 | 0.94 | 0.00 | 0.00 | 0.00 | 0.00 | 0.01 |
| 239 | 30.3 | 31.650 | 0.97 | 0.99 | 0.99 | 0.93 | 0.90 | 0.93 | 0.00 | 0.00 | 0.01 | 0.01 | 0.01 |
| 279 | 42.1 | 31.683 | 0.97 | 0.99 | 0.99 | 0.92 | 0.89 | 0.92 | 0.00 | 0.00 | 0.00 | 0.01 | 0.01 |
| 319 | 52.3 | 31.947 | 0.97 | 0.99 | 0.99 | 0.91 | 0.89 | 0.91 | 0.01 | 0.01 | 0.01 | 0.01 | 0.02 |
| 358 | 62.7 | 32.135 | 0.97 | 0.99 | 0.99 | 0.90 | 0.86 | 0.90 | 0.01 | 0.01 | 0.01 | 0.02 | 0.02 |
| 398 | 79.7 | 32.568 | 0.95 | 0.98 | 0.98 | 0.89 | 0.84 | 0.89 | 0.01 | 0.01 | 0.01 | 0.01 | 0.02 |
| 438 | 86.8 | 32.823 | 0.95 | 0.98 | 0.98 | 0.87 | 0.82 | 0.87 | 0.01 | 0.01 | 0.01 | 0.02 | 0.03 |
| 478 | 97.3 | 32.772 | 0.94 | 0.97 | 0.97 | 0.87 | 0.81 | 0.86 | 0.01 | 0.01 | 0.02 | 0.02 | 0.04 |
| 518 | 108.4 | 32.858 | 0.94 | 0.98 | 0.98 | 0.85 | 0.80 | 0.85 | 0.02 | 0.02 | 0.03 | 0.03 | 0.04 |
| 557 | 116.6 | 33.048 | 0.92 | 0.98 | 0.97 | 0.82 | 0.78 | 0.83 | 0.02 | 0.02 | 0.03 | 0.04 | 0.05 |
| 597 | 131.0 | 33.223 | 0.91 | 0.97 | 0.94 | 0.78 | 0.73 | 0.79 | 0.04 | 0.04 | 0.08 | 0.07 | 0.11 |
| 637 | 146.4 | 33.912 | 0.90 | 0.97 | 0.97 | 0.77 | 0.73 | 0.78 | 0.03 | 0.02 | 0.04 | 0.06 | 0.10 |
| 677 | 157.2 | 34.014 | 0.90 | 0.96 | 0.96 | 0.78 | 0.71 | 0.78 | 0.05 | 0.03 | 0.10 | 0.07 | 0.12 |
| 716 | 165.0 | 33.809 | 0.89 | 0.97 | 0.95 | 0.76 | 0.70 | 0.77 | 0.05 | 0.04 | 0.06 | 0.08 | 0.11 |
| 756 | 182.8 | 34.137 | 0.88 | 0.95 | 0.93 | 0.71 | 0.65 | 0.72 | 0.05 | 0.04 | 0.11 | 0.09 | 0.15 |
| 796 | 189.2 | 34.406 | 0.88 | 0.95 | 0.92 | 0.68 | 0.65 | 0.71 | 0.11 | 0.10 | 0.11 | 0.19 | 0.22 |
| 836 | 213.9 | 34.807 | 0.83 | 0.93 | 0.91 | 0.57 | 0.55 | 0.61 | 0.23 | 0.22 | 0.33 | 0.37 | 0.54 |
| 876 | 225.1 | 35.092 | 0.84 | 0.96 | 0.90 | 0.58 | 0.58 | 0.63 | 0.10 | 0.12 | 0.27 | 0.25 | 0.39 |
| 915 | 241.0 | 35.403 | 0.80 | 0.93 | 0.88 | 0.52 | 0.51 | 0.57 | 0.19 | 0.24 | 0.45 | 0.45 | 0.73 |
| 955 | 260.5 | 36.109 | 0.77 | 0.91 | 0.76 | 0.42 | 0.41 | 0.48 | 0.35 | 0.25 | 1.01 | 0.77 | 1.77 |
| 995 | 274.9 | 37.107 | 0.68 | 0.85 | 0.73 | 0.28 | 0.35 | 0.38 | 0.74 | 0.61 | 1.23 | 1.91 | 2.48 |
| 1035 | 300.4 | 38.413 | 0.54 | 0.74 | 0.65 | 0.22 | 0.23 | 0.29 | 1.76 | 1.10 | 2.32 | 2.89 | 3.50 |
| 1074 | 323.9 | 39.441 | 0.30 | 0.64 | 0.50 | 0.11 | 0.14 | 0.18 | 4.28 | 1.32 | 3.02 | 4.14 | 4.18 |
| 1114 | 348.0 | 39.825 | 0.18 | 0.40 | 0.32 | 0.03 | 0.03 | 0.07 | 6.41 | 4.58 | 4.35 | 7.40 | 8.83 |
| 1154 | 362.0 | 40.591 | 0.09 | 0.34 | 0.27 | 0.01 | 0.01 | 0.04 | 5.05 | 3.25 | 5.05 | 9.41 | 10.76 |
| 1194 | 381.1 | 41.155 | 0.06 | 0.21 | 0.18 | 0.00 | -0.01 | 0.02 | 8.16 | 5.34 | 6.97 | 13.92 | 12.34 |
| 1234 | 390.6 | 42.716 | 0.04 | 0.21 | 0.10 | 0.01 | 0.00 | 0.02 | 9.12 | 5.08 | 8.67 | 13.35 | 13.01 |
| 1273 | 395.7 | 43.453 | 0.00 | 0.16 | 0.06 | 0.04 | 0.00 | 0.03 | 12.38 | 4.28 | 9.47 | 10.90 | 15.12 |
| 1313 | 413.6 | 44.307 | 0.03 | 0.09 | 0.04 | 0.02 | 0.01 | 0.02 | 12.61 | 6.74 | 13.50 | 15.82 | 18.94 |
| 1353 | 438.9 | 45.129 | 0.01 | -0.02 | 0.00 | -0.01 | 0.01 | 0.00 | 14.66 | 10.68 | 13.57 | 19.96 | 19.57 |

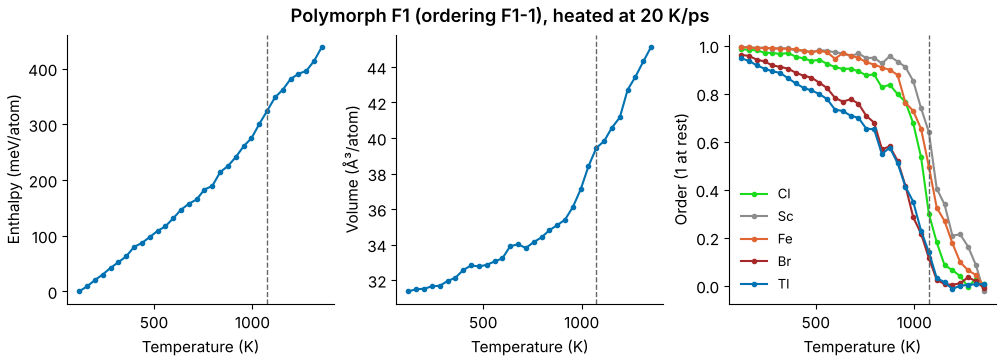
The enthalpy (from the first point), volume and each element's order as polymorph F1 (ordering F1-1) is heated at 20 K/ps in the learned potential. The dashed line, at 1074 K, is where the order's mean over the atoms falls under 0.25 for good.

Heated at 20 K/ps, the crystal lost its order at about 1074 K, and all its atoms flowed from about 1114 K. A perfect crystal with no surface superheats at this rate, so it would melt below where it flowed.

Another run, with the order's mean over the atoms, and the least move among the elements:

| T (K) | Enthalpy (meV/atom) | V (Å³/atom) | Mean order | Move |
| --- | --- | --- | --- | --- |
| 120 | 0.0 | 31.301 | 0.97 | 0.00 |
| 160 | 10.7 | 31.324 | 0.96 | 0.00 |
| 199 | 21.0 | 31.447 | 0.94 | 0.00 |
| 239 | 32.4 | 31.670 | 0.94 | 0.00 |
| 279 | 42.7 | 31.992 | 0.93 | 0.00 |
| 319 | 53.9 | 32.073 | 0.92 | 0.01 |
| 358 | 63.0 | 32.007 | 0.90 | 0.01 |
| 398 | 71.6 | 32.312 | 0.89 | 0.00 |
| 438 | 87.1 | 32.544 | 0.87 | 0.01 |
| 478 | 97.2 | 32.675 | 0.86 | 0.01 |
| 518 | 108.3 | 33.003 | 0.83 | 0.02 |
| 557 | 119.4 | 32.892 | 0.82 | 0.02 |
| 597 | 130.7 | 33.081 | 0.80 | 0.03 |
| 637 | 145.6 | 33.286 | 0.77 | 0.03 |
| 677 | 154.7 | 33.664 | 0.77 | 0.03 |
| 716 | 168.9 | 33.915 | 0.75 | 0.04 |
| 756 | 177.7 | 33.849 | 0.74 | 0.03 |
| 796 | 197.6 | 34.619 | 0.69 | 0.09 |
| 836 | 220.5 | 35.329 | 0.65 | 0.14 |
| 876 | 238.2 | 35.715 | 0.53 | 0.27 |
| 915 | 254.7 | 36.691 | 0.47 | 0.25 |
| 955 | 275.5 | 37.887 | 0.40 | 0.39 |
| 995 | 295.7 | 38.174 | 0.19 | 1.82 |
| 1035 | 321.6 | 39.195 | 0.11 | 2.39 |
| 1074 | 328.0 | 40.685 | 0.07 | 2.66 |
| 1114 | 357.5 | 42.069 | 0.03 | 4.41 |
| 1154 | 385.5 | 43.481 | 0.03 | 4.31 |
| 1194 | 386.8 | 43.623 | 0.02 | 4.25 |
| 1234 | 400.7 | 43.523 | 0.00 | 5.36 |
| 1273 | 407.4 | 44.948 | -0.01 | 5.70 |

Another run, with the order's mean over the atoms, and the least move among the elements:

| T (K) | Enthalpy (meV/atom) | V (Å³/atom) | Mean order | Move |
| --- | --- | --- | --- | --- |
| 120 | 0.0 | 31.171 | 0.97 | 0.00 |
| 160 | 9.4 | 31.372 | 0.96 | 0.00 |
| 199 | 19.0 | 31.433 | 0.95 | 0.00 |
| 239 | 31.3 | 31.531 | 0.93 | 0.00 |
| 279 | 40.8 | 31.648 | 0.93 | 0.00 |
| 319 | 49.2 | 31.708 | 0.92 | 0.00 |
| 358 | 61.5 | 31.953 | 0.90 | 0.00 |
| 398 | 75.1 | 32.257 | 0.88 | 0.01 |
| 438 | 88.5 | 32.484 | 0.86 | 0.01 |
| 478 | 101.5 | 32.503 | 0.85 | 0.01 |
| 518 | 107.2 | 32.968 | 0.83 | 0.01 |
| 557 | 119.1 | 33.076 | 0.83 | 0.02 |
| 597 | 140.6 | 33.542 | 0.81 | 0.03 |
| 637 | 146.9 | 33.670 | 0.80 | 0.03 |
| 677 | 161.4 | 33.619 | 0.77 | 0.04 |
| 716 | 168.5 | 34.099 | 0.76 | 0.03 |
| 756 | 183.6 | 34.213 | 0.70 | 0.09 |
| 796 | 193.9 | 34.667 | 0.66 | 0.08 |
| 836 | 218.0 | 35.299 | 0.60 | 0.14 |
| 876 | 232.9 | 35.824 | 0.58 | 0.15 |
| 915 | 249.4 | 36.444 | 0.48 | 0.27 |
| 955 | 270.4 | 36.903 | 0.34 | 0.44 |
| 995 | 289.2 | 38.147 | 0.18 | 0.91 |
| 1035 | 313.9 | 38.978 | 0.08 | 1.91 |
| 1074 | 332.1 | 40.241 | 0.05 | 3.94 |
| 1114 | 354.5 | 41.578 | 0.03 | 3.54 |
| 1154 | 370.3 | 41.879 | 0.03 | 3.17 |
| 1194 | 391.1 | 42.266 | 0.04 | 3.93 |
| 1234 | 401.2 | 43.280 | 0.02 | 7.01 |
| 1273 | 412.1 | 44.553 | 0.01 | 5.07 |
| 1313 | 437.6 | 45.139 | 0.00 | 5.46 |
| 1353 | 449.8 | 46.525 | 0.02 | 8.90 |

Read in the same way, the runs give:

| Run | Order lost (K) | Flows (K) |
| --- | --- | --- |
| 1 | 1074 | 1114 |
| 2 | 995 | 995 |
| 3 | 995 | 1035 |

Over 3 independent heating runs the order was lost at 1021 ± 27 K. That error is the runs' scatter, and leaves out the potential's own. It is the standard error of the mean, or half the step between rows if that is larger.

#### The crystal beside its own melt

A second copy of the box was melted, and cooled to 840 K. That melt and the crystal were each followed there for 8 ps at zero pressure. The enthalpy is from the crystal at rest. Errors are from five blocks, and are doubled, since blocks so short are correlated.

|  | Enthalpy (meV/atom) | V (Å³/atom) |
| --- | --- | --- |
| Crystal | 277.3 ± 9.9 | 37.547 ± 0.935 |
| Melt | 300.8 ± 1.8 | 39.848 ± 0.378 |

So the heat of melting at that temperature is 300.8 − 277.3 = 24 ± 10 meV per atom, and the volume changes by 39.848/37.547 − 1 = 6%. A melt that is thick at that temperature may not have had time to settle, which those errors leave out.

A surface takes away the barrier to melting, so such a melt was stacked on a slab of the crystal 55.6 Å thick, cut across the b axis where that leaves the least dipole. That gave 864 atoms, 88.8 Å long, with two interfaces of 361 Å². Copies settled for 4 ps at each temperature and then ran for 40 ps at zero pressure. Melting takes up heat and freezing gives it out, so the enthalpy shows which side grows. The table has it in meV per atom, from the mean of each run's first three values.

| Time (ps) | 420 K | 500 K | 580 K | 670 K | 750 K | 840 K | 920 K | 1000 K | 1090 K |
| --- | --- | --- | --- | --- | --- | --- | --- | --- | --- |
| 1 | 0.4 | 0.3 | 3.0 | -3.0 | -1.0 | -6.5 | -5.7 | -6.3 | -2.4 |
| 3 | 1.0 | 0.6 | 0.0 | 2.1 | -1.9 | 0.6 | 1.2 | 1.5 | -4.1 |
| 5 | -1.5 | -0.9 | -3.0 | 0.8 | 2.9 | 5.9 | 4.5 | 4.8 | 6.6 |
| 7 | -3.9 | -2.3 | -4.0 | 4.6 | 4.5 | 7.0 | 4.6 | 10.6 | 7.0 |
| 9 | -4.8 | -1.8 | -6.5 | 5.0 | 1.9 | 4.5 | 14.2 | 15.4 | 7.9 |
| 11 | -7.6 | -3.9 | -3.4 | 1.1 | 3.4 | 10.7 | 15.9 | 18.6 | 2.9 |
| 13 | -7.5 | -4.5 | -1.8 | 1.7 | 3.6 | 5.4 | 17.1 | 10.0 | 10.3 |
| 15 | -3.7 | -4.1 | -3.6 | 3.6 | 15.1 | 11.8 | 17.3 | 16.8 | 7.0 |
| 17 | -8.3 | -6.8 | -3.4 | 2.9 | 15.8 | 18.9 | 17.8 | 19.1 | 10.4 |
| 19 | -7.5 | -3.8 | -6.9 | 6.3 | 17.8 | 16.4 | 19.2 | 21.6 | 9.6 |
| 21 | -7.4 | -6.1 | -10.7 | 5.6 | 15.1 | 12.7 | 15.9 | 21.7 | 9.0 |
| 23 | -9.1 | -8.2 | -8.5 | 4.7 | 20.0 | 10.1 | 21.3 | 20.9 | 9.8 |
| 25 | -7.1 | -10.6 | -12.0 | 4.8 | 22.0 | 14.0 | 22.7 | 11.0 | 6.9 |
| 27 | -5.3 | -8.1 | -10.7 | 8.5 | 22.2 | 14.4 | 19.6 | 17.9 | 14.0 |
| 29 | -4.7 | -9.5 | -8.2 | 7.7 | 22.1 | 13.0 | 18.6 | 19.5 | 17.2 |
| 31 | -8.1 | -8.5 | -9.9 | 12.3 | 19.2 | 9.1 | 21.6 | 22.2 | 15.6 |
| 33 | -7.7 | -6.3 | -5.1 | 4.5 | 17.2 | 13.6 | 23.1 | 22.3 | 13.1 |
| 35 | -7.6 | -6.5 | -9.2 | 6.5 | 17.0 | 14.8 | 23.7 | 13.4 | 12.2 |
| 37 | -8.2 | -9.2 | -7.8 | 10.6 | 17.8 | 15.8 | 24.7 | 17.7 | 13.2 |
| 39 | -8.6 | -8.8 | -7.7 | 14.1 | 18.7 | 8.3 | 20.7 | 18.5 | 14.9 |

The mean of the last three values, over the heat of melting of 24 meV per atom, is the run's rise, which is about the share of the box that melted between those times. It misses what melted sooner, so it can be small in a hot run whose slab has gone. Its error is from the scatter between successive values, taken 1.6 times since they are correlated. The table also gives the share of each element's atoms in the slab that ended within 1.5 Å of where they began, and the share of the melt's atoms within 0.7 Å of the crystal's lattice, carried on beyond its faces, at the start and at the end. A run melts if its rise is over 6% and over twice its error. If instead no element kept 30% of its places, its slab counts as gone, by melting while it settled, provided that a colder run melted. Otherwise it has only left its places, as sliding would do too. It grows if half the melt ends on the lattice, or if the enthalpy fell by 6% and the share on the lattice rose by 10 points, since a cold melt also gives out heat by relaxing.

| T (K) | Rise (%) | Cl kept (%) | Sc kept (%) | Fe kept (%) | Br kept (%) | Tl kept (%) | Melt on the lattice (%) | Verdict |
| --- | --- | --- | --- | --- | --- | --- | --- | --- |
| 420 | -35 ± 8 | 100 | 100 | 100 | 94 | 95 | 0 to 1 | steady |
| 500 | -35 ± 7 | 100 | 100 | 92 | 98 | 95 | 2 to 1 | steady |
| 580 | -35 ± 10 | 100 | 100 | 92 | 95 | 95 | 2 to 2 | steady |
| 670 | 44 ± 12 | 77 | 83 | 62 | 51 | 54 | 3 to 3 | melts |
| 750 | 76 ± 13 | 6 | 17 | 4 | 4 | 3 | 2 to 0 | melts |
| 840 | 55 ± 17 | 2 | 0 | 12 | 3 | 1 | 2 to 2 | melts |
| 920 | 98 ± 13 | 6 | 4 | 0 | 1 | 0 | 2 to 1 | melts |
| 1000 | 70 ± 20 | 0 | 8 | 0 | 0 | 0 | 1 to 1 | melts |
| 1090 | 57 ± 15 | 0 | 0 | 4 | 0 | 0 | 1 to 2 | melts |

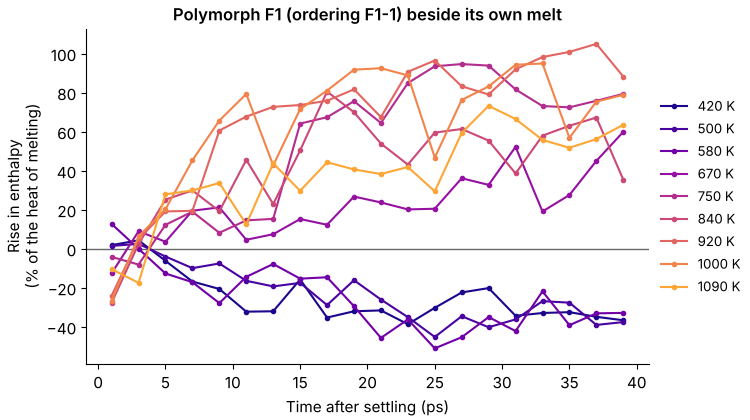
The enthalpy of a box of polymorph F1 (ordering F1-1) and its melt against time, at 9 temperatures, from each run's start and as a share of the heat of melting. A rising line is melting, and a falling one is growth or a relaxing melt. A level line is a slab that neither melts nor grows, or one that has already gone.

Beside its own melt it melted from 670 K, and at 580 K did not clearly melt in 40 ps. It was never seen to grow, so the melting point may be well below 670 K, and below runs in which the slab stood. A complex crystal grows far more slowly than it melts, and a slab this thin can melt a little below the bulk. This is melting to a liquid of the same composition, and a real sample may first split into other compounds, which takes longer than any of these runs.

#### Runs at fixed temperatures

Independent runs began from the crystal at rest. Each settled for 10 ps and was measured for 20 ps at zero pressure, and then ran for 20 ps in its mean cell with a weak thermostat, so that the vibrations are undisturbed. The temperatures were chosen from the runs above. The enthalpy is measured from the crystal at rest, and errors are from five blocks.

| T set (K) | T found (K) | Enthalpy (meV/atom) | V (Å³/atom) | a (Å) | b (Å) | c (Å) | α (°) | β (°) | γ (°) |
| --- | --- | --- | --- | --- | --- | --- | --- | --- | --- |
| 300 | 298 | 78.8 ± 0.6 | 31.924 ± 0.027 | 7.150 ± 0.007 | 13.477 ± 0.022 | 15.905 ± 0.024 | 90.05 ± 0.15 | 90.01 ± 0.07 | 90.75 ± 0.11 |
| 375 | 368 | 98.8 ± 1.1 | 32.309 ± 0.021 | 7.218 ± 0.013 | 13.501 ± 0.011 | 15.917 ± 0.024 | 90.18 ± 0.11 | 89.74 ± 0.13 | 90.69 ± 0.23 |
| 450 | 452 | 122.0 ± 1.4 | 32.630 ± 0.073 | 7.234 ± 0.015 | 13.552 ± 0.027 | 15.980 ± 0.029 | 89.86 ± 0.10 | 89.88 ± 0.15 | 90.80 ± 0.11 |
| 550 | 556 | 153.5 ± 2.4 | 33.241 ± 0.101 | 7.263 ± 0.017 | 13.580 ± 0.020 | 16.186 ± 0.025 | 89.96 ± 0.30 | 88.71 ± 0.17 | 90.63 ± 0.32 |
| 625 | 629 | 175.2 ± 1.5 | 33.621 ± 0.052 | 7.321 ± 0.016 | 13.672 ± 0.031 | 16.128 ± 0.053 | 90.81 ± 0.15 | 89.90 ± 0.31 | 89.98 ± 0.16 |

A run that is still changing shows a drift. These are successive tenths of each measured stretch, as the enthalpy in meV per atom and V in Å³ per atom.

| Tenth | 300 K | 375 K | 450 K | 550 K | 625 K |
| --- | --- | --- | --- | --- | --- |
| 1 | 77.5, 32.038 | 103.0, 32.329 | 119.3, 32.370 | 149.1, 33.056 | 176.6, 33.736 |
| 2 | 81.3, 31.979 | 98.4, 32.272 | 118.7, 32.365 | 148.2, 33.072 | 177.2, 33.522 |
| 3 | 81.8, 31.940 | 97.5, 32.143 | 121.8, 32.660 | 152.8, 32.981 | 176.8, 33.567 |
| 4 | 78.0, 31.985 | 94.0, 32.344 | 123.2, 32.751 | 145.9, 33.266 | 181.4, 33.576 |
| 5 | 76.8, 31.804 | 100.1, 32.317 | 125.7, 32.512 | 148.5, 32.978 | 172.0, 33.245 |
| 6 | 81.3, 31.927 | 100.4, 32.328 | 126.3, 32.995 | 155.3, 33.209 | 168.7, 33.721 |
| 7 | 81.5, 31.907 | 100.9, 32.325 | 126.0, 32.673 | 159.4, 33.292 | 173.2, 33.531 |
| 8 | 76.8, 31.836 | 100.4, 32.285 | 122.0, 32.481 | 152.1, 33.342 | 178.2, 33.716 |
| 9 | 78.3, 31.950 | 95.7, 32.362 | 118.4, 32.738 | 158.9, 33.684 | 172.8, 33.572 |
| 10 | 75.1, 31.878 | 97.4, 32.388 | 118.9, 32.760 | 164.7, 33.526 | 174.8, 34.027 |

Straight lines were put through the runs at 300, 375, 450, 550 and 625 K. They take the two coldest runs, and further ones for as long as the framework stands, no element diffuses and the relaxed frame stays within 3 meV per atom of the coldest's (below). A line's slope is Σ (T − T̄) y / Σ (T − T̄)², where T is the temperature found and Σ (T − T̄)² = 72547 K². With y = ln V, the volume's expansion is 11.278/72547 = 155 ± 6 × 10⁻⁶/K. The same for a, b and c gives 62 ± 10, 41 ± 7 and 54 ± 14 × 10⁻⁶/K. With y the enthalpy in meV, the heat capacity is 21128/72547 = 0.2912 meV/K per atom, or 3.38 ± 0.06 k. The errors are from the blocks' errors, or from the points' scatter about the line where that is larger. These are means over that range with classical nuclei, and a classical harmonic crystal has exactly 3 k.

#### Whether it survives

The last frame of each run was relaxed at 0 K, cell and all. A crystal that only vibrated returns to its starting energy, one that gathered defects ends above it, and an end below it is a lower structure or distortion that this box can hold. The framework counts as standing if the order's mean over the atoms is over 0.2 and some element's is over 0.3.

| T (K) | Cl order | Sc order | Fe order | Br order | Tl order | Mean order | Relaxed energy (meV/atom) | Relaxed V (Å³/atom) | Atoms off their sites |
| --- | --- | --- | --- | --- | --- | --- | --- | --- | --- |
| 300 | 0.96 | 0.98 | 0.99 | 0.91 | 0.88 | 0.91 | 0.0 | 30.867 | 0 |
| 375 | 0.95 | 0.98 | 0.98 | 0.89 | 0.85 | 0.89 | 0.0 | 30.864 | 0 |
| 450 | 0.93 | 0.98 | 0.97 | 0.84 | 0.80 | 0.85 | 0.0 | 30.864 | 0 |
| 550 | 0.93 | 0.98 | 0.97 | 0.82 | 0.76 | 0.82 | 1.9 | 30.939 | 2 Tl |
| 625 | 0.91 | 0.97 | 0.95 | 0.77 | 0.70 | 0.77 | 0.0 | 30.861 | 0 |

The framework stood for 50 ps at 300, 375, 450, 550 and 625 K. Relaxed at 0 K, the last frame from 300, 375, 450 and 625 K returned to the starting structure. That from 550 K ended 1.9 meV per atom above the starting structure, with 2 atoms more than 0.7 Å from any starting site of their element. No element's own diffusion was resolved while the framework stood.

#### Thermal motion

The atoms' paths were followed over the last 40 ps of each run.

The mean squared displacement of Cl, in Å²:

| Time (ps) | 300 K | 375 K | 450 K | 550 K | 625 K |
| --- | --- | --- | --- | --- | --- |
| 0.05 | 0.046 | 0.058 | 0.065 | 0.081 | 0.097 |
| 0.10 | 0.115 | 0.144 | 0.164 | 0.205 | 0.244 |
| 0.15 | 0.149 | 0.187 | 0.216 | 0.272 | 0.322 |
| 0.26 | 0.153 | 0.191 | 0.233 | 0.305 | 0.354 |
| 0.46 | 0.175 | 0.216 | 0.269 | 0.367 | 0.433 |
| 0.77 | 0.204 | 0.250 | 0.313 | 0.419 | 0.489 |
| 1.33 | 0.190 | 0.225 | 0.299 | 0.388 | 0.495 |
| 2.29 | 0.169 | 0.216 | 0.268 | 0.382 | 0.452 |
| 3.98 | 0.182 | 0.217 | 0.283 | 0.376 | 0.453 |
| 6.02 | 0.177 | 0.210 | 0.274 | 0.379 | 0.460 |
| 8.01 | 0.181 | 0.213 | 0.281 | 0.374 | 0.460 |
| 10.00 | 0.180 | 0.213 | 0.295 | 0.403 | 0.490 |
| 11.98 | 0.178 | 0.212 | 0.253 | 0.381 | 0.464 |
| 13.97 | 0.178 | 0.216 | 0.261 | 0.407 | 0.479 |
| 16.01 | 0.179 | 0.248 | 0.269 | 0.385 | 0.432 |

The mean squared displacement of Sc, in Å²:

| Time (ps) | 300 K | 375 K | 450 K | 550 K | 625 K |
| --- | --- | --- | --- | --- | --- |
| 0.05 | 0.029 | 0.036 | 0.043 | 0.055 | 0.064 |
| 0.10 | 0.044 | 0.054 | 0.065 | 0.084 | 0.098 |
| 0.15 | 0.058 | 0.071 | 0.086 | 0.108 | 0.125 |
| 0.26 | 0.091 | 0.108 | 0.135 | 0.168 | 0.195 |
| 0.46 | 0.119 | 0.138 | 0.180 | 0.232 | 0.269 |
| 0.77 | 0.145 | 0.169 | 0.224 | 0.284 | 0.334 |
| 1.33 | 0.129 | 0.147 | 0.206 | 0.262 | 0.339 |
| 2.29 | 0.108 | 0.127 | 0.175 | 0.237 | 0.285 |
| 3.98 | 0.119 | 0.131 | 0.184 | 0.239 | 0.297 |
| 6.02 | 0.111 | 0.134 | 0.178 | 0.250 | 0.286 |
| 8.01 | 0.112 | 0.126 | 0.180 | 0.230 | 0.291 |
| 10.00 | 0.121 | 0.137 | 0.183 | 0.249 | 0.325 |
| 11.98 | 0.111 | 0.128 | 0.160 | 0.247 | 0.296 |
| 13.97 | 0.116 | 0.126 | 0.167 | 0.252 | 0.328 |
| 16.01 | 0.119 | 0.155 | 0.160 | 0.235 | 0.266 |

The mean squared displacement of Fe, in Å²:

| Time (ps) | 300 K | 375 K | 450 K | 550 K | 625 K |
| --- | --- | --- | --- | --- | --- |
| 0.05 | 0.027 | 0.034 | 0.041 | 0.052 | 0.060 |
| 0.10 | 0.056 | 0.072 | 0.088 | 0.111 | 0.130 |
| 0.15 | 0.059 | 0.079 | 0.099 | 0.128 | 0.152 |
| 0.26 | 0.102 | 0.130 | 0.164 | 0.209 | 0.245 |
| 0.46 | 0.139 | 0.182 | 0.236 | 0.312 | 0.376 |
| 0.77 | 0.163 | 0.213 | 0.279 | 0.383 | 0.481 |
| 1.33 | 0.146 | 0.183 | 0.265 | 0.372 | 0.502 |
| 2.29 | 0.122 | 0.163 | 0.216 | 0.338 | 0.430 |
| 3.98 | 0.142 | 0.166 | 0.233 | 0.347 | 0.433 |
| 6.02 | 0.129 | 0.167 | 0.226 | 0.362 | 0.450 |
| 8.01 | 0.123 | 0.173 | 0.234 | 0.339 | 0.427 |
| 10.00 | 0.148 | 0.162 | 0.220 | 0.319 | 0.424 |
| 11.98 | 0.141 | 0.176 | 0.245 | 0.349 | 0.406 |
| 13.97 | 0.124 | 0.155 | 0.223 | 0.350 | 0.428 |
| 16.01 | 0.130 | 0.173 | 0.240 | 0.373 | 0.419 |

The mean squared displacement of Br, in Å²:

| Time (ps) | 300 K | 375 K | 450 K | 550 K | 625 K |
| --- | --- | --- | --- | --- | --- |
| 0.05 | 0.023 | 0.028 | 0.034 | 0.042 | 0.048 |
| 0.10 | 0.073 | 0.093 | 0.111 | 0.138 | 0.158 |
| 0.15 | 0.123 | 0.156 | 0.188 | 0.237 | 0.271 |
| 0.26 | 0.174 | 0.221 | 0.274 | 0.354 | 0.409 |
| 0.46 | 0.207 | 0.263 | 0.339 | 0.452 | 0.534 |
| 0.77 | 0.234 | 0.293 | 0.377 | 0.504 | 0.613 |
| 1.33 | 0.209 | 0.255 | 0.356 | 0.474 | 0.618 |
| 2.29 | 0.188 | 0.244 | 0.320 | 0.452 | 0.550 |
| 3.98 | 0.202 | 0.246 | 0.335 | 0.452 | 0.559 |
| 6.02 | 0.191 | 0.245 | 0.322 | 0.462 | 0.561 |
| 8.01 | 0.192 | 0.253 | 0.324 | 0.449 | 0.563 |
| 10.00 | 0.201 | 0.247 | 0.326 | 0.460 | 0.571 |
| 11.98 | 0.195 | 0.255 | 0.319 | 0.452 | 0.543 |
| 13.97 | 0.193 | 0.248 | 0.322 | 0.467 | 0.552 |
| 16.01 | 0.191 | 0.254 | 0.329 | 0.468 | 0.526 |

The mean squared displacement of Tl, in Å²:

| Time (ps) | 300 K | 375 K | 450 K | 550 K | 625 K |
| --- | --- | --- | --- | --- | --- |
| 0.05 | 0.010 | 0.012 | 0.014 | 0.018 | 0.020 |
| 0.10 | 0.036 | 0.044 | 0.054 | 0.067 | 0.075 |
| 0.15 | 0.076 | 0.092 | 0.114 | 0.142 | 0.158 |
| 0.26 | 0.173 | 0.210 | 0.263 | 0.328 | 0.366 |
| 0.46 | 0.328 | 0.401 | 0.512 | 0.653 | 0.739 |
| 0.77 | 0.340 | 0.430 | 0.563 | 0.751 | 0.889 |
| 1.33 | 0.258 | 0.318 | 0.438 | 0.599 | 0.749 |
| 2.29 | 0.245 | 0.308 | 0.414 | 0.619 | 0.716 |
| 3.98 | 0.264 | 0.328 | 0.438 | 0.622 | 0.725 |
| 6.02 | 0.256 | 0.311 | 0.420 | 0.631 | 0.720 |
| 8.01 | 0.254 | 0.322 | 0.422 | 0.612 | 0.707 |
| 10.00 | 0.265 | 0.332 | 0.421 | 0.644 | 0.720 |
| 11.98 | 0.252 | 0.321 | 0.422 | 0.634 | 0.735 |
| 13.97 | 0.250 | 0.321 | 0.423 | 0.620 | 0.728 |
| 16.01 | 0.250 | 0.348 | 0.424 | 0.645 | 0.707 |

U is the variance of an atom's position along one direction, for the atoms that kept to one site, with their mean position over each picosecond within 1 Å of it, and B = 8π²U is the thermal factor that diffraction would measure. Their errors are from the scatter among copies of one site, and from how far the run was off its temperature, and are doubled, since the copies don't move independently. The counts and the furthest move compare an atom's mean position in the last picosecond with that in the first, so they leave out vibration and fast turning. D is a sixth of the slope of the mean squared displacement, between a tenth and four tenths of the run. It is resolved if it's over three times its error, from resampling the atoms, and ten atoms went beyond 2 Å, or if it's over twice its error and five went beyond 6 Å. The element then diffuses if two went beyond 6 Å, and otherwise D is an upper limit. Short of that, it changes place if any atom went beyond 2 Å, and strays if over a quarter of its atoms didn't keep to one site. Otherwise it vibrates, off its site if half its atoms ended over 0.5 Å from any.

| T (K) | Element | Atoms | Kept one site | Median from a site (Å) | U (Å²) | B (Å²) | Over 2 Å | Over 6 Å | Furthest (Å) | D (cm²/s) | Verdict |
| --- | --- | --- | --- | --- | --- | --- | --- | --- | --- | --- | --- |
| 300 | Cl | 24 | 24 | 0.09 | 0.0296 ± 0.0008 | 2.33 ± 0.07 | 0 | 0 | 0.3 | not resolved | vibrates |
| 300 | Sc | 12 | 12 | 0.09 | 0.0191 ± 0.0007 | 1.50 ± 0.05 | 0 | 0 | 0.2 | not resolved | vibrates |
| 300 | Fe | 12 | 12 | 0.12 | 0.0216 ± 0.0006 | 1.71 ± 0.05 | 0 | 0 | 0.3 | not resolved | vibrates |
| 300 | Br | 144 | 144 | 0.12 | 0.0326 ± 0.0006 | 2.57 ± 0.05 | 0 | 0 | 0.5 | not resolved | vibrates |
| 300 | Tl | 96 | 96 | 0.13 | 0.0429 ± 0.0010 | 3.39 ± 0.08 | 0 | 0 | 0.6 | not resolved | vibrates |
| 375 | Cl | 24 | 24 | 0.12 | 0.0365 ± 0.0016 | 2.88 ± 0.13 | 0 | 0 | 0.3 | not resolved | vibrates |
| 375 | Sc | 12 | 12 | 0.08 | 0.0225 ± 0.0014 | 1.78 ± 0.11 | 0 | 0 | 0.3 | not resolved | vibrates |
| 375 | Fe | 12 | 12 | 0.12 | 0.0279 ± 0.0018 | 2.21 ± 0.15 | 0 | 0 | 0.3 | not resolved | vibrates |
| 375 | Br | 144 | 144 | 0.12 | 0.0413 ± 0.0017 | 3.26 ± 0.13 | 0 | 0 | 0.7 | not resolved | vibrates |
| 375 | Tl | 96 | 96 | 0.13 | 0.0539 ± 0.0024 | 4.25 ± 0.19 | 0 | 0 | 0.7 | not resolved | vibrates |
| 450 | Cl | 24 | 24 | 0.16 | 0.0465 ± 0.0012 | 3.68 ± 0.09 | 0 | 0 | 0.4 | not resolved | vibrates |
| 450 | Sc | 12 | 12 | 0.18 | 0.0305 ± 0.0010 | 2.41 ± 0.08 | 0 | 0 | 0.4 | not resolved | vibrates |
| 450 | Fe | 12 | 12 | 0.14 | 0.0383 ± 0.0011 | 3.03 ± 0.09 | 0 | 0 | 0.3 | not resolved | vibrates |
| 450 | Br | 144 | 144 | 0.19 | 0.0546 ± 0.0008 | 4.31 ± 0.07 | 0 | 0 | 0.8 | not resolved | vibrates |
| 450 | Tl | 96 | 95 | 0.23 | 0.0710 ± 0.0014 | 5.60 ± 0.11 | 0 | 0 | 0.9 | not resolved | vibrates |
| 550 | Cl | 24 | 24 | 0.18 | 0.0628 ± 0.0020 | 4.96 ± 0.16 | 0 | 0 | 0.4 | not resolved | vibrates |
| 550 | Sc | 12 | 12 | 0.13 | 0.0397 ± 0.0014 | 3.13 ± 0.11 | 0 | 0 | 0.4 | not resolved | vibrates |
| 550 | Fe | 12 | 12 | 0.22 | 0.0562 ± 0.0032 | 4.44 ± 0.25 | 0 | 0 | 0.6 | not resolved | vibrates |
| 550 | Br | 144 | 143 | 0.20 | 0.0748 ± 0.0020 | 5.91 ± 0.16 | 0 | 0 | 1.1 | not resolved | vibrates |
| 550 | Tl | 96 | 87 | 0.25 | 0.0958 ± 0.0032 | 7.57 ± 0.25 | 2 | 0 | 3.8 | not resolved | changes place |
| 625 | Cl | 24 | 24 | 0.27 | 0.0762 ± 0.0024 | 6.02 ± 0.19 | 0 | 0 | 0.7 | not resolved | vibrates |
| 625 | Sc | 12 | 12 | 0.21 | 0.0491 ± 0.0018 | 3.87 ± 0.14 | 0 | 0 | 0.5 | not resolved | vibrates |
| 625 | Fe | 12 | 10 | 0.30 | 0.0720 ± 0.0073 | 5.68 ± 0.57 | 0 | 0 | 0.6 | not resolved | vibrates |
| 625 | Br | 144 | 138 | 0.30 | 0.0927 ± 0.0021 | 7.32 ± 0.17 | 0 | 0 | 1.5 | not resolved | vibrates |
| 625 | Tl | 96 | 83 | 0.33 | 0.1139 ± 0.0035 | 8.99 ± 0.27 | 0 | 0 | 1.2 | not resolved | vibrates |

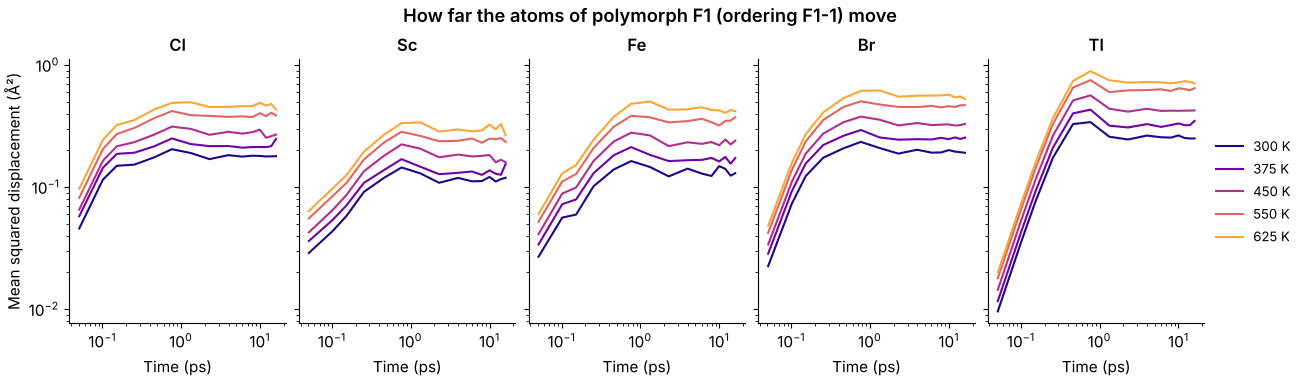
Each element's mean squared displacement against time in polymorph F1 (ordering F1-1), with no defects put in. A level line is bounded motion, such as vibration or a group's turning, and one that keeps rising is hopping, diffusion or the sliding of layers or chains.

#### Radial distributions

g(r) is the density of one element's atoms at a distance r from another's, over their mean density. It was gathered in the mean cell in steps of 0.05 Å, and is printed in steps of 0.1 Å from the first that isn't empty.

At 300 K:

| r (Å) | Cl–Cl | Cl–Sc | Cl–Fe | Cl–Br | Cl–Tl | Sc–Sc | Sc–Fe | Sc–Br | Sc–Tl | Fe–Fe | Fe–Br | Fe–Tl | Br–Br | Br–Tl | Tl–Tl |
| --- | --- | --- | --- | --- | --- | --- | --- | --- | --- | --- | --- | --- | --- | --- | --- |
| 2.25 | 0 | 0.20 | 0 | 0 | 0 | 0 | 0 | 0 | 0 | 0 | 0 | 0 | 0 | 0 | 0 |
| 2.35 | 0 | 18.49 | 0 | 0 | 0 | 0 | 0 | 0 | 0 | 0 | 1.40 | 0 | 0 | 0 | 0 |
| 2.45 | 0 | 53.66 | 0 | 0 | 0 | 0 | 0 | 0.40 | 0 | 0 | 12.29 | 0 | 0 | 0 | 0 |
| 2.55 | 0 | 23.76 | 0 | 0 | 0 | 0 | 0 | 5.55 | 0 | 0 | 17.58 | 0 | 0 | 0 | 0 |
| 2.65 | 0 | 4.02 | 0 | 0 | 0 | 0 | 0 | 12.70 | 0 | 0 | 10.47 | 0 | 0 | 0 | 0 |
| 2.75 | 0 | 0.28 | 0 | 0 | 0.04 | 0 | 0 | 8.03 | 0 | 0 | 3.45 | 0 | 0 | 0.01 | 0 |
| 2.85 | 0 | 0 | 0 | 0 | 0.22 | 0 | 0 | 1.58 | 0 | 0 | 0.88 | 0 | 0 | 0.10 | 0 |
| 2.95 | 0 | 0 | 0 | 0 | 1.01 | 0 | 0 | 0.21 | 0 | 0 | 0.13 | 0 | 0 | 0.61 | 0 |
| 3.05 | 0.05 | 0 | 0 | 0 | 2.51 | 0 | 0 | 0.01 | 0 | 0 | 0.06 | 0 | 0 | 1.89 | 0 |
| 3.15 | 0.41 | 0 | 0 | 0.02 | 3.65 | 0 | 0 | 0.01 | 0 | 0 | 0.02 | 0 | 0.01 | 3.61 | 0 |
| 3.25 | 2.01 | 0 | 0 | 0.12 | 4.52 | 0 | 0 | 0 | 0 | 0 | 0.01 | 0 | 0.07 | 4.78 | 0 |
| 3.35 | 5.81 | 0 | 0 | 0.68 | 4.38 | 0 | 0 | 0 | 0 | 0 | 0 | 0 | 0.56 | 4.93 | 0.03 |
| 3.45 | 9.24 | 0 | 0 | 1.83 | 3.90 | 0 | 0 | 0 | 0 | 0 | 0 | 0 | 1.54 | 4.37 | 0.04 |
| 3.55 | 8.81 | 0 | 0 | 2.73 | 3.03 | 0 | 0 | 0 | 0 | 0 | 0.01 | 0 | 2.60 | 3.36 | 0.13 |
| 3.65 | 6.57 | 0 | 0 | 3.23 | 2.66 | 0 | 0 | 0 | 0.01 | 0 | 0 | 0 | 2.95 | 2.45 | 0.34 |
| 3.75 | 4.68 | 0 | 0 | 2.87 | 1.97 | 0 | 0 | 0 | 0.01 | 0 | 0 | 0.11 | 2.62 | 1.68 | 0.62 |
| 3.85 | 3.64 | 0 | 0 | 2.53 | 1.41 | 0 | 0 | 0 | 0.35 | 0 | 0 | 0.42 | 2.25 | 1.13 | 0.97 |
| 3.95 | 2.83 | 0 | 0 | 2.05 | 1.03 | 0 | 0 | 0 | 1.13 | 0 | 0 | 1.22 | 1.87 | 0.76 | 1.28 |
| 4.05 | 1.55 | 0 | 0 | 1.57 | 0.74 | 0 | 0 | 0 | 2.55 | 0 | 0 | 2.57 | 1.64 | 0.50 | 1.57 |
| 4.15 | 0.87 | 0 | 0 | 1.17 | 0.38 | 0 | 0 | 0 | 4.11 | 0 | 0 | 4.07 | 1.48 | 0.31 | 1.65 |
| 4.25 | 0.20 | 0 | 0 | 0.87 | 0.32 | 0 | 0 | 0 | 4.37 | 0 | 0 | 4.97 | 1.34 | 0.23 | 1.49 |
| 4.35 | 0.08 | 0 | 0 | 0.78 | 0.16 | 0 | 0 | 0 | 4.25 | 0 | 0 | 4.70 | 1.20 | 0.12 | 1.39 |
| 4.45 | 0 | 0 | 0 | 0.63 | 0.09 | 0 | 0 | 0 | 3.63 | 0 | 0 | 3.52 | 1.07 | 0.10 | 1.14 |
| 4.55 | 0.02 | 0 | 0 | 0.44 | 0.06 | 0 | 0 | 0 | 3.37 | 0 | 0 | 3.60 | 0.88 | 0.07 | 1.09 |
| 4.65 | 0 | 0 | 0 | 0.36 | 0.05 | 0 | 0 | 0 | 3.06 | 0 | 0 | 2.88 | 0.74 | 0.07 | 1.23 |
| 4.75 | 0 | 0 | 0 | 0.31 | 0.11 | 0 | 0 | 0.05 | 2.74 | 0 | 0.03 | 2.24 | 0.64 | 0.11 | 1.40 |
| 4.85 | 0 | 0.02 | 0 | 0.26 | 0.20 | 0 | 0 | 0.10 | 2.12 | 0 | 0.12 | 1.74 | 0.62 | 0.15 | 1.61 |
| 4.95 | 0 | 0.13 | 0 | 0.45 | 0.24 | 0 | 0 | 0.34 | 1.31 | 0 | 0.33 | 1.18 | 0.67 | 0.24 | 1.90 |
| 5.05 | 0 | 0.38 | 0 | 0.85 | 0.20 | 0 | 0 | 0.60 | 0.86 | 0 | 0.60 | 0.78 | 0.74 | 0.34 | 1.86 |
| 5.15 | 0 | 0.94 | 0 | 0.91 | 0.26 | 0 | 0 | 1.05 | 0.38 | 0 | 1.04 | 0.49 | 0.73 | 0.43 | 1.90 |
| 5.25 | 0 | 1.66 | 0.09 | 0.58 | 0.21 | 0 | 0 | 1.22 | 0.25 | 0 | 1.38 | 0.20 | 0.74 | 0.49 | 1.67 |
| 5.35 | 0 | 2.34 | 0.20 | 0.44 | 0.17 | 0 | 0 | 1.14 | 0.26 | 0 | 1.45 | 0.13 | 0.69 | 0.51 | 1.47 |
| 5.45 | 0 | 1.96 | 0.47 | 0.42 | 0.21 | 0 | 0 | 1.06 | 0.39 | 0 | 1.51 | 0.22 | 0.71 | 0.56 | 1.20 |
| 5.55 | 0 | 1.55 | 0.77 | 0.50 | 0.42 | 0 | 0 | 1.03 | 0.61 | 0 | 1.15 | 0.41 | 0.77 | 0.62 | 0.97 |
| 5.65 | 0 | 1.35 | 1.23 | 0.60 | 0.72 | 0 | 0 | 1.06 | 0.92 | 0 | 0.91 | 0.82 | 0.84 | 0.70 | 0.72 |
| 5.75 | 0 | 0.99 | 1.90 | 0.73 | 1.27 | 0 | 0 | 1.06 | 1.03 | 0 | 1.00 | 1.27 | 0.96 | 0.88 | 0.51 |
| 5.85 | 0 | 1.38 | 1.32 | 0.90 | 1.67 | 0 | 0 | 1.31 | 1.51 | 0 | 1.33 | 1.58 | 1.07 | 1.02 | 0.44 |
| 5.95 | 0 | 1.72 | 1.50 | 1.24 | 1.83 | 0 | 0 | 1.42 | 1.54 | 0 | 1.68 | 1.59 | 1.19 | 1.24 | 0.48 |

At 375 K:

| r (Å) | Cl–Cl | Cl–Sc | Cl–Fe | Cl–Br | Cl–Tl | Sc–Sc | Sc–Fe | Sc–Br | Sc–Tl | Fe–Fe | Fe–Br | Fe–Tl | Br–Br | Br–Tl | Tl–Tl |
| --- | --- | --- | --- | --- | --- | --- | --- | --- | --- | --- | --- | --- | --- | --- | --- |
| 2.25 | 0 | 0.71 | 0 | 0 | 0 | 0 | 0 | 0 | 0 | 0 | 0.03 | 0 | 0 | 0 | 0 |
| 2.35 | 0 | 20.43 | 0 | 0 | 0 | 0 | 0 | 0 | 0 | 0 | 2.45 | 0 | 0 | 0 | 0 |
| 2.45 | 0 | 47.04 | 0 | 0 | 0 | 0 | 0 | 0.66 | 0 | 0 | 12.04 | 0 | 0 | 0 | 0 |
| 2.55 | 0 | 26.33 | 0 | 0 | 0 | 0 | 0 | 5.31 | 0 | 0 | 16.57 | 0 | 0 | 0 | 0 |
| 2.65 | 0 | 6.27 | 0 | 0 | 0 | 0 | 0 | 12.42 | 0 | 0 | 9.81 | 0 | 0 | 0 | 0 |
| 2.75 | 0 | 0.49 | 0 | 0 | 0.09 | 0 | 0 | 7.36 | 0 | 0 | 3.79 | 0 | 0 | 0.02 | 0 |
| 2.85 | 0 | 0 | 0 | 0 | 0.43 | 0 | 0 | 2.31 | 0 | 0 | 1.22 | 0 | 0 | 0.17 | 0 |
| 2.95 | 0 | 0 | 0 | 0 | 1.39 | 0 | 0 | 0.52 | 0 | 0 | 0.39 | 0 | 0 | 0.87 | 0 |
| 3.05 | 0.17 | 0 | 0 | 0 | 2.69 | 0 | 0 | 0.11 | 0 | 0 | 0.19 | 0 | 0 | 2.07 | 0 |
| 3.15 | 0.26 | 0 | 0 | 0.05 | 3.53 | 0 | 0 | 0.01 | 0 | 0 | 0.09 | 0 | 0.01 | 3.55 | 0 |
| 3.25 | 2.22 | 0 | 0 | 0.26 | 4.06 | 0 | 0 | 0 | 0 | 0 | 0.04 | 0 | 0.15 | 4.52 | 0.01 |
| 3.35 | 5.42 | 0 | 0 | 0.73 | 4.00 | 0 | 0 | 0 | 0 | 0 | 0.02 | 0 | 0.59 | 4.62 | 0 |
| 3.45 | 7.53 | 0 | 0 | 1.78 | 3.49 | 0 | 0 | 0 | 0 | 0 | 0.02 | 0 | 1.54 | 4.14 | 0.06 |
| 3.55 | 8.66 | 0 | 0 | 2.88 | 3.09 | 0 | 0 | 0 | 0 | 0 | 0.02 | 0 | 2.42 | 3.20 | 0.21 |
| 3.65 | 6.11 | 0 | 0 | 3.06 | 2.36 | 0 | 0 | 0 | 0.05 | 0 | 0.01 | 0.04 | 2.71 | 2.37 | 0.37 |
| 3.75 | 4.36 | 0 | 0 | 2.84 | 2.00 | 0 | 0 | 0 | 0.14 | 0 | 0 | 0.11 | 2.72 | 1.74 | 0.60 |
| 3.85 | 3.75 | 0 | 0 | 2.45 | 1.48 | 0 | 0 | 0 | 0.40 | 0 | 0 | 0.57 | 2.29 | 1.21 | 0.91 |
| 3.95 | 2.86 | 0 | 0 | 1.83 | 1.29 | 0 | 0 | 0 | 1.33 | 0 | 0 | 1.29 | 1.92 | 0.86 | 1.25 |
| 4.05 | 2.56 | 0 | 0 | 1.53 | 0.83 | 0 | 0 | 0 | 2.48 | 0 | 0 | 2.58 | 1.62 | 0.57 | 1.41 |
| 4.15 | 1.26 | 0 | 0 | 1.23 | 0.62 | 0 | 0 | 0 | 3.36 | 0 | 0 | 3.69 | 1.46 | 0.44 | 1.54 |
| 4.25 | 0.67 | 0 | 0 | 0.96 | 0.34 | 0 | 0 | 0 | 4.05 | 0 | 0 | 4.47 | 1.27 | 0.29 | 1.46 |
| 4.35 | 0.45 | 0 | 0 | 0.75 | 0.25 | 0 | 0 | 0 | 4.24 | 0 | 0 | 4.39 | 1.23 | 0.19 | 1.40 |
| 4.45 | 0.08 | 0 | 0 | 0.68 | 0.13 | 0 | 0 | 0 | 3.75 | 0 | 0 | 3.88 | 1.04 | 0.13 | 1.18 |
| 4.55 | 0.03 | 0 | 0 | 0.57 | 0.11 | 0 | 0 | 0 | 3.37 | 0 | 0 | 3.55 | 0.92 | 0.12 | 1.25 |
| 4.65 | 0.02 | 0 | 0 | 0.45 | 0.14 | 0 | 0 | 0.01 | 3.16 | 0 | 0 | 2.89 | 0.78 | 0.12 | 1.26 |
| 4.75 | 0 | 0 | 0 | 0.32 | 0.12 | 0 | 0 | 0.05 | 2.60 | 0 | 0.05 | 2.18 | 0.66 | 0.12 | 1.43 |
| 4.85 | 0 | 0.04 | 0 | 0.33 | 0.22 | 0 | 0 | 0.15 | 2.20 | 0 | 0.13 | 2.02 | 0.67 | 0.18 | 1.60 |
| 4.95 | 0 | 0.17 | 0 | 0.42 | 0.26 | 0 | 0 | 0.27 | 1.54 | 0 | 0.35 | 1.33 | 0.65 | 0.24 | 1.82 |
| 5.05 | 0 | 0.41 | 0 | 0.82 | 0.21 | 0 | 0 | 0.55 | 0.90 | 0 | 0.52 | 0.85 | 0.74 | 0.31 | 1.86 |
| 5.15 | 0 | 0.75 | 0.06 | 0.90 | 0.23 | 0 | 0 | 0.80 | 0.56 | 0 | 0.87 | 0.48 | 0.79 | 0.39 | 1.72 |
| 5.25 | 0 | 1.41 | 0.23 | 0.64 | 0.20 | 0 | 0 | 1.15 | 0.42 | 0 | 1.28 | 0.33 | 0.75 | 0.47 | 1.69 |
| 5.35 | 0 | 1.72 | 0.20 | 0.46 | 0.22 | 0 | 0 | 1.33 | 0.36 | 0 | 1.39 | 0.22 | 0.72 | 0.52 | 1.48 |
| 5.45 | 0 | 1.77 | 0.63 | 0.48 | 0.31 | 0 | 0 | 1.13 | 0.43 | 0 | 1.36 | 0.33 | 0.75 | 0.57 | 1.20 |
| 5.55 | 0 | 1.87 | 0.83 | 0.45 | 0.51 | 0 | 0 | 1.09 | 0.52 | 0 | 1.21 | 0.45 | 0.77 | 0.63 | 1.00 |
| 5.65 | 0 | 1.38 | 1.25 | 0.57 | 0.72 | 0 | 0 | 1.03 | 0.87 | 0 | 1.17 | 0.79 | 0.83 | 0.73 | 0.81 |
| 5.75 | 0 | 1.24 | 1.42 | 0.69 | 1.05 | 0 | 0 | 1.11 | 1.12 | 0 | 1.07 | 1.16 | 0.94 | 0.83 | 0.64 |
| 5.85 | 0 | 1.33 | 1.32 | 0.94 | 1.31 | 0 | 0 | 1.21 | 1.38 | 0 | 1.35 | 1.53 | 1.01 | 1.00 | 0.52 |
| 5.95 | 0 | 1.35 | 1.32 | 1.18 | 1.76 | 0 | 0 | 1.36 | 1.48 | 0 | 1.63 | 1.53 | 1.20 | 1.21 | 0.55 |

At 450 K:

| r (Å) | Cl–Cl | Cl–Sc | Cl–Fe | Cl–Br | Cl–Tl | Sc–Sc | Sc–Fe | Sc–Br | Sc–Tl | Fe–Fe | Fe–Br | Fe–Tl | Br–Br | Br–Tl | Tl–Tl |
| --- | --- | --- | --- | --- | --- | --- | --- | --- | --- | --- | --- | --- | --- | --- | --- |
| 2.25 | 0 | 1.34 | 0 | 0 | 0 | 0 | 0 | 0 | 0 | 0 | 0.17 | 0 | 0 | 0 | 0 |
| 2.35 | 0 | 23.77 | 0 | 0 | 0 | 0 | 0 | 0.05 | 0 | 0 | 2.88 | 0 | 0 | 0 | 0 |
| 2.45 | 0 | 41.77 | 0 | 0 | 0 | 0 | 0 | 0.93 | 0 | 0 | 12.31 | 0 | 0 | 0 | 0 |
| 2.55 | 0 | 24.81 | 0 | 0 | 0 | 0 | 0 | 5.95 | 0 | 0 | 15.28 | 0 | 0 | 0 | 0 |
| 2.65 | 0 | 8.37 | 0 | 0 | 0.01 | 0 | 0 | 11.53 | 0 | 0 | 9.39 | 0 | 0 | 0 | 0 |
| 2.75 | 0 | 1.34 | 0 | 0 | 0.19 | 0 | 0 | 7.19 | 0 | 0 | 4.19 | 0 | 0 | 0.03 | 0 |
| 2.85 | 0 | 0.39 | 0 | 0 | 0.56 | 0 | 0 | 2.68 | 0 | 0 | 1.62 | 0 | 0 | 0.28 | 0 |
| 2.95 | 0 | 0.06 | 0 | 0 | 1.38 | 0 | 0 | 0.58 | 0 | 0 | 0.69 | 0 | 0 | 1.05 | 0 |
| 3.05 | 0.11 | 0 | 0 | 0 | 2.64 | 0 | 0 | 0.09 | 0 | 0 | 0.25 | 0 | 0 | 2.18 | 0 |
| 3.15 | 0.64 | 0 | 0 | 0.04 | 3.60 | 0 | 0 | 0.02 | 0 | 0 | 0.09 | 0 | 0.04 | 3.48 | 0.01 |
| 3.25 | 3.20 | 0 | 0 | 0.28 | 3.79 | 0 | 0 | 0 | 0 | 0 | 0.04 | 0 | 0.17 | 4.20 | 0.02 |
| 3.35 | 5.25 | 0 | 0 | 0.85 | 3.75 | 0 | 0 | 0 | 0 | 0 | 0.04 | 0 | 0.71 | 4.22 | 0.05 |
| 3.45 | 7.79 | 0 | 0 | 1.82 | 3.50 | 0 | 0 | 0 | 0 | 0 | 0.03 | 0 | 1.51 | 3.83 | 0.09 |
| 3.55 | 6.15 | 0 | 0 | 2.52 | 2.93 | 0 | 0 | 0 | 0.01 | 0 | 0.01 | 0.01 | 2.32 | 3.21 | 0.24 |
| 3.65 | 5.70 | 0 | 0 | 3.09 | 2.47 | 0 | 0 | 0 | 0.02 | 0 | 0.01 | 0.04 | 2.78 | 2.41 | 0.46 |
| 3.75 | 5.05 | 0 | 0 | 2.92 | 1.97 | 0 | 0 | 0 | 0.21 | 0 | 0 | 0.23 | 2.55 | 1.86 | 0.66 |
| 3.85 | 4.08 | 0 | 0 | 2.22 | 1.44 | 0 | 0 | 0 | 0.56 | 0 | 0.01 | 0.66 | 2.27 | 1.37 | 0.84 |
| 3.95 | 3.46 | 0 | 0 | 1.96 | 1.31 | 0 | 0 | 0 | 1.42 | 0 | 0 | 1.40 | 1.91 | 0.97 | 1.12 |
| 4.05 | 2.39 | 0 | 0 | 1.49 | 0.93 | 0 | 0 | 0 | 2.23 | 0 | 0 | 2.34 | 1.68 | 0.68 | 1.26 |
| 4.15 | 1.54 | 0 | 0 | 1.28 | 0.64 | 0 | 0 | 0 | 3.33 | 0 | 0 | 3.70 | 1.44 | 0.49 | 1.47 |
| 4.25 | 0.62 | 0 | 0 | 0.97 | 0.41 | 0 | 0 | 0 | 3.72 | 0 | 0 | 4.09 | 1.24 | 0.34 | 1.39 |
| 4.35 | 0.42 | 0 | 0 | 0.83 | 0.36 | 0 | 0 | 0 | 4.01 | 0 | 0 | 4.28 | 1.18 | 0.23 | 1.31 |
| 4.45 | 0.24 | 0 | 0 | 0.72 | 0.22 | 0 | 0 | 0.01 | 3.84 | 0 | 0 | 3.70 | 1.01 | 0.17 | 1.39 |
| 4.55 | 0.08 | 0 | 0 | 0.53 | 0.17 | 0 | 0 | 0.01 | 3.38 | 0 | 0 | 3.60 | 0.94 | 0.16 | 1.33 |
| 4.65 | 0.02 | 0.02 | 0 | 0.44 | 0.14 | 0 | 0 | 0.01 | 2.96 | 0 | 0.02 | 2.93 | 0.83 | 0.14 | 1.32 |
| 4.75 | 0 | 0 | 0 | 0.33 | 0.14 | 0 | 0 | 0.07 | 2.83 | 0 | 0.09 | 2.29 | 0.72 | 0.14 | 1.37 |
| 4.85 | 0 | 0.02 | 0 | 0.32 | 0.19 | 0 | 0 | 0.15 | 2.21 | 0 | 0.17 | 2.01 | 0.66 | 0.21 | 1.67 |
| 4.95 | 0 | 0.19 | 0.02 | 0.49 | 0.19 | 0 | 0 | 0.27 | 1.58 | 0 | 0.31 | 1.27 | 0.67 | 0.24 | 1.65 |
| 5.05 | 0 | 0.56 | 0.02 | 0.83 | 0.25 | 0 | 0 | 0.60 | 1.00 | 0 | 0.53 | 0.83 | 0.77 | 0.32 | 1.74 |
| 5.15 | 0 | 0.70 | 0.02 | 0.85 | 0.22 | 0 | 0 | 0.80 | 0.83 | 0 | 0.82 | 0.67 | 0.76 | 0.38 | 1.75 |
| 5.25 | 0 | 0.90 | 0.17 | 0.66 | 0.20 | 0 | 0 | 0.95 | 0.45 | 0 | 1.00 | 0.49 | 0.80 | 0.43 | 1.66 |
| 5.35 | 0 | 1.61 | 0.17 | 0.46 | 0.26 | 0 | 0 | 1.15 | 0.38 | 0 | 1.27 | 0.35 | 0.75 | 0.48 | 1.45 |
| 5.45 | 0 | 1.89 | 0.48 | 0.44 | 0.38 | 0 | 0 | 1.17 | 0.48 | 0 | 1.43 | 0.43 | 0.70 | 0.56 | 1.24 |
| 5.55 | 0 | 1.85 | 0.71 | 0.46 | 0.48 | 0 | 0 | 1.08 | 0.74 | 0 | 1.21 | 0.59 | 0.76 | 0.62 | 1.02 |
| 5.65 | 0 | 1.43 | 1.18 | 0.61 | 0.78 | 0 | 0 | 1.09 | 0.88 | 0 | 1.24 | 0.89 | 0.83 | 0.74 | 0.84 |
| 5.75 | 0 | 1.39 | 1.28 | 0.77 | 1.00 | 0 | 0 | 1.12 | 1.03 | 0 | 1.20 | 1.18 | 0.92 | 0.86 | 0.67 |
| 5.85 | 0 | 1.11 | 1.41 | 0.95 | 1.38 | 0 | 0 | 1.21 | 1.14 | 0 | 1.38 | 1.19 | 1.05 | 1.01 | 0.67 |
| 5.95 | 0 | 1.29 | 1.29 | 1.14 | 1.60 | 0 | 0 | 1.50 | 1.27 | 0 | 1.73 | 1.21 | 1.15 | 1.20 | 0.61 |

At 550 K:

| r (Å) | Cl–Cl | Cl–Sc | Cl–Fe | Cl–Br | Cl–Tl | Sc–Sc | Sc–Fe | Sc–Br | Sc–Tl | Fe–Fe | Fe–Br | Fe–Tl | Br–Br | Br–Tl | Tl–Tl |
| --- | --- | --- | --- | --- | --- | --- | --- | --- | --- | --- | --- | --- | --- | --- | --- |
| 2.25 | 0 | 3.37 | 0 | 0 | 0 | 0 | 0 | 0 | 0 | 0 | 0.86 | 0 | 0 | 0 | 0 |
| 2.35 | 0 | 22.72 | 0 | 0 | 0 | 0 | 0 | 0.18 | 0 | 0 | 4.14 | 0 | 0 | 0 | 0 |
| 2.45 | 0 | 39.32 | 0 | 0 | 0 | 0 | 0 | 1.29 | 0 | 0 | 11.84 | 0 | 0 | 0 | 0 |
| 2.55 | 0 | 26.25 | 0 | 0 | 0 | 0 | 0 | 6.91 | 0 | 0 | 12.96 | 0 | 0 | 0 | 0 |
| 2.65 | 0 | 8.82 | 0 | 0 | 0.03 | 0 | 0 | 9.27 | 0 | 0 | 8.92 | 0 | 0 | 0.01 | 0 |
| 2.75 | 0 | 2.57 | 0 | 0 | 0.18 | 0 | 0 | 6.95 | 0 | 0 | 4.81 | 0 | 0 | 0.11 | 0 |
| 2.85 | 0 | 0.54 | 0 | 0 | 0.86 | 0 | 0 | 3.20 | 0 | 0 | 1.79 | 0 | 0 | 0.44 | 0 |
| 2.95 | 0 | 0 | 0 | 0.01 | 1.87 | 0 | 0 | 1.11 | 0 | 0 | 0.88 | 0 | 0 | 1.22 | 0 |
| 3.05 | 0.23 | 0 | 0 | 0.01 | 2.71 | 0 | 0 | 0.30 | 0 | 0 | 0.41 | 0 | 0.01 | 2.32 | 0 |
| 3.15 | 0.98 | 0 | 0 | 0.08 | 3.30 | 0 | 0 | 0.15 | 0 | 0 | 0.19 | 0 | 0.05 | 3.35 | 0.01 |
| 3.25 | 2.55 | 0 | 0 | 0.42 | 3.57 | 0 | 0 | 0.03 | 0 | 0 | 0.15 | 0 | 0.28 | 3.83 | 0.03 |
| 3.35 | 4.89 | 0 | 0 | 0.96 | 3.62 | 0 | 0 | 0.01 | 0 | 0 | 0.14 | 0 | 0.79 | 3.92 | 0.07 |
| 3.45 | 7.21 | 0 | 0 | 1.88 | 2.97 | 0 | 0 | 0 | 0.01 | 0 | 0.08 | 0.02 | 1.45 | 3.51 | 0.19 |
| 3.55 | 6.43 | 0 | 0 | 2.44 | 2.66 | 0 | 0 | 0 | 0.01 | 0 | 0.07 | 0.01 | 2.27 | 3.03 | 0.28 |
| 3.65 | 6.86 | 0 | 0 | 2.81 | 2.35 | 0 | 0 | 0 | 0.06 | 0 | 0.07 | 0.11 | 2.49 | 2.39 | 0.41 |
| 3.75 | 5.03 | 0 | 0 | 2.68 | 1.72 | 0 | 0 | 0 | 0.29 | 0 | 0.05 | 0.26 | 2.45 | 1.85 | 0.74 |
| 3.85 | 3.54 | 0 | 0 | 2.22 | 1.62 | 0 | 0 | 0 | 0.79 | 0 | 0.02 | 0.80 | 2.22 | 1.46 | 0.88 |
| 3.95 | 3.08 | 0 | 0 | 1.80 | 1.37 | 0 | 0 | 0 | 1.55 | 0 | 0.02 | 1.35 | 1.89 | 1.10 | 1.01 |
| 4.05 | 2.24 | 0 | 0 | 1.46 | 1.05 | 0 | 0 | 0 | 2.20 | 0 | 0.01 | 2.36 | 1.59 | 0.82 | 1.23 |
| 4.15 | 1.76 | 0 | 0 | 1.26 | 0.79 | 0 | 0 | 0 | 2.86 | 0 | 0.02 | 3.09 | 1.50 | 0.61 | 1.34 |
| 4.25 | 1.38 | 0 | 0 | 1.00 | 0.64 | 0 | 0 | 0 | 3.41 | 0 | 0 | 3.65 | 1.36 | 0.45 | 1.18 |
| 4.35 | 0.51 | 0 | 0 | 0.97 | 0.47 | 0 | 0 | 0 | 4.05 | 0 | 0 | 3.79 | 1.21 | 0.37 | 1.37 |
| 4.45 | 0.19 | 0 | 0 | 0.66 | 0.31 | 0 | 0 | 0 | 3.49 | 0 | 0.01 | 3.64 | 1.10 | 0.26 | 1.34 |
| 4.55 | 0.18 | 0 | 0 | 0.59 | 0.25 | 0 | 0 | 0 | 3.40 | 0 | 0.03 | 3.63 | 0.92 | 0.24 | 1.35 |
| 4.65 | 0.10 | 0.02 | 0 | 0.49 | 0.16 | 0 | 0 | 0.02 | 2.96 | 0 | 0.05 | 2.90 | 0.84 | 0.18 | 1.47 |
| 4.75 | 0.02 | 0 | 0.02 | 0.48 | 0.19 | 0 | 0 | 0.09 | 2.66 | 0 | 0.08 | 2.38 | 0.77 | 0.19 | 1.52 |
| 4.85 | 0 | 0.07 | 0.02 | 0.42 | 0.18 | 0 | 0 | 0.15 | 2.15 | 0 | 0.15 | 2.17 | 0.74 | 0.24 | 1.53 |
| 4.95 | 0 | 0.26 | 0.07 | 0.60 | 0.24 | 0 | 0 | 0.26 | 1.76 | 0 | 0.26 | 1.51 | 0.71 | 0.26 | 1.57 |
| 5.05 | 0 | 0.28 | 0.04 | 0.76 | 0.18 | 0 | 0 | 0.47 | 1.30 | 0 | 0.53 | 1.29 | 0.77 | 0.30 | 1.62 |
| 5.15 | 0 | 0.61 | 0.26 | 0.83 | 0.21 | 0 | 0 | 0.70 | 0.84 | 0 | 0.70 | 0.89 | 0.79 | 0.34 | 1.57 |
| 5.25 | 0 | 0.90 | 0.20 | 0.68 | 0.30 | 0 | 0 | 0.89 | 0.70 | 0 | 0.93 | 0.72 | 0.74 | 0.43 | 1.56 |
| 5.35 | 0 | 1.36 | 0.43 | 0.56 | 0.34 | 0 | 0 | 1.01 | 0.62 | 0 | 1.09 | 0.48 | 0.75 | 0.48 | 1.40 |
| 5.45 | 0 | 1.58 | 0.47 | 0.48 | 0.42 | 0 | 0 | 1.08 | 0.68 | 0 | 1.28 | 0.53 | 0.72 | 0.55 | 1.27 |
| 5.55 | 0 | 1.93 | 0.81 | 0.44 | 0.54 | 0 | 0 | 1.21 | 0.67 | 0 | 1.26 | 0.65 | 0.76 | 0.63 | 1.10 |
| 5.65 | 0 | 1.84 | 1.08 | 0.65 | 0.82 | 0 | 0 | 1.12 | 0.80 | 0 | 1.32 | 0.90 | 0.81 | 0.76 | 0.95 |
| 5.75 | 0 | 1.32 | 0.90 | 0.76 | 0.98 | 0 | 0 | 1.22 | 1.01 | 0 | 1.37 | 0.98 | 0.89 | 0.84 | 0.83 |
| 5.85 | 0 | 1.50 | 1.13 | 0.94 | 1.28 | 0 | 0 | 1.25 | 1.08 | 0 | 1.49 | 1.10 | 1.04 | 0.99 | 0.79 |
| 5.95 | 0 | 1.52 | 1.07 | 1.12 | 1.58 | 0 | 0 | 1.33 | 1.16 | 0 | 1.62 | 1.17 | 1.11 | 1.12 | 0.71 |

At 625 K:

| r (Å) | Cl–Cl | Cl–Sc | Cl–Fe | Cl–Br | Cl–Tl | Sc–Sc | Sc–Fe | Sc–Br | Sc–Tl | Fe–Fe | Fe–Br | Fe–Tl | Br–Br | Br–Tl | Tl–Tl |
| --- | --- | --- | --- | --- | --- | --- | --- | --- | --- | --- | --- | --- | --- | --- | --- |
| 2.15 | 0 | 0.35 | 0 | 0 | 0 | 0 | 0 | 0 | 0 | 0 | 0.02 | 0 | 0 | 0 | 0 |
| 2.25 | 0 | 4.37 | 0 | 0 | 0 | 0 | 0 | 0.02 | 0 | 0 | 0.81 | 0 | 0 | 0 | 0 |
| 2.35 | 0 | 23.19 | 0 | 0 | 0 | 0 | 0 | 0.08 | 0 | 0 | 5.32 | 0 | 0 | 0 | 0 |
| 2.45 | 0 | 36.77 | 0 | 0 | 0 | 0 | 0 | 1.76 | 0 | 0 | 12.28 | 0 | 0 | 0 | 0 |
| 2.55 | 0 | 25.36 | 0 | 0 | 0 | 0 | 0 | 6.87 | 0 | 0 | 12.31 | 0 | 0 | 0 | 0 |
| 2.65 | 0 | 9.05 | 0 | 0 | 0.05 | 0 | 0 | 9.04 | 0 | 0 | 8.39 | 0 | 0 | 0.01 | 0 |
| 2.75 | 0 | 4.23 | 0 | 0 | 0.41 | 0 | 0 | 6.84 | 0 | 0 | 4.09 | 0 | 0 | 0.12 | 0 |
| 2.85 | 0 | 0.88 | 0 | 0 | 0.93 | 0 | 0 | 3.22 | 0 | 0 | 1.99 | 0 | 0 | 0.60 | 0 |
| 2.95 | 0 | 0.13 | 0 | 0 | 1.75 | 0 | 0 | 1.29 | 0 | 0 | 1.05 | 0 | 0 | 1.40 | 0 |
| 3.05 | 0.35 | 0.12 | 0 | 0.04 | 2.69 | 0 | 0 | 0.45 | 0 | 0 | 0.54 | 0 | 0.02 | 2.41 | 0.01 |
| 3.15 | 0.94 | 0 | 0 | 0.11 | 3.03 | 0 | 0 | 0.08 | 0 | 0 | 0.29 | 0 | 0.11 | 3.28 | 0.01 |
| 3.25 | 3.19 | 0 | 0 | 0.48 | 3.54 | 0 | 0 | 0.01 | 0 | 0 | 0.20 | 0 | 0.31 | 3.71 | 0.05 |
| 3.35 | 5.04 | 0 | 0 | 1.04 | 3.35 | 0 | 0 | 0.01 | 0 | 0 | 0.14 | 0.01 | 0.85 | 3.65 | 0.11 |
| 3.45 | 6.57 | 0 | 0 | 1.90 | 2.87 | 0 | 0 | 0.02 | 0 | 0 | 0.11 | 0 | 1.55 | 3.35 | 0.17 |
| 3.55 | 6.72 | 0 | 0 | 2.47 | 2.72 | 0 | 0 | 0.01 | 0.05 | 0 | 0.11 | 0.04 | 2.14 | 2.84 | 0.32 |
| 3.65 | 5.37 | 0 | 0 | 2.66 | 2.12 | 0 | 0 | 0 | 0.10 | 0 | 0.07 | 0.18 | 2.35 | 2.26 | 0.50 |
| 3.75 | 4.66 | 0 | 0 | 2.72 | 1.90 | 0 | 0 | 0 | 0.24 | 0 | 0.05 | 0.42 | 2.32 | 1.89 | 0.67 |
| 3.85 | 3.10 | 0 | 0 | 2.23 | 1.62 | 0 | 0 | 0 | 0.79 | 0 | 0.04 | 0.92 | 2.17 | 1.42 | 0.76 |
| 3.95 | 3.08 | 0 | 0 | 1.73 | 1.45 | 0 | 0 | 0 | 1.44 | 0 | 0.01 | 1.29 | 1.93 | 1.14 | 0.98 |
| 4.05 | 1.97 | 0 | 0 | 1.38 | 1.06 | 0 | 0 | 0 | 2.27 | 0 | 0.04 | 2.10 | 1.66 | 0.89 | 1.16 |
| 4.15 | 2.15 | 0 | 0 | 1.21 | 0.72 | 0 | 0 | 0 | 2.70 | 0 | 0.02 | 2.76 | 1.46 | 0.66 | 1.27 |
| 4.25 | 1.24 | 0 | 0 | 1.10 | 0.75 | 0 | 0 | 0 | 3.50 | 0 | 0.01 | 3.41 | 1.30 | 0.55 | 1.29 |
| 4.35 | 1.21 | 0 | 0 | 0.86 | 0.52 | 0 | 0 | 0 | 3.43 | 0 | 0.02 | 3.60 | 1.19 | 0.42 | 1.31 |
| 4.45 | 0.77 | 0 | 0 | 0.73 | 0.39 | 0 | 0 | 0 | 3.41 | 0 | 0.02 | 3.84 | 1.08 | 0.34 | 1.33 |
| 4.55 | 0.40 | 0 | 0 | 0.55 | 0.35 | 0 | 0 | 0.02 | 3.26 | 0 | 0.01 | 3.39 | 0.97 | 0.29 | 1.41 |
| 4.65 | 0.18 | 0.03 | 0 | 0.50 | 0.27 | 0 | 0 | 0.01 | 2.98 | 0 | 0.05 | 2.78 | 0.86 | 0.26 | 1.53 |
| 4.75 | 0.05 | 0.02 | 0 | 0.43 | 0.25 | 0 | 0 | 0.12 | 2.64 | 0 | 0.09 | 2.60 | 0.80 | 0.26 | 1.51 |
| 4.85 | 0.05 | 0 | 0 | 0.52 | 0.25 | 0 | 0 | 0.15 | 2.34 | 0 | 0.21 | 2.05 | 0.78 | 0.25 | 1.50 |
| 4.95 | 0 | 0.18 | 0.05 | 0.60 | 0.24 | 0 | 0 | 0.29 | 1.87 | 0 | 0.28 | 1.73 | 0.75 | 0.29 | 1.61 |
| 5.05 | 0.02 | 0.30 | 0.06 | 0.78 | 0.26 | 0 | 0 | 0.45 | 1.57 | 0 | 0.43 | 1.20 | 0.80 | 0.31 | 1.50 |
| 5.15 | 0.02 | 0.64 | 0.15 | 0.81 | 0.26 | 0 | 0 | 0.63 | 1.12 | 0 | 0.71 | 0.99 | 0.79 | 0.37 | 1.61 |
| 5.25 | 0 | 1.21 | 0.20 | 0.75 | 0.30 | 0 | 0 | 0.80 | 0.70 | 0 | 0.92 | 0.86 | 0.78 | 0.38 | 1.49 |
| 5.35 | 0 | 1.32 | 0.36 | 0.58 | 0.34 | 0 | 0 | 0.93 | 0.67 | 0 | 1.04 | 0.69 | 0.76 | 0.48 | 1.28 |
| 5.45 | 0 | 1.34 | 0.57 | 0.52 | 0.39 | 0 | 0 | 1.05 | 0.68 | 0 | 1.19 | 0.69 | 0.76 | 0.54 | 1.28 |
| 5.55 | 0 | 1.47 | 0.82 | 0.53 | 0.61 | 0 | 0 | 1.14 | 0.78 | 0 | 1.26 | 0.75 | 0.79 | 0.65 | 1.16 |
| 5.65 | 0 | 1.42 | 0.89 | 0.63 | 0.68 | 0 | 0 | 1.26 | 0.86 | 0 | 1.34 | 0.88 | 0.81 | 0.72 | 1.03 |
| 5.75 | 0 | 1.55 | 0.79 | 0.72 | 1.04 | 0 | 0 | 1.24 | 0.90 | 0 | 1.37 | 0.95 | 0.94 | 0.86 | 0.89 |
| 5.85 | 0 | 1.60 | 1.05 | 0.89 | 1.27 | 0 | 0 | 1.33 | 1.08 | 0 | 1.60 | 1.07 | 0.97 | 0.99 | 0.81 |
| 5.95 | 0 | 1.37 | 1.02 | 1.12 | 1.44 | 0 | 0 | 1.48 | 0.99 | 0 | 1.58 | 1.05 | 1.06 | 1.14 | 0.79 |

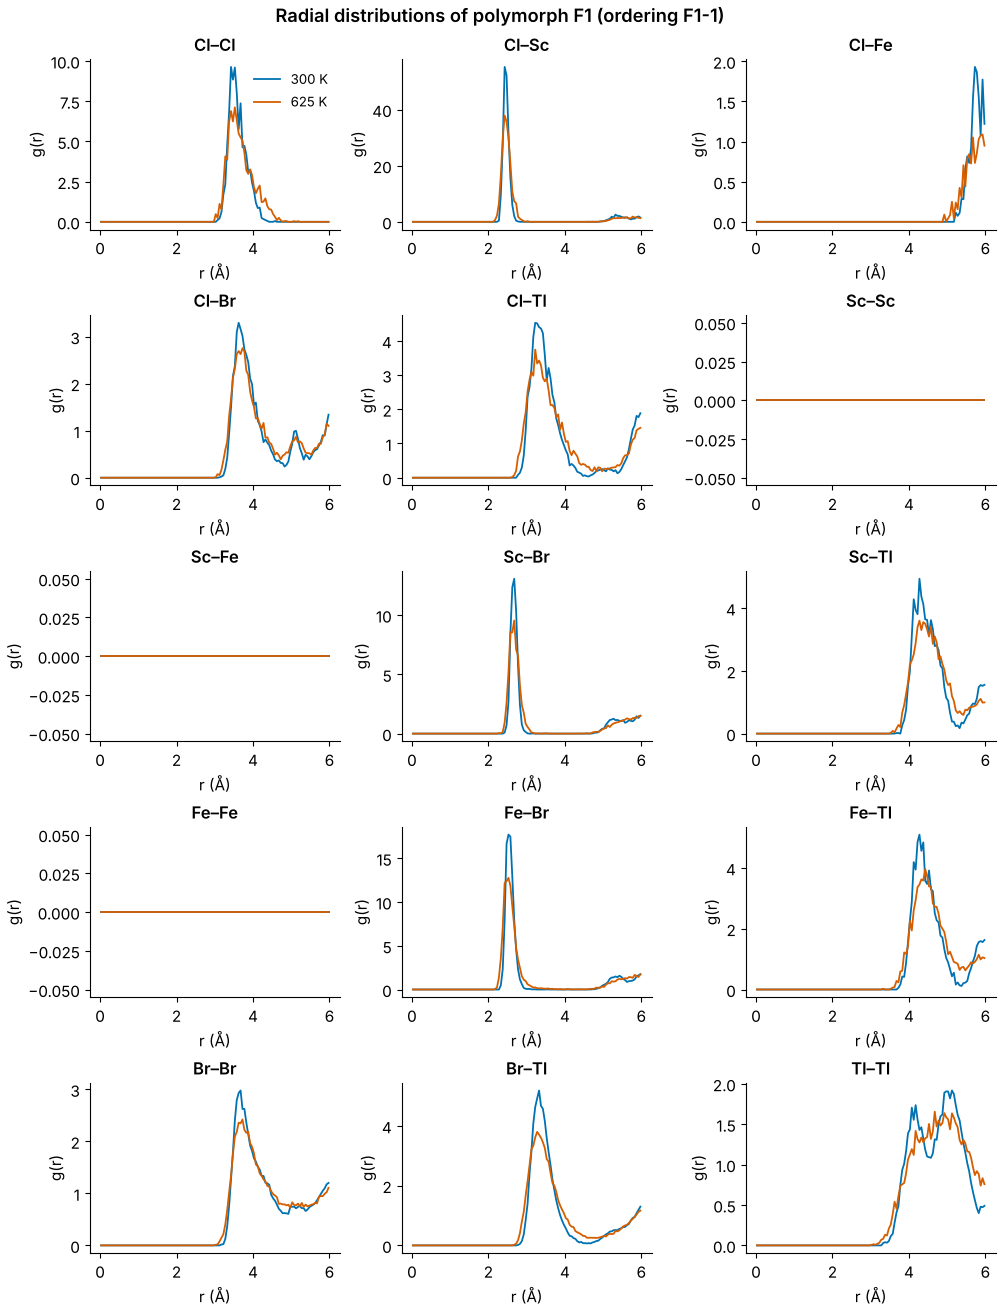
The radial distribution of each pair of elements in polymorph F1 (ordering F1-1), at 300 and 625 K.

The number of neighbours is the integral of 4πr²ρ g(r) out to the minimum after the first peak, on the finer steps. A peak under 0.8 doesn't count, and a pair is left out unless g(r), smoothed, then falls to under 1 and under 0.6 of the peak within the range gathered.

| T (K) | Pair | Peak (Å) | Height | Minimum (Å) | Of the second round the first | Of the first round the second |
| --- | --- | --- | --- | --- | --- | --- |
| 300 | Cl–Cl | 3.43 | 9.6 | 4.75 | 2.00 | 2.00 |
| 375 | Cl–Cl | 3.58 | 9.0 | 4.80 | 2.00 | 2.00 |
| 450 | Cl–Cl | 3.48 | 8.1 | 4.85 | 2.00 | 2.00 |
| 550 | Cl–Cl | 3.62 | 7.8 | 4.95 | 2.00 | 2.00 |
| 625 | Cl–Cl | 3.53 | 7.1 | 5.35 | 2.00 | 2.00 |
| 300 | Cl–Sc | 2.43 | 55.2 | 2.95 | 1.00 | 2.00 |
| 375 | Cl–Sc | 2.43 | 47.7 | 2.90 | 1.00 | 2.00 |
| 450 | Cl–Sc | 2.48 | 45.3 | 3.10 | 1.00 | 2.00 |
| 550 | Cl–Sc | 2.43 | 40.4 | 3.05 | 1.00 | 2.00 |
| 625 | Cl–Sc | 2.43 | 37.9 | 3.20 | 1.00 | 2.00 |
| 300 | Cl–Br | 3.62 | 3.3 | 4.85 | 6.57 | 1.10 |
| 375 | Cl–Br | 3.68 | 3.1 | 4.85 | 6.57 | 1.09 |
| 450 | Cl–Br | 3.73 | 3.2 | 4.80 | 6.43 | 1.07 |
| 550 | Cl–Br | 3.62 | 2.9 | 4.85 | 6.41 | 1.07 |
| 625 | Cl–Br | 3.73 | 2.8 | 4.75 | 6.11 | 1.02 |
| 300 | Cl–Tl | 3.23 | 4.5 | 4.60 | 5.02 | 1.25 |
| 375 | Cl–Tl | 3.23 | 4.3 | 4.55 | 4.99 | 1.25 |
| 450 | Cl–Tl | 3.33 | 4.0 | 4.75 | 5.07 | 1.27 |
| 550 | Cl–Tl | 3.28 | 3.8 | 4.70 | 5.00 | 1.25 |
| 625 | Cl–Tl | 3.23 | 3.7 | 4.75 | 5.01 | 1.25 |
| 300 | Sc–Br | 2.68 | 13.1 | 3.35 | 4.00 | 0.33 |
| 375 | Sc–Br | 2.62 | 12.5 | 3.30 | 4.00 | 0.33 |
| 450 | Sc–Br | 2.62 | 11.6 | 3.30 | 4.00 | 0.33 |
| 550 | Sc–Br | 2.62 | 9.6 | 3.55 | 4.00 | 0.33 |
| 625 | Sc–Br | 2.68 | 9.5 | 3.70 | 4.00 | 0.33 |
| 300 | Sc–Tl | 4.28 | 4.9 | 5.35 | 9.03 | 1.13 |
| 375 | Sc–Tl | 4.33 | 4.6 | 5.35 | 9.02 | 1.13 |
| 450 | Sc–Tl | 4.38 | 4.2 | 5.40 | 9.06 | 1.13 |
| 550 | Sc–Tl | 4.38 | 4.2 | 5.45 | 9.12 | 1.14 |
| 625 | Sc–Tl | 4.28 | 3.6 | 5.40 | 8.96 | 1.12 |
| 300 | Fe–Br | 2.53 | 17.7 | 3.40 | 6.00 | 0.50 |
| 375 | Fe–Br | 2.53 | 17.5 | 3.85 | 6.00 | 0.50 |
| 450 | Fe–Br | 2.58 | 15.4 | 4.05 | 6.00 | 0.50 |
| 550 | Fe–Br | 2.53 | 13.6 | 4.35 | 6.00 | 0.50 |
| 625 | Fe–Br | 2.53 | 12.8 | 4.30 | 5.98 | 0.50 |
| 300 | Fe–Tl | 4.28 | 5.1 | 5.35 | 8.99 | 1.12 |
| 375 | Fe–Tl | 4.38 | 4.5 | 5.40 | 8.97 | 1.12 |
| 450 | Fe–Tl | 4.33 | 4.6 | 5.40 | 8.94 | 1.12 |
| 550 | Fe–Tl | 4.38 | 3.8 | 5.40 | 8.94 | 1.12 |
| 625 | Fe–Tl | 4.42 | 4.0 | 5.45 | 8.98 | 1.12 |
| 300 | Br–Br | 3.68 | 3.0 | 4.85 | 7.35 | 7.35 |
| 375 | Br–Br | 3.73 | 2.8 | 4.90 | 7.41 | 7.41 |
| 450 | Br–Br | 3.68 | 2.8 | 4.90 | 7.32 | 7.32 |
| 550 | Br–Br | 3.62 | 2.6 | 5.45 | 9.30 | 9.30 |
| 625 | Br–Br | 3.73 | 2.4 | 5.45 | 9.25 | 9.25 |
| 300 | Br–Tl | 3.33 | 5.2 | 4.60 | 4.83 | 7.24 |
| 375 | Br–Tl | 3.33 | 4.7 | 4.70 | 4.84 | 7.26 |
| 450 | Br–Tl | 3.28 | 4.3 | 4.70 | 4.85 | 7.27 |
| 550 | Br–Tl | 3.28 | 4.0 | 4.70 | 4.84 | 7.26 |
| 625 | Br–Tl | 3.28 | 3.8 | 4.80 | 4.89 | 7.33 |

#### Vibrational spectra

Each element's spectrum is the power of the Fourier transform of its velocities, in overlapping windows of 4 ps, with the frequencies corrected for the time step. For comparison the 864 harmonic modes of the same box were found at 0 K by finite displacements, up to 9.3 THz, and none is imaginary beyond 0.3i THz. The difference between the two is from expansion and anharmonic motion.

The spectrum of Cl in 1/THz, smoothed by a Gaussian of σ = 0.15 THz, up to 10.6 THz and without the empty rows:

| THz | Harmonic | 300 K | 375 K | 450 K | 550 K | 625 K |
| --- | --- | --- | --- | --- | --- | --- |
| 0.12 | 0.004 | 0.005 | 0.004 | 0.006 | 0.005 | 0.008 |
| 0.38 | 0.011 | 0.017 | 0.016 | 0.020 | 0.018 | 0.022 |
| 0.62 | 0.029 | 0.032 | 0.031 | 0.033 | 0.037 | 0.037 |
| 0.88 | 0.037 | 0.041 | 0.039 | 0.043 | 0.050 | 0.049 |
| 1.12 | 0.034 | 0.053 | 0.051 | 0.062 | 0.068 | 0.070 |
| 1.38 | 0.046 | 0.080 | 0.082 | 0.092 | 0.096 | 0.095 |
| 1.62 | 0.096 | 0.105 | 0.110 | 0.109 | 0.111 | 0.107 |
| 1.88 | 0.131 | 0.110 | 0.114 | 0.111 | 0.117 | 0.109 |
| 2.12 | 0.098 | 0.113 | 0.122 | 0.128 | 0.131 | 0.120 |
| 2.38 | 0.110 | 0.135 | 0.146 | 0.146 | 0.132 | 0.127 |
| 2.62 | 0.211 | 0.138 | 0.138 | 0.130 | 0.114 | 0.117 |
| 2.88 | 0.113 | 0.118 | 0.117 | 0.110 | 0.115 | 0.121 |
| 3.12 | 0.092 | 0.150 | 0.154 | 0.140 | 0.156 | 0.164 |
| 3.38 | 0.273 | 0.257 | 0.235 | 0.203 | 0.207 | 0.219 |
| 3.62 | 0.386 | 0.299 | 0.273 | 0.247 | 0.240 | 0.241 |
| 3.88 | 0.168 | 0.257 | 0.269 | 0.260 | 0.258 | 0.253 |
| 4.12 | 0.265 | 0.290 | 0.314 | 0.304 | 0.280 | 0.286 |
| 4.38 | 0.426 | 0.333 | 0.318 | 0.327 | 0.279 | 0.289 |
| 4.62 | 0.270 | 0.264 | 0.236 | 0.267 | 0.240 | 0.242 |
| 4.88 | 0.105 | 0.193 | 0.176 | 0.199 | 0.188 | 0.177 |
| 5.12 | 0.191 | 0.133 | 0.122 | 0.125 | 0.122 | 0.117 |
| 5.38 | 0.072 | 0.061 | 0.062 | 0.064 | 0.074 | 0.080 |
| 5.62 | 0.004 | 0.040 | 0.047 | 0.054 | 0.072 | 0.076 |
| 5.88 | 0.019 | 0.068 | 0.073 | 0.075 | 0.088 | 0.089 |
| 6.12 | 0.125 | 0.086 | 0.086 | 0.078 | 0.079 | 0.082 |
| 6.38 | 0.093 | 0.053 | 0.056 | 0.047 | 0.051 | 0.051 |
| 6.62 | 0.012 | 0.021 | 0.024 | 0.022 | 0.031 | 0.030 |
| 6.88 | 0.001 | 0.012 | 0.014 | 0.017 | 0.022 | 0.024 |
| 7.12 | 0.004 | 0.012 | 0.013 | 0.016 | 0.020 | 0.023 |
| 7.38 | 0.004 | 0.011 | 0.014 | 0.016 | 0.023 | 0.027 |
| 7.62 | 0.001 | 0.011 | 0.018 | 0.023 | 0.034 | 0.035 |
| 7.88 | 0.000 | 0.018 | 0.031 | 0.044 | 0.053 | 0.055 |
| 8.12 | 0.003 | 0.040 | 0.058 | 0.070 | 0.080 | 0.082 |
| 8.38 | 0.043 | 0.079 | 0.103 | 0.097 | 0.102 | 0.094 |
| 8.62 | 0.083 | 0.115 | 0.124 | 0.105 | 0.095 | 0.076 |
| 8.88 | 0.183 | 0.106 | 0.090 | 0.079 | 0.066 | 0.052 |
| 9.12 | 0.178 | 0.061 | 0.043 | 0.043 | 0.039 | 0.038 |
| 9.38 | 0.072 | 0.027 | 0.022 | 0.022 | 0.025 | 0.028 |
| 9.62 | 0.006 | 0.014 | 0.013 | 0.013 | 0.018 | 0.018 |
| 9.88 | 0.000 | 0.009 | 0.008 | 0.010 | 0.012 | 0.011 |
| 10.12 | 0.000 | 0.005 | 0.005 | 0.006 | 0.008 | 0.007 |
| 10.38 | 0.000 | 0.003 | 0.003 | 0.004 | 0.005 | 0.005 |
| 10.62 | 0.000 | 0.002 | 0.002 | 0.003 | 0.003 | 0.004 |

The spectrum of Sc in 1/THz, smoothed by a Gaussian of σ = 0.15 THz, up to 10.6 THz and without the empty rows:

| THz | Harmonic | 300 K | 375 K | 450 K | 550 K | 625 K |
| --- | --- | --- | --- | --- | --- | --- |
| 0.12 | 0.004 | 0.007 | 0.005 | 0.008 | 0.005 | 0.009 |
| 0.38 | 0.014 | 0.022 | 0.019 | 0.023 | 0.018 | 0.024 |
| 0.62 | 0.032 | 0.038 | 0.033 | 0.037 | 0.033 | 0.036 |
| 0.88 | 0.039 | 0.045 | 0.039 | 0.042 | 0.040 | 0.042 |
| 1.12 | 0.038 | 0.053 | 0.045 | 0.048 | 0.046 | 0.048 |
| 1.38 | 0.039 | 0.065 | 0.063 | 0.061 | 0.054 | 0.054 |
| 1.62 | 0.073 | 0.076 | 0.078 | 0.071 | 0.058 | 0.056 |
| 1.88 | 0.093 | 0.073 | 0.069 | 0.067 | 0.055 | 0.051 |
| 2.12 | 0.066 | 0.057 | 0.056 | 0.059 | 0.049 | 0.048 |
| 2.38 | 0.048 | 0.048 | 0.052 | 0.052 | 0.043 | 0.047 |
| 2.62 | 0.052 | 0.046 | 0.046 | 0.045 | 0.039 | 0.045 |
| 2.88 | 0.033 | 0.045 | 0.046 | 0.047 | 0.043 | 0.045 |
| 3.12 | 0.045 | 0.056 | 0.060 | 0.059 | 0.055 | 0.050 |
| 3.38 | 0.079 | 0.062 | 0.063 | 0.061 | 0.058 | 0.051 |
| 3.62 | 0.046 | 0.047 | 0.046 | 0.045 | 0.046 | 0.044 |
| 3.88 | 0.014 | 0.031 | 0.033 | 0.032 | 0.036 | 0.039 |
| 4.12 | 0.015 | 0.026 | 0.029 | 0.031 | 0.037 | 0.044 |
| 4.38 | 0.013 | 0.032 | 0.038 | 0.046 | 0.051 | 0.058 |
| 4.62 | 0.010 | 0.067 | 0.067 | 0.082 | 0.077 | 0.075 |
| 4.88 | 0.072 | 0.111 | 0.097 | 0.100 | 0.091 | 0.082 |
| 5.12 | 0.167 | 0.097 | 0.085 | 0.074 | 0.074 | 0.072 |
| 5.38 | 0.064 | 0.053 | 0.054 | 0.052 | 0.062 | 0.071 |
| 5.62 | 0.005 | 0.055 | 0.068 | 0.069 | 0.087 | 0.098 |
| 5.88 | 0.037 | 0.116 | 0.128 | 0.110 | 0.124 | 0.134 |
| 6.12 | 0.216 | 0.146 | 0.153 | 0.121 | 0.140 | 0.154 |
| 6.38 | 0.146 | 0.104 | 0.125 | 0.102 | 0.159 | 0.183 |
| 6.62 | 0.015 | 0.125 | 0.158 | 0.143 | 0.206 | 0.222 |
| 6.88 | 0.058 | 0.276 | 0.260 | 0.252 | 0.252 | 0.222 |
| 7.12 | 0.514 | 0.333 | 0.253 | 0.258 | 0.227 | 0.184 |
| 7.38 | 0.432 | 0.195 | 0.145 | 0.159 | 0.152 | 0.149 |
| 7.62 | 0.050 | 0.077 | 0.091 | 0.118 | 0.127 | 0.136 |
| 7.88 | 0.001 | 0.069 | 0.109 | 0.156 | 0.155 | 0.167 |
| 8.12 | 0.010 | 0.129 | 0.178 | 0.213 | 0.209 | 0.230 |
| 8.38 | 0.138 | 0.225 | 0.285 | 0.272 | 0.257 | 0.252 |
| 8.62 | 0.251 | 0.302 | 0.323 | 0.283 | 0.239 | 0.200 |
| 8.88 | 0.484 | 0.272 | 0.228 | 0.205 | 0.164 | 0.134 |
| 9.12 | 0.410 | 0.160 | 0.114 | 0.113 | 0.100 | 0.100 |
| 9.38 | 0.159 | 0.076 | 0.062 | 0.062 | 0.068 | 0.077 |
| 9.62 | 0.014 | 0.044 | 0.041 | 0.042 | 0.051 | 0.052 |
| 9.88 | 0.000 | 0.029 | 0.027 | 0.031 | 0.037 | 0.033 |
| 10.12 | 0.000 | 0.018 | 0.019 | 0.021 | 0.026 | 0.024 |
| 10.38 | 0.000 | 0.013 | 0.015 | 0.015 | 0.020 | 0.021 |
| 10.62 | 0.000 | 0.010 | 0.013 | 0.013 | 0.017 | 0.017 |

The spectrum of Fe in 1/THz, smoothed by a Gaussian of σ = 0.15 THz, up to 10.6 THz and without the empty rows:

| THz | Harmonic | 300 K | 375 K | 450 K | 550 K | 625 K |
| --- | --- | --- | --- | --- | --- | --- |
| 0.12 | 0.006 | 0.009 | 0.010 | 0.013 | 0.012 | 0.020 |
| 0.38 | 0.021 | 0.031 | 0.035 | 0.038 | 0.036 | 0.050 |
| 0.62 | 0.050 | 0.053 | 0.063 | 0.060 | 0.061 | 0.069 |
| 0.88 | 0.060 | 0.062 | 0.071 | 0.071 | 0.071 | 0.068 |
| 1.12 | 0.056 | 0.066 | 0.068 | 0.081 | 0.073 | 0.068 |
| 1.38 | 0.059 | 0.073 | 0.074 | 0.089 | 0.074 | 0.074 |
| 1.62 | 0.085 | 0.081 | 0.084 | 0.087 | 0.075 | 0.076 |
| 1.88 | 0.088 | 0.081 | 0.082 | 0.079 | 0.070 | 0.074 |
| 2.12 | 0.066 | 0.070 | 0.072 | 0.072 | 0.065 | 0.069 |
| 2.38 | 0.049 | 0.058 | 0.065 | 0.064 | 0.064 | 0.063 |
| 2.62 | 0.042 | 0.051 | 0.060 | 0.058 | 0.063 | 0.062 |
| 2.88 | 0.040 | 0.054 | 0.062 | 0.067 | 0.073 | 0.075 |
| 3.12 | 0.056 | 0.075 | 0.088 | 0.100 | 0.102 | 0.110 |
| 3.38 | 0.108 | 0.115 | 0.140 | 0.142 | 0.129 | 0.144 |
| 3.62 | 0.163 | 0.129 | 0.149 | 0.142 | 0.122 | 0.134 |
| 3.88 | 0.110 | 0.093 | 0.099 | 0.100 | 0.091 | 0.098 |
| 4.12 | 0.018 | 0.060 | 0.066 | 0.073 | 0.076 | 0.079 |
| 4.38 | 0.005 | 0.057 | 0.071 | 0.075 | 0.088 | 0.085 |
| 4.62 | 0.004 | 0.084 | 0.101 | 0.096 | 0.117 | 0.117 |
| 4.88 | 0.050 | 0.159 | 0.168 | 0.147 | 0.165 | 0.173 |
| 5.12 | 0.407 | 0.254 | 0.242 | 0.232 | 0.225 | 0.237 |
| 5.38 | 0.445 | 0.312 | 0.303 | 0.312 | 0.287 | 0.274 |
| 5.62 | 0.106 | 0.379 | 0.377 | 0.363 | 0.333 | 0.292 |
| 5.88 | 0.382 | 0.471 | 0.427 | 0.379 | 0.327 | 0.300 |
| 6.12 | 0.776 | 0.437 | 0.353 | 0.334 | 0.278 | 0.259 |
| 6.38 | 0.576 | 0.260 | 0.209 | 0.227 | 0.221 | 0.195 |
| 6.62 | 0.125 | 0.120 | 0.112 | 0.123 | 0.166 | 0.145 |
| 6.88 | 0.006 | 0.065 | 0.068 | 0.070 | 0.116 | 0.106 |
| 7.12 | 0.014 | 0.041 | 0.047 | 0.047 | 0.077 | 0.079 |
| 7.38 | 0.014 | 0.027 | 0.032 | 0.034 | 0.052 | 0.064 |
| 7.62 | 0.002 | 0.019 | 0.024 | 0.027 | 0.038 | 0.053 |
| 7.88 | 0.000 | 0.016 | 0.021 | 0.023 | 0.033 | 0.043 |
| 8.12 | 0.000 | 0.017 | 0.020 | 0.021 | 0.030 | 0.036 |
| 8.38 | 0.000 | 0.017 | 0.020 | 0.022 | 0.027 | 0.031 |
| 8.62 | 0.001 | 0.018 | 0.020 | 0.023 | 0.024 | 0.026 |
| 8.88 | 0.002 | 0.018 | 0.018 | 0.021 | 0.022 | 0.022 |
| 9.12 | 0.002 | 0.016 | 0.016 | 0.017 | 0.019 | 0.020 |
| 9.38 | 0.002 | 0.012 | 0.012 | 0.012 | 0.015 | 0.017 |
| 9.62 | 0.000 | 0.008 | 0.008 | 0.009 | 0.012 | 0.013 |
| 9.88 | 0.000 | 0.006 | 0.006 | 0.007 | 0.010 | 0.010 |
| 10.12 | 0.000 | 0.004 | 0.005 | 0.005 | 0.008 | 0.008 |
| 10.38 | 0.000 | 0.003 | 0.004 | 0.004 | 0.007 | 0.007 |
| 10.62 | 0.000 | 0.003 | 0.003 | 0.004 | 0.006 | 0.006 |

The spectrum of Br in 1/THz, smoothed by a Gaussian of σ = 0.15 THz, up to 10.6 THz and without the empty rows:

| THz | Harmonic | 300 K | 375 K | 450 K | 550 K | 625 K |
| --- | --- | --- | --- | --- | --- | --- |
| 0.12 | 0.010 | 0.017 | 0.015 | 0.022 | 0.019 | 0.030 |
| 0.38 | 0.041 | 0.058 | 0.056 | 0.067 | 0.061 | 0.081 |
| 0.62 | 0.097 | 0.108 | 0.106 | 0.115 | 0.119 | 0.135 |
| 0.88 | 0.120 | 0.141 | 0.136 | 0.146 | 0.166 | 0.172 |
| 1.12 | 0.118 | 0.181 | 0.172 | 0.194 | 0.217 | 0.215 |
| 1.38 | 0.175 | 0.247 | 0.240 | 0.263 | 0.274 | 0.267 |
| 1.62 | 0.286 | 0.300 | 0.299 | 0.303 | 0.298 | 0.292 |
| 1.88 | 0.347 | 0.305 | 0.305 | 0.296 | 0.294 | 0.293 |
| 2.12 | 0.308 | 0.295 | 0.306 | 0.293 | 0.299 | 0.298 |
| 2.38 | 0.331 | 0.300 | 0.315 | 0.301 | 0.296 | 0.291 |
| 2.62 | 0.363 | 0.286 | 0.287 | 0.287 | 0.274 | 0.269 |
| 2.88 | 0.226 | 0.274 | 0.270 | 0.276 | 0.268 | 0.266 |
| 3.12 | 0.273 | 0.303 | 0.304 | 0.295 | 0.286 | 0.282 |
| 3.38 | 0.379 | 0.315 | 0.316 | 0.295 | 0.280 | 0.273 |
| 3.62 | 0.325 | 0.255 | 0.254 | 0.239 | 0.222 | 0.208 |
| 3.88 | 0.169 | 0.155 | 0.159 | 0.154 | 0.140 | 0.132 |
| 4.12 | 0.085 | 0.082 | 0.089 | 0.089 | 0.082 | 0.085 |
| 4.38 | 0.041 | 0.054 | 0.058 | 0.059 | 0.061 | 0.063 |
| 4.62 | 0.018 | 0.052 | 0.052 | 0.052 | 0.056 | 0.054 |
| 4.88 | 0.039 | 0.057 | 0.053 | 0.048 | 0.051 | 0.047 |
| 5.12 | 0.094 | 0.045 | 0.040 | 0.037 | 0.040 | 0.038 |
| 5.38 | 0.032 | 0.025 | 0.024 | 0.026 | 0.030 | 0.031 |
| 5.62 | 0.004 | 0.020 | 0.022 | 0.023 | 0.027 | 0.028 |
| 5.88 | 0.014 | 0.026 | 0.026 | 0.026 | 0.027 | 0.028 |
| 6.12 | 0.043 | 0.028 | 0.025 | 0.023 | 0.023 | 0.024 |
| 6.38 | 0.031 | 0.017 | 0.016 | 0.015 | 0.017 | 0.017 |
| 6.62 | 0.005 | 0.008 | 0.009 | 0.009 | 0.013 | 0.013 |
| 6.88 | 0.001 | 0.008 | 0.008 | 0.008 | 0.011 | 0.010 |
| 7.12 | 0.009 | 0.008 | 0.006 | 0.007 | 0.008 | 0.008 |
| 7.38 | 0.008 | 0.005 | 0.004 | 0.004 | 0.005 | 0.006 |
| 7.62 | 0.001 | 0.002 | 0.002 | 0.003 | 0.004 | 0.004 |
| 7.88 | 0.000 | 0.001 | 0.002 | 0.002 | 0.003 | 0.004 |
| 8.12 | 0.000 | 0.001 | 0.002 | 0.002 | 0.003 | 0.003 |
| 8.38 | 0.000 | 0.001 | 0.002 | 0.002 | 0.002 | 0.003 |
| 8.62 | 0.001 | 0.002 | 0.002 | 0.002 | 0.002 | 0.002 |
| 8.88 | 0.001 | 0.001 | 0.001 | 0.002 | 0.002 | 0.002 |
| 9.12 | 0.001 | 0.001 | 0.001 | 0.001 | 0.001 | 0.002 |
| 9.38 | 0.000 | 0.001 | 0.001 | 0.001 | 0.001 | 0.001 |
| 9.62 | 0.000 | 0.001 | 0.001 | 0.001 | 0.001 | 0.001 |
| 9.88 | 0.000 | 0.000 | 0.000 | 0.001 | 0.001 | 0.001 |
| 10.12 | 0.000 | 0.000 | 0.000 | 0.000 | 0.001 | 0.001 |
| 10.38 | 0.000 | 0.000 | 0.000 | 0.000 | 0.001 | 0.001 |
| 10.62 | 0.000 | 0.000 | 0.000 | 0.000 | 0.001 | 0.001 |

The spectrum of Tl in 1/THz, smoothed by a Gaussian of σ = 0.15 THz, up to 10.6 THz and without the empty rows:

| THz | Harmonic | 300 K | 375 K | 450 K | 550 K | 625 K |
| --- | --- | --- | --- | --- | --- | --- |
| 0.12 | 0.032 | 0.062 | 0.065 | 0.081 | 0.082 | 0.114 |
| 0.38 | 0.162 | 0.252 | 0.280 | 0.302 | 0.304 | 0.367 |
| 0.62 | 0.496 | 0.601 | 0.645 | 0.654 | 0.673 | 0.707 |
| 0.88 | 0.939 | 0.869 | 0.867 | 0.860 | 0.882 | 0.832 |
| 1.12 | 0.883 | 0.796 | 0.746 | 0.735 | 0.739 | 0.677 |
| 1.38 | 0.543 | 0.535 | 0.499 | 0.493 | 0.479 | 0.459 |
| 1.62 | 0.378 | 0.334 | 0.330 | 0.318 | 0.295 | 0.284 |
| 1.88 | 0.246 | 0.203 | 0.203 | 0.190 | 0.174 | 0.166 |
| 2.12 | 0.122 | 0.112 | 0.113 | 0.109 | 0.105 | 0.105 |
| 2.38 | 0.062 | 0.066 | 0.069 | 0.070 | 0.069 | 0.072 |
| 2.62 | 0.049 | 0.045 | 0.047 | 0.047 | 0.046 | 0.048 |
| 2.88 | 0.025 | 0.030 | 0.031 | 0.031 | 0.031 | 0.032 |
| 3.12 | 0.013 | 0.020 | 0.021 | 0.021 | 0.022 | 0.024 |
| 3.38 | 0.011 | 0.014 | 0.016 | 0.016 | 0.017 | 0.018 |
| 3.62 | 0.009 | 0.011 | 0.012 | 0.012 | 0.013 | 0.014 |
| 3.88 | 0.004 | 0.007 | 0.009 | 0.009 | 0.010 | 0.010 |
| 4.12 | 0.002 | 0.005 | 0.006 | 0.006 | 0.007 | 0.008 |
| 4.38 | 0.001 | 0.004 | 0.005 | 0.005 | 0.005 | 0.006 |
| 4.62 | 0.001 | 0.003 | 0.003 | 0.004 | 0.005 | 0.005 |
| 4.88 | 0.000 | 0.003 | 0.003 | 0.003 | 0.004 | 0.004 |
| 5.12 | 0.002 | 0.002 | 0.002 | 0.003 | 0.003 | 0.003 |
| 5.38 | 0.002 | 0.002 | 0.002 | 0.002 | 0.002 | 0.003 |
| 5.62 | 0.000 | 0.001 | 0.002 | 0.002 | 0.002 | 0.002 |
| 5.88 | 0.001 | 0.002 | 0.002 | 0.002 | 0.002 | 0.002 |
| 6.12 | 0.002 | 0.001 | 0.001 | 0.001 | 0.002 | 0.002 |
| 6.38 | 0.001 | 0.001 | 0.001 | 0.001 | 0.001 | 0.001 |
| 6.62 | 0.000 | 0.001 | 0.001 | 0.001 | 0.001 | 0.001 |
| 6.88 | 0.000 | 0.001 | 0.001 | 0.001 | 0.001 | 0.001 |
| 7.12 | 0.001 | 0.001 | 0.001 | 0.001 | 0.001 | 0.001 |
| 7.38 | 0.001 | 0.000 | 0.000 | 0.000 | 0.000 | 0.000 |

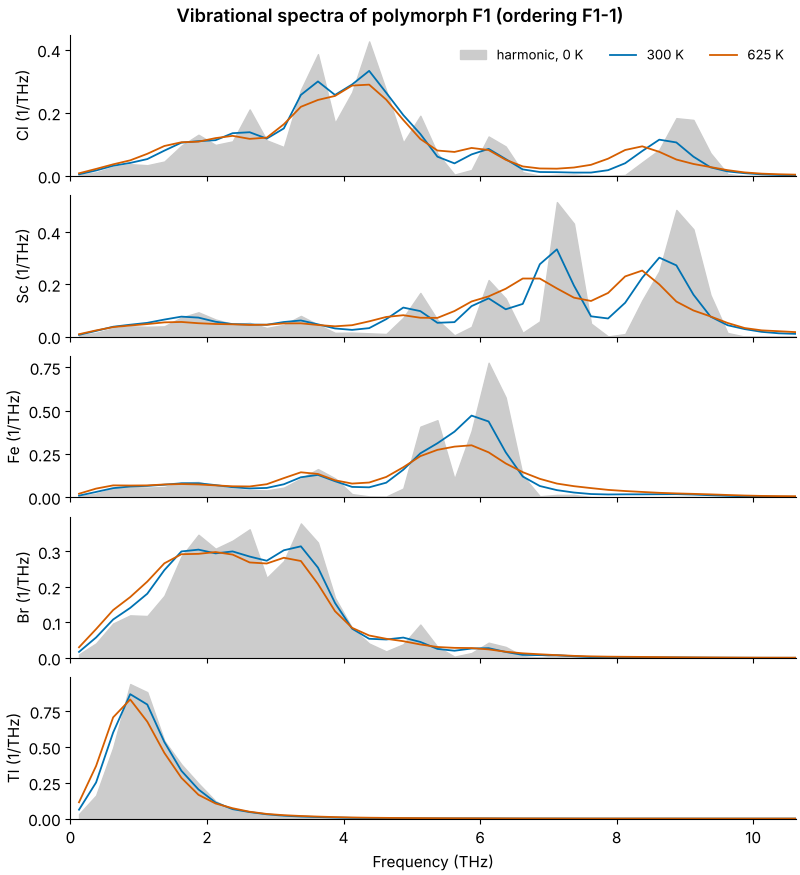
Each element's vibrational spectrum in polymorph F1 (ordering F1-1), from its velocities at 300 and 625 K, over the harmonic spectrum of the same box at 0 K (grey). Each curve has an area of 1.

Each element's mean frequency is the first moment of its spectrum before smoothing, from 0.2 THz to a quarter above the highest harmonic mode. Broad tails count in it, so it can rise while the peaks fall. The table has it in THz, with the error from the scatter between parts of the run, and its change from the harmonic one.

| Element | Harmonic | 300 K | 375 K | 450 K | 550 K | 625 K |
| --- | --- | --- | --- | --- | --- | --- |
| Cl | 4.49 | 4.35 ± 0.03 (−3.3%) | 4.37 ± 0.03 (−2.8%) | 4.37 ± 0.04 (−2.7%) | 4.41 ± 0.03 (−2.0%) | 4.38 ± 0.02 (−2.6%) |
| Sc | 6.64 | 6.39 ± 0.03 (−3.8%) | 6.41 ± 0.06 (−3.6%) | 6.40 ± 0.02 (−3.6%) | 6.45 ± 0.08 (−2.9%) | 6.39 ± 0.05 (−3.8%) |
| Fe | 4.96 | 4.92 ± 0.05 (−0.8%) | 4.81 ± 0.08 (−2.9%) | 4.79 ± 0.07 (−3.4%) | 4.92 ± 0.08 (−0.7%) | 4.87 ± 0.06 (−1.7%) |
| Br | 2.72 | 2.65 ± 0.01 (−2.8%) | 2.65 ± 0.02 (−2.6%) | 2.61 ± 0.02 (−4.1%) | 2.61 ± 0.01 (−4.1%) | 2.59 ± 0.02 (−5.0%) |
| Tl | 1.21 | 1.18 ± 0.01 (−1.9%) | 1.18 ± 0.01 (−2.3%) | 1.17 ± 0.01 (−3.3%) | 1.16 ± 0.01 (−3.6%) | 1.15 ± 0.02 (−4.9%) |

### Over the orderings

Averaged over these orderings, with their spread and their mean error in quadrature, the volume at 300 K is 32.081 ± 0.118 Å³ per atom, the volume's expansion is 154 ± 12 × 10⁻⁶/K and the heat capacity is 3.37 ± 0.08 k per atom.

## The melt of ScTl8FeBr12Cl2

Classical molecular dynamics of the melt in a learned interatomic potential, with diffusion from mean squared displacements and viscosity from the Green–Kubo relation. A melt has no memory of a polymorph, so this holds for the composition. The box holds 288 atoms for 82 ps, so the melt cannot part into two liquids or lose a gas as a real one might, and diffusion in so small a box is somewhat too slow. The nuclei are classical, and the potential has no explicit electrons.

A box of 288 atoms was melted at 1314 K and drawn out into a cube. Copies were run at 1.05, 1.2 and 1.35 times 650 K, a working value that was set from the runs on polymorph F1 and is not a melting point. Each settled for 12 ps and was measured for 20 ps at zero pressure, and then ran for 50 ps at its mean volume with a weak thermostat. The time step was 3 fs.

A run is left out if it swelled to over 2.5 times the volume of the crystal at rest, as when something boils off, or if its volume drifted steadily by over 6% from the first three tenths of the measured stretch to the last three. So is any run hotter than one that swelled.

| T (K) | Volume over the crystal's | Drift (%) | Kept |
| --- | --- | --- | --- |
| 680 | 1.23 ± 0.01 | 0.3 | yes |
| 780 | 1.30 ± 0.02 | -4.2 | yes |
| 880 | 1.32 ± 0.01 | -1.3 | yes |

At 780 K the volume still changed by over 3%, so the values there are rough.

### Density and heat capacity

The enthalpy is measured from the crystal at rest, whose volume is 30.88 Å³ per atom. Errors are from five blocks, and are doubled, since a melt's blocks are correlated. The density is 1.66054 × 115.233/V, where 115.233 is the mean atomic mass.

| T set (K) | T found (K) | Enthalpy (meV/atom) | V (Å³/atom) | Density (g/cm³) |
| --- | --- | --- | --- | --- |
| 680 | 674 | 248.8 ± 3.8 | 37.91 ± 0.27 | 5.047 ± 0.035 |
| 780 | 787 | 288.6 ± 4.9 | 40.23 ± 0.73 | 4.757 ± 0.086 |
| 880 | 899 | 330.5 ± 5.1 | 40.70 ± 0.43 | 4.701 ± 0.050 |

A melt that is still settling, or boiling, shows a drift. These are successive tenths of each measured stretch, as the enthalpy and V.

| Tenth | 680 K | 780 K | 880 K |
| --- | --- | --- | --- |
| 1 | 257.5, 37.69 | 300.8, 41.51 | 334.7, 40.75 |
| 2 | 250.8, 37.85 | 284.4, 41.02 | 330.8, 40.80 |
| 3 | 245.7, 37.34 | 292.9, 40.91 | 337.0, 41.85 |
| 4 | 250.1, 38.16 | 285.9, 40.40 | 340.7, 40.90 |
| 5 | 256.4, 38.64 | 290.7, 40.58 | 326.7, 40.21 |
| 6 | 246.8, 38.21 | 299.1, 40.23 | 321.6, 39.93 |
| 7 | 247.0, 38.04 | 280.7, 39.35 | 334.3, 40.76 |
| 8 | 248.5, 37.80 | 286.9, 39.40 | 325.7, 40.93 |
| 9 | 243.3, 37.53 | 283.1, 39.04 | 321.1, 40.03 |
| 10 | 242.3, 37.87 | 281.2, 39.82 | 332.3, 40.87 |

A straight line's slope is Σ (T − T̄) y / Σ (T − T̄)², with the temperatures found, and its error is from the points' errors or their scatter, whichever is larger. With y = ln V the expansion is 7.99/25313 = 316 ± 121 × 10⁻⁶/K, and with y the enthalpy the heat capacity is 9186/25313 = 0.3629 meV/K per atom, or 4.21 ± 0.33 k.

### Structure

g(r) is the density of one element's atoms at a distance r from another's, over their mean density. It was gathered in steps of 0.05 Å, and is printed in steps of 0.1 Å from the first that isn't empty.

At 680 K:

| r (Å) | Br–Br | Br–Sc | Br–Fe | Br–Cl | Br–Tl | Sc–Sc | Sc–Fe | Sc–Cl | Sc–Tl | Fe–Fe | Fe–Cl | Fe–Tl | Cl–Cl | Cl–Tl | Tl–Tl |
| --- | --- | --- | --- | --- | --- | --- | --- | --- | --- | --- | --- | --- | --- | --- | --- |
| 2.05 | 0 | 0 | 0 | 0 | 0 | 0 | 0 | 0 | 0 | 0 | 0.28 | 0 | 0 | 0 | 0 |
| 2.15 | 0 | 0 | 0.45 | 0 | 0 | 0 | 0 | 0.25 | 0 | 0 | 1.68 | 0 | 0 | 0 | 0 |
| 2.25 | 0.01 | 0.01 | 5.27 | 0 | 0 | 0 | 0 | 5.15 | 0 | 0 | 3.19 | 0 | 0 | 0 | 0 |
| 2.35 | 0.02 | 0.34 | 12.39 | 0 | 0.02 | 0 | 0 | 25.72 | 0 | 0 | 2.72 | 0 | 0 | 0 | 0 |
| 2.45 | 0.02 | 3.03 | 11.77 | 0 | 0.21 | 0 | 0 | 34.81 | 0 | 0 | 1.51 | 0 | 0 | 0 | 0 |
| 2.55 | 0.02 | 8.36 | 6.01 | 0 | 0.36 | 0 | 0 | 22.34 | 0 | 0 | 0.55 | 0 | 0 | 0.11 | 0 |
| 2.65 | 0.01 | 9.52 | 2.49 | 0 | 0.35 | 0 | 0 | 9.89 | 0 | 0 | 0.31 | 0 | 0 | 0.40 | 0 |
| 2.75 | 0.01 | 6.88 | 0.84 | 0 | 0.48 | 0 | 0 | 3.54 | 0 | 0 | 0.09 | 0 | 0.03 | 0.99 | 0 |
| 2.85 | 0.01 | 3.64 | 0.40 | 0.01 | 1.14 | 0 | 0 | 1.23 | 0 | 0 | 0.03 | 0 | 0.06 | 1.82 | 0 |
| 2.95 | 0.01 | 1.66 | 0.18 | 0.02 | 1.89 | 0 | 0 | 0.46 | 0 | 0 | 0.08 | 0 | 0.14 | 2.53 | 0.01 |
| 3.05 | 0.01 | 0.66 | 0.11 | 0.06 | 2.71 | 0 | 0.05 | 0.33 | 0 | 0.10 | 0.08 | 0.03 | 0.66 | 2.79 | 0.03 |
| 3.15 | 0.07 | 0.29 | 0.09 | 0.21 | 3.00 | 0 | 0.05 | 0.07 | 0 | 0.19 | 0.02 | 0.05 | 2.19 | 2.96 | 0.07 |
| 3.25 | 0.20 | 0.15 | 0.15 | 0.58 | 3.02 | 0 | 0 | 0.07 | 0 | 0.18 | 0.09 | 0.07 | 3.73 | 2.73 | 0.15 |
| 3.35 | 0.48 | 0.07 | 0.10 | 1.22 | 2.87 | 0 | 0.13 | 0.02 | 0.01 | 0 | 0.06 | 0.15 | 6.22 | 2.46 | 0.21 |
| 3.45 | 0.89 | 0.04 | 0.13 | 1.77 | 2.47 | 0 | 0.52 | 0 | 0.03 | 0.16 | 0.16 | 0.28 | 6.69 | 1.96 | 0.30 |
| 3.55 | 1.46 | 0.05 | 0.14 | 2.34 | 2.07 | 0 | 0.45 | 0.04 | 0.06 | 0.08 | 0.06 | 0.43 | 6.48 | 1.74 | 0.42 |
| 3.65 | 1.92 | 0.04 | 0.15 | 2.36 | 1.74 | 0.07 | 0.86 | 0 | 0.16 | 0.14 | 0.09 | 0.60 | 5.96 | 1.39 | 0.54 |
| 3.75 | 2.16 | 0.02 | 0.22 | 2.21 | 1.41 | 0.41 | 0.71 | 0.03 | 0.40 | 0.07 | 0.20 | 0.85 | 4.11 | 1.16 | 0.72 |
| 3.85 | 2.29 | 0.02 | 0.17 | 1.94 | 1.25 | 0.64 | 0.90 | 0.03 | 0.75 | 0.06 | 0.16 | 1.12 | 3.16 | 1.05 | 0.80 |
| 3.95 | 2.10 | 0.02 | 0.23 | 1.58 | 1.09 | 1.34 | 0.91 | 0.02 | 1.15 | 0.06 | 0.24 | 1.52 | 2.11 | 0.86 | 0.96 |
| 4.05 | 1.90 | 0.04 | 0.32 | 1.37 | 0.92 | 1.16 | 1.01 | 0.03 | 1.72 | 0 | 0.41 | 1.65 | 1.38 | 0.77 | 1.14 |
| 4.15 | 1.73 | 0.04 | 0.39 | 1.21 | 0.81 | 1.55 | 0.77 | 0.08 | 1.95 | 0.11 | 0.40 | 1.65 | 0.87 | 0.69 | 1.19 |
| 4.25 | 1.52 | 0.05 | 0.44 | 1.13 | 0.76 | 1.16 | 0.45 | 0.16 | 2.47 | 0.11 | 0.57 | 1.86 | 0.84 | 0.65 | 1.21 |
| 4.35 | 1.35 | 0.11 | 0.50 | 0.95 | 0.65 | 0.60 | 0.55 | 0.09 | 2.53 | 0.15 | 0.49 | 1.77 | 0.56 | 0.63 | 1.40 |
| 4.45 | 1.24 | 0.14 | 0.50 | 0.87 | 0.61 | 0.10 | 0.50 | 0.29 | 2.73 | 0.19 | 0.49 | 1.79 | 0.76 | 0.58 | 1.44 |
| 4.55 | 1.11 | 0.20 | 0.57 | 0.82 | 0.58 | 0.09 | 0.64 | 0.42 | 2.50 | 0.18 | 0.62 | 1.70 | 0.59 | 0.58 | 1.45 |
| 4.65 | 1.00 | 0.29 | 0.59 | 0.71 | 0.57 | 0 | 0.33 | 0.56 | 2.34 | 0.17 | 0.58 | 1.71 | 1.00 | 0.60 | 1.51 |
| 4.75 | 0.91 | 0.38 | 0.76 | 0.70 | 0.54 | 0.08 | 0.34 | 0.57 | 2.15 | 0.21 | 0.76 | 1.61 | 1.43 | 0.59 | 1.52 |
| 4.85 | 0.88 | 0.43 | 0.78 | 0.72 | 0.55 | 0 | 0.53 | 0.45 | 1.94 | 0.40 | 0.67 | 1.46 | 1.77 | 0.63 | 1.45 |
| 4.95 | 0.84 | 0.55 | 0.86 | 0.79 | 0.57 | 0 | 0.37 | 0.65 | 1.74 | 0.39 | 0.82 | 1.43 | 2.13 | 0.60 | 1.45 |
| 5.05 | 0.81 | 0.67 | 0.80 | 0.82 | 0.57 | 0 | 0.39 | 0.66 | 1.66 | 0.48 | 0.77 | 1.43 | 1.77 | 0.67 | 1.38 |
| 5.15 | 0.84 | 0.73 | 0.83 | 0.81 | 0.59 | 0 | 0.31 | 0.74 | 1.38 | 0.39 | 0.67 | 1.43 | 1.17 | 0.65 | 1.31 |
| 5.25 | 0.84 | 0.82 | 0.92 | 0.77 | 0.60 | 0 | 0.22 | 0.49 | 1.38 | 0.45 | 0.88 | 1.38 | 0.73 | 0.72 | 1.29 |
| 5.35 | 0.83 | 0.93 | 1.07 | 0.72 | 0.63 | 0 | 0.15 | 0.78 | 1.24 | 0.56 | 1.03 | 1.34 | 0.69 | 0.76 | 1.22 |
| 5.45 | 0.81 | 1.00 | 1.08 | 0.70 | 0.69 | 0 | 0.24 | 0.81 | 1.22 | 0.83 | 1.17 | 1.29 | 0.49 | 0.81 | 1.22 |
| 5.55 | 0.78 | 1.07 | 1.15 | 0.70 | 0.74 | 0 | 0.31 | 0.77 | 1.28 | 0.59 | 1.35 | 1.24 | 0.59 | 0.96 | 1.15 |
| 5.65 | 0.78 | 1.15 | 1.20 | 0.73 | 0.77 | 0.03 | 0.36 | 1.10 | 1.23 | 0.74 | 1.19 | 1.19 | 0.64 | 0.96 | 1.15 |
| 5.75 | 0.79 | 1.25 | 1.26 | 0.79 | 0.84 | 0 | 0.32 | 0.91 | 1.14 | 0.63 | 1.21 | 1.16 | 0.64 | 1.09 | 1.10 |
| 5.85 | 0.83 | 1.33 | 1.25 | 0.80 | 0.91 | 0 | 0.35 | 1.14 | 1.14 | 0.80 | 1.23 | 1.06 | 0.69 | 1.12 | 1.11 |
| 5.95 | 0.85 | 1.39 | 1.34 | 0.92 | 1.01 | 0.03 | 0.43 | 1.31 | 0.99 | 0.97 | 1.40 | 1.05 | 0.73 | 1.14 | 1.10 |

At 780 K:

| r (Å) | Br–Br | Br–Sc | Br–Fe | Br–Cl | Br–Tl | Sc–Sc | Sc–Fe | Sc–Cl | Sc–Tl | Fe–Fe | Fe–Cl | Fe–Tl | Cl–Cl | Cl–Tl | Tl–Tl |
| --- | --- | --- | --- | --- | --- | --- | --- | --- | --- | --- | --- | --- | --- | --- | --- |
| 2.05 | 0 | 0 | 0.01 | 0 | 0 | 0 | 0 | 0 | 0 | 0 | 0 | 0 | 0 | 0 | 0 |
| 2.15 | 0 | 0 | 0.97 | 0 | 0 | 0 | 0 | 0.48 | 0 | 0 | 0 | 0 | 0 | 0 | 0 |
| 2.25 | 0 | 0 | 8.82 | 0 | 0 | 0 | 0 | 8.28 | 0 | 0 | 0.20 | 0 | 0 | 0 | 0 |
| 2.35 | 0 | 0.44 | 17.05 | 0 | 0.01 | 0 | 0 | 31.07 | 0 | 0 | 0.36 | 0 | 0 | 0.01 | 0 |
| 2.45 | 0 | 3.26 | 11.59 | 0 | 0.07 | 0 | 0 | 35.42 | 0 | 0 | 0.21 | 0 | 0 | 0.02 | 0 |
| 2.55 | 0 | 7.82 | 4.34 | 0 | 0.16 | 0 | 0 | 21.90 | 0 | 0 | 0.08 | 0 | 0 | 0.12 | 0 |
| 2.65 | 0 | 9.34 | 1.45 | 0 | 0.24 | 0 | 0 | 11.34 | 0 | 0 | 0.04 | 0 | 0 | 0.54 | 0 |
| 2.75 | 0 | 6.66 | 0.52 | 0 | 0.67 | 0 | 0 | 4.18 | 0 | 0 | 0 | 0 | 0 | 1.17 | 0 |
| 2.85 | 0 | 4.06 | 0.13 | 0 | 1.38 | 0 | 0 | 1.40 | 0 | 0 | 0 | 0 | 0 | 2.02 | 0 |
| 2.95 | 0 | 2.00 | 0.11 | 0.01 | 2.19 | 0 | 0 | 0.49 | 0 | 0 | 0.03 | 0.01 | 0.14 | 2.38 | 0.01 |
| 3.05 | 0.02 | 0.81 | 0.04 | 0.08 | 2.72 | 0 | 0.11 | 0.27 | 0 | 0 | 0 | 0 | 0.62 | 2.81 | 0.03 |
| 3.15 | 0.08 | 0.50 | 0.01 | 0.28 | 2.94 | 0 | 0.10 | 0.08 | 0 | 0 | 0.03 | 0.03 | 2.03 | 2.88 | 0.09 |
| 3.25 | 0.24 | 0.20 | 0.03 | 0.64 | 2.88 | 0.19 | 0 | 0.02 | 0.01 | 0 | 0.10 | 0.08 | 4.16 | 2.71 | 0.17 |
| 3.35 | 0.54 | 0.14 | 0.06 | 1.15 | 2.71 | 0.36 | 0.18 | 0.02 | 0.01 | 0 | 0 | 0.11 | 5.07 | 2.35 | 0.28 |
| 3.45 | 0.93 | 0.10 | 0.03 | 1.71 | 2.34 | 1.10 | 0.25 | 0 | 0.04 | 0 | 0.11 | 0.20 | 7.12 | 1.88 | 0.35 |
| 3.55 | 1.45 | 0.03 | 0.07 | 2.09 | 1.95 | 1.92 | 0.36 | 0.04 | 0.13 | 0 | 0.10 | 0.33 | 6.83 | 1.54 | 0.45 |
| 3.65 | 1.90 | 0.03 | 0.10 | 2.15 | 1.64 | 2.43 | 0.15 | 0.04 | 0.24 | 0.08 | 0.23 | 0.46 | 6.27 | 1.44 | 0.68 |
| 3.75 | 2.11 | 0.05 | 0.15 | 2.13 | 1.45 | 1.86 | 0.68 | 0.02 | 0.46 | 0 | 0.11 | 0.75 | 5.11 | 1.14 | 0.72 |
| 3.85 | 2.21 | 0.03 | 0.15 | 1.81 | 1.23 | 0.48 | 0.41 | 0.03 | 0.87 | 0.07 | 0.17 | 0.81 | 3.92 | 1.08 | 0.84 |
| 3.95 | 2.12 | 0.03 | 0.17 | 1.58 | 1.06 | 0.32 | 0.29 | 0.03 | 1.31 | 0 | 0.22 | 1.10 | 2.81 | 0.92 | 0.95 |
| 4.05 | 1.88 | 0.04 | 0.25 | 1.41 | 0.92 | 0.43 | 0.21 | 0.03 | 1.78 | 0.06 | 0.25 | 1.37 | 1.49 | 0.81 | 1.06 |
| 4.15 | 1.63 | 0.05 | 0.31 | 1.18 | 0.83 | 0.06 | 0.09 | 0.06 | 2.05 | 0.06 | 0.28 | 1.44 | 1.15 | 0.78 | 1.17 |
| 4.25 | 1.47 | 0.07 | 0.38 | 1.04 | 0.76 | 0.17 | 0.20 | 0.07 | 2.42 | 0 | 0.37 | 1.63 | 0.82 | 0.73 | 1.28 |
| 4.35 | 1.25 | 0.08 | 0.35 | 0.96 | 0.70 | 0.11 | 0.21 | 0.07 | 2.63 | 0.05 | 0.39 | 1.46 | 0.75 | 0.71 | 1.31 |
| 4.45 | 1.18 | 0.12 | 0.51 | 0.87 | 0.65 | 0.05 | 0.15 | 0.10 | 2.66 | 0.05 | 0.34 | 1.66 | 0.64 | 0.66 | 1.38 |
| 4.55 | 1.08 | 0.15 | 0.55 | 0.81 | 0.62 | 0 | 0.15 | 0.21 | 2.45 | 0.15 | 0.40 | 1.54 | 0.58 | 0.68 | 1.40 |
| 4.65 | 0.98 | 0.21 | 0.59 | 0.77 | 0.62 | 0.05 | 0.02 | 0.17 | 2.28 | 0.23 | 0.37 | 1.52 | 0.94 | 0.64 | 1.38 |
| 4.75 | 0.93 | 0.26 | 0.77 | 0.79 | 0.59 | 0.04 | 0.11 | 0.40 | 2.11 | 0.22 | 0.56 | 1.43 | 1.22 | 0.57 | 1.41 |
| 4.85 | 0.86 | 0.27 | 0.74 | 0.77 | 0.58 | 0.04 | 0.11 | 0.66 | 1.93 | 0.30 | 0.59 | 1.45 | 1.90 | 0.65 | 1.44 |
| 4.95 | 0.86 | 0.42 | 0.88 | 0.85 | 0.62 | 0.20 | 0.06 | 1.06 | 1.82 | 0.45 | 0.58 | 1.47 | 1.88 | 0.62 | 1.42 |
| 5.05 | 0.85 | 0.47 | 0.82 | 0.90 | 0.62 | 0.08 | 0.22 | 1.06 | 1.62 | 0.48 | 0.51 | 1.48 | 1.39 | 0.66 | 1.33 |
| 5.15 | 0.87 | 0.59 | 0.91 | 0.90 | 0.63 | 0.04 | 0.13 | 1.42 | 1.40 | 0.68 | 0.69 | 1.39 | 1.37 | 0.69 | 1.33 |
| 5.25 | 0.88 | 0.68 | 0.98 | 0.84 | 0.63 | 0.15 | 0.13 | 1.43 | 1.35 | 0.91 | 0.69 | 1.32 | 0.83 | 0.71 | 1.37 |
| 5.35 | 0.85 | 0.78 | 1.09 | 0.80 | 0.66 | 0.14 | 0.05 | 1.61 | 1.31 | 0.56 | 0.79 | 1.28 | 0.69 | 0.77 | 1.28 |
| 5.45 | 0.84 | 0.99 | 1.15 | 0.76 | 0.71 | 0.03 | 0.15 | 1.20 | 1.25 | 0.98 | 0.77 | 1.25 | 0.67 | 0.84 | 1.24 |
| 5.55 | 0.82 | 1.03 | 1.13 | 0.81 | 0.75 | 0.10 | 0.11 | 1.30 | 1.21 | 0.89 | 0.87 | 1.25 | 0.64 | 0.86 | 1.20 |
| 5.65 | 0.79 | 1.06 | 1.30 | 0.78 | 0.81 | 0.13 | 0.19 | 1.33 | 1.22 | 0.95 | 0.77 | 1.10 | 0.89 | 1.01 | 1.17 |
| 5.75 | 0.82 | 1.17 | 1.35 | 0.79 | 0.86 | 0.18 | 0.21 | 1.20 | 1.13 | 1.16 | 0.84 | 1.09 | 0.91 | 1.04 | 1.15 |
| 5.85 | 0.82 | 1.24 | 1.29 | 0.82 | 0.91 | 0.03 | 0.26 | 1.17 | 1.04 | 1.12 | 0.82 | 0.99 | 0.88 | 1.16 | 1.15 |
| 5.95 | 0.86 | 1.34 | 1.30 | 0.85 | 0.99 | 0.11 | 0.31 | 1.09 | 1.08 | 1.62 | 0.92 | 0.95 | 1.10 | 1.18 | 1.12 |

At 880 K:

| r (Å) | Br–Br | Br–Sc | Br–Fe | Br–Cl | Br–Tl | Sc–Sc | Sc–Fe | Sc–Cl | Sc–Tl | Fe–Fe | Fe–Cl | Fe–Tl | Cl–Cl | Cl–Tl | Tl–Tl |
| --- | --- | --- | --- | --- | --- | --- | --- | --- | --- | --- | --- | --- | --- | --- | --- |
| 2.05 | 0 | 0 | 0.02 | 0 | 0 | 0 | 0 | 0 | 0 | 0 | 1.26 | 0 | 0 | 0 | 0 |
| 2.15 | 0.02 | 0 | 1.01 | 0 | 0 | 0 | 0 | 0.98 | 0 | 0 | 6.76 | 0 | 0 | 0 | 0 |
| 2.25 | 0.04 | 0.03 | 6.90 | 0 | 0 | 0 | 0 | 10.51 | 0 | 0 | 9.33 | 0 | 0 | 0 | 0 |
| 2.35 | 0.06 | 0.96 | 13.04 | 0 | 0.01 | 0 | 0 | 29.82 | 0 | 0 | 6.50 | 0 | 0 | 0 | 0 |
| 2.45 | 0.04 | 4.24 | 10.46 | 0 | 0.08 | 0 | 0 | 30.61 | 0 | 0 | 2.83 | 0 | 0 | 0.04 | 0 |
| 2.55 | 0.03 | 8.27 | 5.30 | 0 | 0.17 | 0 | 0 | 21.65 | 0 | 0 | 1.26 | 0 | 0 | 0.13 | 0 |
| 2.65 | 0.02 | 8.72 | 2.11 | 0 | 0.34 | 0 | 0 | 9.76 | 0 | 0 | 0.73 | 0 | 0 | 0.36 | 0 |
| 2.75 | 0.02 | 5.86 | 0.79 | 0.01 | 0.79 | 0 | 0 | 4.23 | 0 | 0 | 0.27 | 0.02 | 0 | 0.88 | 0 |
| 2.85 | 0.01 | 3.35 | 0.32 | 0.01 | 1.63 | 0 | 0 | 2.15 | 0 | 0 | 0.28 | 0.02 | 0.06 | 1.45 | 0.01 |
| 2.95 | 0.02 | 1.60 | 0.15 | 0.05 | 2.33 | 0 | 0 | 1.00 | 0 | 0.12 | 0.06 | 0.01 | 0.49 | 1.84 | 0.02 |
| 3.05 | 0.04 | 0.87 | 0.11 | 0.17 | 2.83 | 0 | 0 | 0.33 | 0.01 | 0.11 | 0.05 | 0.01 | 0.85 | 2.20 | 0.06 |
| 3.15 | 0.11 | 0.37 | 0.08 | 0.43 | 2.89 | 0 | 0.10 | 0.44 | 0.01 | 0.10 | 0.05 | 0.03 | 2.97 | 2.14 | 0.11 |
| 3.25 | 0.31 | 0.23 | 0.08 | 0.75 | 2.83 | 0.10 | 0.10 | 0.24 | 0.02 | 0.10 | 0.19 | 0.11 | 4.17 | 2.00 | 0.21 |
| 3.35 | 0.59 | 0.12 | 0.06 | 1.39 | 2.56 | 0.82 | 0.32 | 0.14 | 0.03 | 0.09 | 0.02 | 0.17 | 5.00 | 1.94 | 0.33 |
| 3.45 | 0.96 | 0.12 | 0.08 | 1.86 | 2.22 | 1.20 | 0.25 | 0.11 | 0.05 | 0.09 | 0.09 | 0.26 | 5.21 | 1.72 | 0.43 |
| 3.55 | 1.36 | 0.10 | 0.10 | 2.09 | 1.89 | 1.94 | 0.44 | 0.04 | 0.13 | 0.33 | 0.10 | 0.53 | 5.21 | 1.40 | 0.53 |
| 3.65 | 1.70 | 0.07 | 0.13 | 2.17 | 1.62 | 1.15 | 0.42 | 0.13 | 0.28 | 0.23 | 0.12 | 0.67 | 5.22 | 1.37 | 0.64 |
| 3.75 | 1.89 | 0.06 | 0.16 | 2.16 | 1.35 | 1.31 | 0.22 | 0.07 | 0.53 | 0.22 | 0.27 | 0.89 | 4.59 | 1.17 | 0.80 |
| 3.85 | 2.00 | 0.05 | 0.20 | 1.90 | 1.27 | 0.82 | 0.31 | 0.10 | 0.72 | 0.28 | 0.38 | 1.15 | 2.99 | 1.07 | 0.85 |
| 3.95 | 1.93 | 0.11 | 0.26 | 1.69 | 1.08 | 0.91 | 0.42 | 0.13 | 1.00 | 0.13 | 0.16 | 1.37 | 2.08 | 0.90 | 1.03 |
| 4.05 | 1.81 | 0.09 | 0.31 | 1.48 | 0.95 | 1.43 | 0.31 | 0.09 | 1.48 | 0.25 | 0.26 | 1.50 | 2.12 | 0.92 | 1.10 |
| 4.15 | 1.65 | 0.10 | 0.29 | 1.27 | 0.85 | 0.83 | 0.27 | 0.18 | 1.71 | 0.24 | 0.25 | 1.58 | 1.68 | 0.76 | 1.13 |
| 4.25 | 1.49 | 0.14 | 0.38 | 1.19 | 0.79 | 0.96 | 0.11 | 0.14 | 1.94 | 0.34 | 0.31 | 1.57 | 1.12 | 0.73 | 1.19 |
| 4.35 | 1.34 | 0.19 | 0.48 | 1.05 | 0.73 | 0.70 | 0.14 | 0.30 | 2.03 | 0 | 0.28 | 1.60 | 0.62 | 0.69 | 1.35 |
| 4.45 | 1.20 | 0.22 | 0.57 | 0.89 | 0.70 | 0.46 | 0.05 | 0.33 | 2.05 | 0.20 | 0.50 | 1.79 | 0.87 | 0.66 | 1.35 |
| 4.55 | 1.09 | 0.30 | 0.56 | 0.78 | 0.66 | 0.59 | 0.17 | 0.39 | 2.12 | 0.25 | 0.33 | 1.77 | 0.79 | 0.65 | 1.36 |
| 4.65 | 1.02 | 0.35 | 0.72 | 0.76 | 0.62 | 0.76 | 0.21 | 0.37 | 2.02 | 0.19 | 0.58 | 1.69 | 1.11 | 0.66 | 1.35 |
| 4.75 | 0.97 | 0.39 | 0.66 | 0.76 | 0.61 | 0.54 | 0.32 | 0.45 | 1.87 | 0.09 | 0.40 | 1.59 | 1.10 | 0.68 | 1.34 |
| 4.85 | 0.94 | 0.53 | 0.75 | 0.80 | 0.59 | 0.48 | 0.13 | 0.58 | 1.91 | 0.26 | 0.62 | 1.46 | 1.30 | 0.72 | 1.35 |
| 4.95 | 0.89 | 0.55 | 0.68 | 0.84 | 0.62 | 1.04 | 0.21 | 1.01 | 1.71 | 0.38 | 0.55 | 1.34 | 1.24 | 0.66 | 1.35 |
| 5.05 | 0.87 | 0.69 | 0.81 | 0.84 | 0.63 | 0.72 | 0.16 | 0.93 | 1.52 | 0.28 | 0.51 | 1.36 | 1.02 | 0.69 | 1.32 |
| 5.15 | 0.87 | 0.75 | 0.91 | 0.93 | 0.64 | 0.66 | 0.12 | 1.02 | 1.46 | 0.35 | 0.67 | 1.41 | 0.80 | 0.73 | 1.29 |
| 5.25 | 0.88 | 0.78 | 0.91 | 0.82 | 0.67 | 0.44 | 0.22 | 0.95 | 1.49 | 0.33 | 0.69 | 1.41 | 0.73 | 0.76 | 1.28 |
| 5.35 | 0.86 | 0.91 | 1.03 | 0.73 | 0.71 | 0.64 | 0.30 | 0.80 | 1.35 | 0.50 | 0.84 | 1.32 | 0.65 | 0.82 | 1.29 |
| 5.45 | 0.84 | 1.03 | 1.14 | 0.73 | 0.73 | 0.34 | 0.27 | 1.06 | 1.39 | 0.69 | 1.03 | 1.35 | 0.38 | 0.84 | 1.25 |
| 5.55 | 0.83 | 1.06 | 1.13 | 0.76 | 0.75 | 0.50 | 0.15 | 0.96 | 1.28 | 0.36 | 0.89 | 1.25 | 0.65 | 0.89 | 1.21 |
| 5.65 | 0.83 | 1.17 | 1.19 | 0.75 | 0.81 | 0.29 | 0.24 | 1.20 | 1.18 | 0.70 | 0.80 | 1.24 | 0.54 | 1.04 | 1.15 |
| 5.75 | 0.83 | 1.22 | 1.29 | 0.82 | 0.86 | 0.15 | 0.31 | 1.10 | 1.17 | 1.02 | 0.91 | 1.10 | 0.61 | 1.02 | 1.14 |
| 5.85 | 0.86 | 1.26 | 1.24 | 0.80 | 0.91 | 0.27 | 0.45 | 1.06 | 1.08 | 1.10 | 0.80 | 1.10 | 0.66 | 1.15 | 1.11 |
| 5.95 | 0.86 | 1.33 | 1.26 | 0.89 | 0.99 | 0.35 | 0.42 | 1.29 | 1.03 | 0.95 | 0.85 | 0.89 | 0.77 | 1.15 | 1.10 |

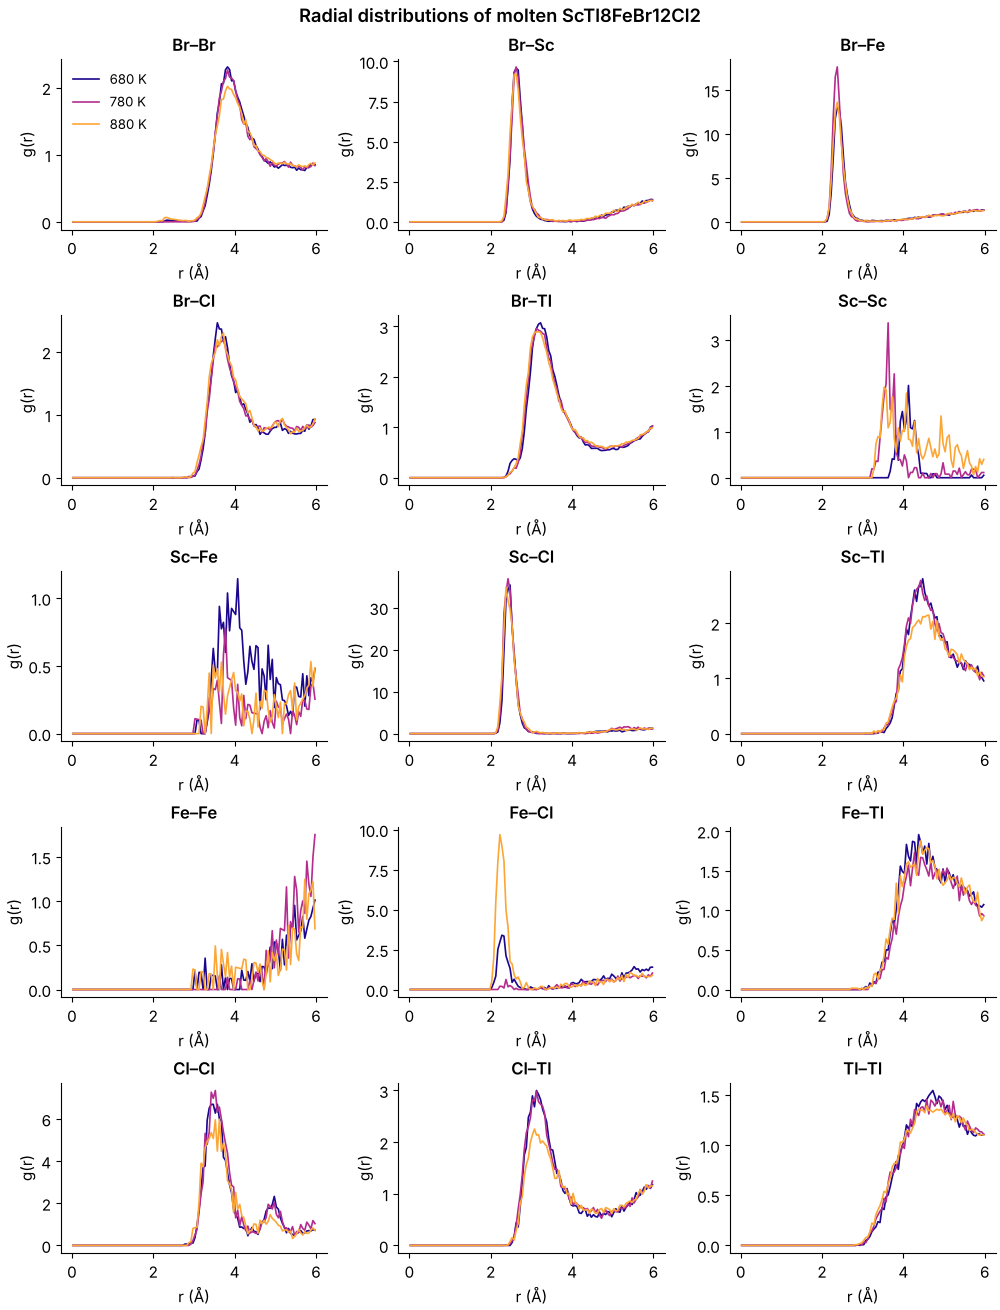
The radial distribution of each pair of elements in molten ScTl8FeBr12Cl2, at 680, 780 and 880 K.

The number of neighbours is the integral of 4πr²ρ g(r) out to the minimum after the first peak, on the finer steps. A peak under 0.8 doesn't count, and a pair is left out unless g(r), smoothed, then falls to under 1 and under 0.6 of the peak within the range gathered.

| T (K) | Pair | Peak (Å) | Height | Minimum (Å) | Of the second round the first | Of the first round the second |
| --- | --- | --- | --- | --- | --- | --- |
| 680 | Br–Br | 3.83 | 2.3 | 5.65 | 9.21 | 9.21 |
| 780 | Br–Br | 3.83 | 2.3 | 5.70 | 8.86 | 8.86 |
| 880 | Br–Br | 3.83 | 2.0 | 5.75 | 8.95 | 8.95 |
| 680 | Br–Sc | 2.62 | 9.6 | 3.85 | 0.35 | 4.15 |
| 780 | Br–Sc | 2.62 | 9.7 | 4.00 | 0.34 | 4.05 |
| 880 | Br–Sc | 2.58 | 9.2 | 3.75 | 0.32 | 3.87 |
| 680 | Br–Fe | 2.38 | 13.0 | 3.20 | 0.33 | 3.94 |
| 780 | Br–Fe | 2.38 | 17.6 | 3.20 | 0.34 | 4.02 |
| 880 | Br–Fe | 2.38 | 13.6 | 3.40 | 0.30 | 3.66 |
| 680 | Br–Cl | 3.58 | 2.5 | 5.55 | 1.35 | 8.09 |
| 780 | Br–Cl | 3.73 | 2.2 | 4.80 | 0.86 | 5.14 |
| 880 | Br–Cl | 3.73 | 2.3 | 5.45 | 1.25 | 7.52 |
| 680 | Br–Tl | 3.23 | 3.1 | 4.80 | 4.33 | 6.50 |
| 780 | Br–Tl | 3.12 | 3.0 | 4.85 | 4.16 | 6.23 |
| 880 | Br–Tl | 3.12 | 2.9 | 4.85 | 4.15 | 6.23 |
| 680 | Sc–Sc | 4.12 | 2.0 | 4.95 | 0.17 | 0.17 |
| 780 | Sc–Sc | 3.62 | 3.4 | 4.65 | 0.17 | 0.17 |
| 880 | Sc–Sc | 3.53 | 2.0 | 3.90 | 0.12 | 0.12 |
| 680 | Sc–Fe | 4.08 | 1.1 | 5.35 | 0.27 | 0.27 |
| 680 | Sc–Cl | 2.48 | 35.4 | 3.70 | 1.77 | 0.88 |
| 780 | Sc–Cl | 2.43 | 36.9 | 3.45 | 1.83 | 0.91 |
| 880 | Sc–Cl | 2.38 | 34.8 | 3.80 | 1.77 | 0.89 |
| 680 | Fe–Cl | 2.27 | 3.4 | 2.90 | 0.15 | 0.08 |
| 880 | Fe–Cl | 2.23 | 9.7 | 3.05 | 0.40 | 0.20 |
| 680 | Cl–Cl | 3.58 | 6.7 | 4.55 | 1.66 | 1.66 |
| 780 | Cl–Cl | 3.53 | 7.3 | 4.50 | 1.67 | 1.67 |
| 880 | Cl–Cl | 3.62 | 6.0 | 4.40 | 1.48 | 1.48 |
| 680 | Cl–Tl | 3.12 | 3.0 | 4.60 | 3.76 | 0.94 |
| 780 | Cl–Tl | 3.12 | 3.0 | 4.75 | 3.83 | 0.96 |
| 880 | Cl–Tl | 3.08 | 2.3 | 4.60 | 3.15 | 0.79 |

The same integral, out to about a covalent bond's length, shows bonds between elements that were given negative nominal charges, which those charges don't allow for. The crystal's are counted for as many atoms. All runs began from one melt, so any beyond the crystal's may have formed while that was made.

| T (K) | Pair | Within (Å) | Bonds in the box |
| --- | --- | --- | --- |
| crystal at rest | Br–Br | 2.75 | 0.0 |
| 680 | Br–Br | 2.75 | 0.7 |
| 880 | Br–Br | 2.75 | 1.4 |

### Diffusion

The mean squared displacement of Br, in Å²:

| Time (ps) | 680 K | 780 K | 880 K |
| --- | --- | --- | --- |
| 0.1 | 0.17 | 0.19 | 0.21 |
| 0.2 | 0.44 | 0.51 | 0.58 |
| 0.3 | 0.66 | 0.79 | 0.91 |
| 0.4 | 0.83 | 1.04 | 1.21 |
| 0.7 | 1.31 | 1.78 | 2.07 |
| 1.2 | 1.92 | 2.82 | 3.29 |
| 1.9 | 2.55 | 4.02 | 4.81 |
| 3.1 | 3.39 | 5.84 | 7.25 |
| 5.0 | 4.59 | 8.53 | 10.80 |
| 7.5 | 6.32 | 12.28 | 15.71 |
| 10.0 | 7.88 | 15.70 | 20.29 |
| 12.5 | 9.34 | 19.23 | 24.96 |
| 15.0 | 10.80 | 22.70 | 29.51 |
| 17.5 | 12.06 | 25.72 | 33.55 |
| 20.0 | 13.29 | 28.20 | 37.56 |

The mean squared displacement of Sc, in Å²:

| Time (ps) | 680 K | 780 K | 880 K |
| --- | --- | --- | --- |
| 0.1 | 0.11 | 0.12 | 0.14 |
| 0.2 | 0.20 | 0.24 | 0.29 |
| 0.3 | 0.27 | 0.34 | 0.40 |
| 0.4 | 0.35 | 0.45 | 0.54 |
| 0.7 | 0.54 | 0.74 | 0.91 |
| 1.2 | 0.78 | 1.16 | 1.44 |
| 1.9 | 1.02 | 1.66 | 2.14 |
| 3.1 | 1.29 | 2.41 | 3.28 |
| 5.0 | 1.71 | 3.46 | 4.96 |
| 7.5 | 2.29 | 4.97 | 7.02 |
| 10.0 | 2.93 | 6.45 | 9.35 |
| 12.5 | 3.49 | 8.12 | 11.72 |
| 15.0 | 4.35 | 9.65 | 13.60 |
| 17.5 | 4.88 | 10.62 | 15.23 |
| 20.0 | 5.46 | 12.00 | 17.43 |

The mean squared displacement of Fe, in Å²:

| Time (ps) | 680 K | 780 K | 880 K |
| --- | --- | --- | --- |
| 0.1 | 0.13 | 0.12 | 0.15 |
| 0.2 | 0.29 | 0.31 | 0.37 |
| 0.3 | 0.42 | 0.46 | 0.55 |
| 0.4 | 0.53 | 0.61 | 0.72 |
| 0.7 | 0.85 | 1.12 | 1.31 |
| 1.2 | 1.25 | 1.77 | 2.11 |
| 1.9 | 1.63 | 2.50 | 3.07 |
| 3.1 | 2.07 | 3.72 | 4.64 |
| 5.0 | 2.50 | 5.46 | 7.06 |
| 7.5 | 3.14 | 8.28 | 10.47 |
| 10.0 | 3.69 | 10.92 | 13.68 |
| 12.5 | 4.14 | 13.74 | 17.05 |
| 15.0 | 4.44 | 17.30 | 20.53 |
| 17.5 | 5.11 | 20.43 | 23.79 |
| 20.0 | 5.72 | 23.44 | 26.77 |

The mean squared displacement of Cl, in Å²:

| Time (ps) | 680 K | 780 K | 880 K |
| --- | --- | --- | --- |
| 0.1 | 0.27 | 0.30 | 0.35 |
| 0.2 | 0.47 | 0.56 | 0.69 |
| 0.3 | 0.61 | 0.78 | 0.97 |
| 0.4 | 0.75 | 0.99 | 1.28 |
| 0.7 | 1.09 | 1.51 | 2.04 |
| 1.2 | 1.54 | 2.23 | 3.13 |
| 1.9 | 1.99 | 3.12 | 4.45 |
| 3.1 | 2.59 | 4.55 | 6.73 |
| 5.0 | 3.45 | 6.69 | 9.72 |
| 7.5 | 4.88 | 9.82 | 13.59 |
| 10.0 | 5.99 | 12.44 | 17.54 |
| 12.5 | 7.28 | 15.85 | 21.49 |
| 15.0 | 8.90 | 18.29 | 24.81 |
| 17.5 | 9.50 | 20.15 | 27.89 |
| 20.0 | 10.44 | 22.74 | 30.96 |

The mean squared displacement of Tl, in Å²:

| Time (ps) | 680 K | 780 K | 880 K |
| --- | --- | --- | --- |
| 0.1 | 0.08 | 0.09 | 0.10 |
| 0.2 | 0.27 | 0.31 | 0.35 |
| 0.3 | 0.52 | 0.60 | 0.68 |
| 0.4 | 0.77 | 0.90 | 1.03 |
| 0.7 | 1.40 | 1.75 | 2.02 |
| 1.2 | 2.08 | 2.83 | 3.36 |
| 1.9 | 2.77 | 4.11 | 4.97 |
| 3.1 | 3.72 | 6.06 | 7.60 |
| 5.0 | 5.19 | 8.97 | 11.65 |
| 7.5 | 7.29 | 12.95 | 17.21 |
| 10.0 | 9.18 | 16.85 | 22.38 |
| 12.5 | 11.05 | 20.80 | 27.80 |
| 15.0 | 12.81 | 24.69 | 33.55 |
| 17.5 | 14.54 | 28.22 | 39.14 |
| 20.0 | 15.99 | 31.71 | 44.89 |

D is a sixth of the slope between a tenth and four tenths of the run, with an error from resampling the atoms. The table has it in 10⁻⁵ cm²/s, which is a tenth of an Å²/ps.

| Element | 680 K | 780 K | 880 K |
| --- | --- | --- | --- |
| Br | 0.96 ± 0.06 | 2.21 ± 0.13 | 2.97 ± 0.18 |
| Sc | 0.42 ± 0.08 | 0.95 ± 0.20 | 1.38 ± 0.13 |
| Fe | 0.34 ± 0.06 | 2.01 ± 0.43 | 2.20 ± 0.37 |
| Cl | 0.79 ± 0.13 | 1.77 ± 0.25 | 2.36 ± 0.26 |
| Tl | 1.20 ± 0.09 | 2.53 ± 0.20 | 3.67 ± 0.24 |

### Ionic conductivity

If the ions moved independently with their nominal charges, σ would be Σ N q² D / (V kT), which is 16.02 S/cm when q is in e, D in Å²/ps, V in Å³ and kT in eV. At 680 K that is 16.02 × (144 × 1² × 0.0961 + 12 × 3² × 0.0424 + 12 × 3² × 0.0340 + 24 × 1² × 0.0787 + 96 × 1² × 0.1200)/(10918 × 0.0586) = 0.89 S/cm. Ions that are bound in a complex move together and carry less. So the second value uses the growth of the squared total dipole, Σ q r, between 1 and 3 ps, in the place of 6 t Σ N q² D. Its error is from five blocks.

| T (K) | Independent (S/cm) | Dipole's growth over 6 t V (e²/Å ps) | Together (S/cm) |
| --- | --- | --- | --- |
| 680 | 0.89 ± 0.04 | 2.91e-3 ± 4.36e-4 | 0.80 ± 0.12 |
| 780 | 1.90 ± 0.12 | 3.19e-3 ± 1.07e-3 | 0.76 ± 0.25 |
| 880 | 2.21 ± 0.10 | 4.49e-3 ± 1.65e-3 | 0.95 ± 0.35 |

### Viscosity

The viscosity is V/kT times the integral of a shear stress's correlation with itself. Five independent shear stresses were followed, each in two halves of the run, and the error is the standard error of those ten. The table has the integral in mPa s against its upper limit.

| Limit (ps) | 680 K | 780 K | 880 K |
| --- | --- | --- | --- |
| 0.2 | 0.80 ± 0.03 | 0.70 ± 0.06 | 0.67 ± 0.02 |
| 0.4 | 1.10 ± 0.05 | 0.99 ± 0.09 | 0.93 ± 0.05 |
| 0.6 | 1.28 ± 0.07 | 1.18 ± 0.13 | 1.05 ± 0.09 |
| 0.8 | 1.44 ± 0.12 | 1.32 ± 0.18 | 1.11 ± 0.12 |
| 1.0 | 1.60 ± 0.16 | 1.44 ± 0.23 | 1.13 ± 0.17 |
| 1.2 | 1.73 ± 0.18 | 1.51 ± 0.26 | 1.17 ± 0.21 |
| 1.4 | 1.82 ± 0.21 | 1.62 ± 0.29 | 1.24 ± 0.25 |
| 1.6 | 1.90 ± 0.24 | 1.73 ± 0.33 | 1.33 ± 0.28 |
| 1.8 | 2.01 ± 0.27 | 1.82 ± 0.35 | 1.38 ± 0.30 |
| 2.0 | 2.03 ± 0.29 | 1.90 ± 0.37 | 1.44 ± 0.33 |
| 2.2 | 2.04 ± 0.30 | 1.95 ± 0.40 | 1.44 ± 0.36 |
| 2.4 | 2.04 ± 0.33 | 1.95 ± 0.42 | 1.36 ± 0.40 |
| 2.6 | 2.05 ± 0.36 | 1.94 ± 0.44 | 1.32 ± 0.44 |
| 2.8 | 1.99 ± 0.38 | 1.94 ± 0.44 | 1.30 ± 0.46 |
| 3.0 | 1.97 ± 0.41 | 1.98 ± 0.47 | 1.33 ± 0.47 |
| 3.2 | 1.98 ± 0.45 | 1.99 ± 0.49 | 1.38 ± 0.49 |
| 3.4 | 1.98 ± 0.48 | 2.03 ± 0.51 | 1.41 ± 0.50 |
| 3.6 | 1.99 ± 0.51 | 2.07 ± 0.53 | 1.45 ± 0.50 |
| 3.8 | 2.00 ± 0.53 | 2.16 ± 0.55 | 1.46 ± 0.52 |
| 4.0 | 2.05 ± 0.54 | 2.17 ± 0.57 | 1.45 ± 0.53 |

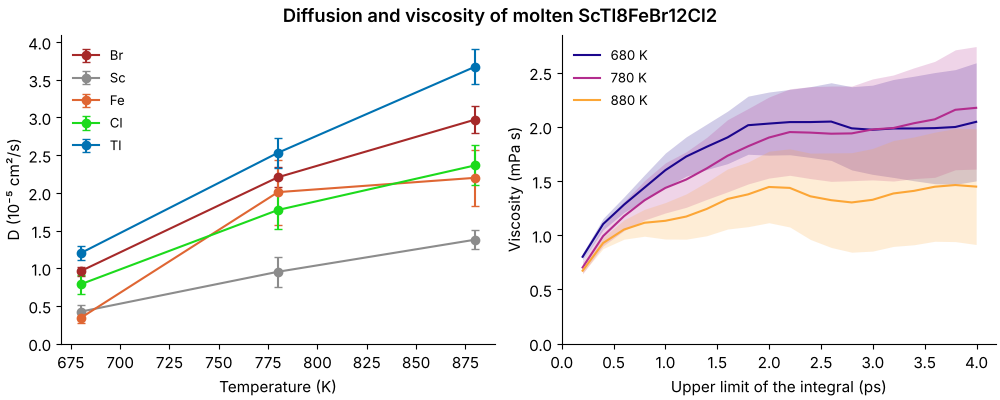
Each element's diffusion coefficient in molten ScTl8FeBr12Cl2 against temperature (left), and the Green–Kubo integral of its shear stress with its standard error (right). Its noise grows with the limit, so a viscosity is read from the first stretch that rises by under 15%, if there is one, and leaves out any later drift.

Noise grows with the limit, so the value taken is the mean over the first stretch, from 0.6, 1, 1.4 or 2 ps to twice that, in which the integral rises by under 15%. Half that stretch's change is added to its error in quadrature. Failing such a stretch the last is used, and gives only a lower limit if the rise is larger than the error. At 680 K it is 1.99 ± 0.31 mPa s, from 1.4 to 2.8 ps. At 780 K it is 2.01 ± 0.49 mPa s, from 2 to 4 ps. At 880 K it is 1.12 ± 0.16 mPa s, from 0.6 to 1.2 ps.

## Ion migration in ScTl8FeBr12Cl2, polymorph F1

Barriers to a vacancy's hops by the climbing-image nudged elastic band, and its diffusion by molecular dynamics, in a learned interatomic potential that is given the cell's charge. It asks whether any ion moves easily enough to conduct. Only single vacancies are followed. Interstitials, the cost of making a vacancy, its trapping by dopants, grain boundaries and electronic conduction are left out, and the nuclei are classical. Runs with vacancies were made only for Cl, which needn't be the most mobile ion. One hop of Cl was checked in DFT.

Polymorph F1 has several orderings. Those run were F1-131 (50%), F1-833 (26%) and F1-1 (21%), with the shares that they stand for at 300 K, by which the averages are weighted. No run is long enough for the orderings to come to equilibrium, so each keeps the one that it began with unless atoms are seen to move.

### Ordering F1-131

#### The cell

The hops below are between the numbered atoms of the cell as the potential relaxed it.

Relaxed again in the learned potential, the cell has 48 atoms, with a = 7.073, b = 13.309 and c = 15.751 Å, α = 90.1°, β = 90.2° and γ = 90.9°. Its volume is 30.885 Å³ per atom, 1.2% less than in r²SCAN+rVV10. This is the smallest cell with its shortest edges, and all directions below refer to it.

(This table is printed above, under “Molecular dynamics of ScTl8FeBr12Cl2, polymorph F1”.)

#### Hops of a Cl vacancy

Taking out one Cl ion leaves a cell of charge +1, by the nominal charges, and that was given to the potential. The box was 2×2×1 cells, with 192 sites and a width of 14.1 Å. All energies are differences at one charge. In P1 the cell's 4 Cl sites are of 4 kinds, with 10 distinct hops of up to 6.5 Å. All were calculated. A longer hop, or a way through another element's sites, can be easier, so the barriers below are upper bounds in that respect.

For each hop both ends were relaxed, and a band of seven images between them was relaxed with its highest image climbing to the saddle, until no nudged force was over 0.03 eV/Å. Each band follows, with the moving ion's fractional coordinates. Energies are measured from the lowest point of all the bands, which is the vacancy's lowest form and can lie between two sites. A band can settle on a ridge or fail to converge, so those that failed, and those within 0.25 eV of the highest crossing, were tried twice more from other starts. The lowest is kept.

Hop 1 takes the ion from the site of atom 26 in cell [1 0 0] to that of atom 21. At the highest image its neighbours are Sc at 2.38, Tl at 3.11, Tl at 3.15, Br at 3.35, Br at 3.38, Br at 3.38 Å. The tries that converged had saddles at 0.298, 0.289 and 0.297 eV.

| Path (Å) | x | y | z | Energy (eV) |
| --- | --- | --- | --- | --- |
| 0.00 | 1.431 | 0.810 | 0.572 | 0.051 |
| 0.46 | 1.406 | 0.813 | 0.574 | 0.056 |
| 0.92 | 1.355 | 0.820 | 0.580 | 0.127 |
| 1.38 | 1.297 | 0.827 | 0.585 | 0.230 |
| 1.86 | 1.235 | 0.833 | 0.588 | 0.289 |
| 2.36 | 1.169 | 0.838 | 0.589 | 0.247 |
| 2.88 | 1.104 | 0.841 | 0.588 | 0.129 |
| 3.40 | 1.047 | 0.842 | 0.585 | 0.029 |
| 3.93 | 1.009 | 0.840 | 0.582 | 0.002 |

Hop 2 takes the ion from the site of atom 22 in cell [0 0 0] to that of atom 21. At the highest image its neighbours are Sc at 2.37, Tl at 3.10, Tl at 3.16, Cl at 3.45, Br at 3.50, Br at 3.53 Å. The tries that converged had saddles at 0.136, 0.145 and 0.142 eV.

| Path (Å) | x | y | z | Energy (eV) |
| --- | --- | --- | --- | --- |
| 0.00 | 0.891 | 0.723 | 0.417 | 0.049 |
| 0.46 | 0.890 | 0.737 | 0.430 | 0.052 |
| 0.92 | 0.891 | 0.751 | 0.450 | 0.082 |
| 1.37 | 0.898 | 0.765 | 0.472 | 0.119 |
| 1.82 | 0.908 | 0.778 | 0.496 | 0.136 |
| 2.26 | 0.920 | 0.791 | 0.519 | 0.119 |
| 2.69 | 0.935 | 0.804 | 0.540 | 0.077 |
| 3.13 | 0.951 | 0.815 | 0.559 | 0.045 |
| 3.59 | 0.960 | 0.818 | 0.570 | 0.043 |

Hop 3 takes the ion from the site of atom 28 in cell [1 0 0] to that of atom 22. At the highest image its neighbours are Sc at 2.39, Tl at 3.11, Br at 3.46, Br at 3.52, Tl at 3.72, Br at 3.85 Å. The tries that converged had saddles at 0.226, 0.228 and 0.226 eV.

| Path (Å) | x | y | z | Energy (eV) |
| --- | --- | --- | --- | --- |
| 0.00 | 1.330 | 0.637 | 0.387 | 0.043 |
| 0.42 | 1.297 | 0.641 | 0.383 | 0.046 |
| 0.84 | 1.257 | 0.646 | 0.381 | 0.069 |
| 1.24 | 1.211 | 0.653 | 0.380 | 0.111 |
| 1.65 | 1.160 | 0.660 | 0.381 | 0.166 |
| 2.06 | 1.107 | 0.666 | 0.384 | 0.211 |
| 2.47 | 1.056 | 0.674 | 0.389 | 0.226 |
| 3.02 | 0.995 | 0.687 | 0.393 | 0.211 |
| 3.58 | 0.946 | 0.700 | 0.397 | 0.202 |

Hop 4 takes the ion from the site of atom 28 in cell [0 0 0] to that of atom 26. At the highest image its neighbours are Sc at 2.38, Tl at 3.05, Tl at 3.30, Br at 3.37, Cl at 3.40, Tl at 3.40 Å. The tries that converged had saddles at 0.314, 0.324 and 0.315 eV.

| Path (Å) | x | y | z | Energy (eV) |
| --- | --- | --- | --- | --- |
| 0.00 | 0.351 | 0.636 | 0.381 | 0.001 |
| 0.64 | 0.376 | 0.645 | 0.394 | 0.030 |
| 1.28 | 0.411 | 0.662 | 0.412 | 0.116 |
| 1.90 | 0.441 | 0.688 | 0.432 | 0.224 |
| 2.52 | 0.466 | 0.719 | 0.453 | 0.299 |
| 3.14 | 0.481 | 0.749 | 0.475 | 0.314 |
| 3.90 | 0.483 | 0.779 | 0.509 | 0.289 |
| 4.65 | 0.474 | 0.800 | 0.546 | 0.232 |
| 5.41 | 0.466 | 0.809 | 0.569 | 0.206 |

Hop 5 takes the ion from the site of atom 26 in cell [0 0 0] to that of atom 21. At the highest image its neighbours are Tl at 2.89, Tl at 2.90, Tl at 2.97, Cl at 3.52, Br at 3.70, Br at 3.90 Å. The tries that converged had saddles at 0.886, 0.885 and 0.884 eV.

| Path (Å) | x | y | z | Energy (eV) |
| --- | --- | --- | --- | --- |
| 0.00 | 0.467 | 0.806 | 0.568 | 0.049 |
| 0.64 | 0.492 | 0.807 | 0.566 | 0.088 |
| 1.27 | 0.557 | 0.813 | 0.570 | 0.483 |
| 1.90 | 0.632 | 0.818 | 0.576 | 0.785 |
| 2.52 | 0.713 | 0.817 | 0.577 | 0.884 |
| 3.18 | 0.796 | 0.814 | 0.574 | 0.706 |
| 3.83 | 0.879 | 0.814 | 0.572 | 0.197 |
| 4.48 | 0.943 | 0.828 | 0.581 | 0.026 |
| 5.13 | 0.980 | 0.838 | 0.587 | 0.002 |

Hop 6 takes the ion from the site of atom 28 in cell [0 0 0] to that of atom 22. At the highest image its neighbours are Tl at 2.88, Tl at 2.98, Tl at 3.43, Cl at 3.65, Tl at 3.68, Sc at 3.77 Å. The tries that converged had saddles at 0.936, 0.932 and 0.922 eV.

| Path (Å) | x | y | z | Energy (eV) |
| --- | --- | --- | --- | --- |
| 0.00 | 0.376 | 0.642 | 0.389 | 0.044 |
| 0.70 | 0.412 | 0.648 | 0.395 | 0.069 |
| 1.41 | 0.461 | 0.659 | 0.403 | 0.143 |
| 2.11 | 0.517 | 0.679 | 0.409 | 0.272 |
| 2.82 | 0.598 | 0.698 | 0.408 | 0.669 |
| 3.52 | 0.682 | 0.698 | 0.397 | 0.922 |
| 4.37 | 0.786 | 0.705 | 0.399 | 0.727 |
| 5.24 | 0.873 | 0.707 | 0.406 | 0.244 |
| 6.11 | 0.890 | 0.708 | 0.402 | 0.206 |

Hop 7 takes the ion from the site of atom 26 in cell [0 0 0] to that of atom 22. At the highest image its neighbours are Tl at 2.88, Tl at 2.97, Tl at 3.01, Cl at 3.36, Cl at 3.52, Sc at 3.54 Å. The tries that converged had saddles at 1.035, 1.035 and 1.036 eV.

| Path (Å) | x | y | z | Energy (eV) |
| --- | --- | --- | --- | --- |
| 0.00 | 0.462 | 0.808 | 0.569 | 0.042 |
| 0.92 | 0.482 | 0.801 | 0.543 | 0.113 |
| 1.83 | 0.518 | 0.783 | 0.508 | 0.316 |
| 2.72 | 0.570 | 0.762 | 0.471 | 0.623 |
| 3.60 | 0.663 | 0.752 | 0.448 | 1.035 |
| 4.36 | 0.752 | 0.744 | 0.439 | 0.770 |
| 5.13 | 0.830 | 0.731 | 0.427 | 0.201 |
| 5.89 | 0.869 | 0.717 | 0.410 | 0.030 |
| 6.61 | 0.890 | 0.710 | 0.400 | 0.000 |

Hop 8 takes the ion from the site of atom 28 in cell [1 0 0] to that of atom 21. At the highest image its neighbours are Sc at 2.31, Tl at 3.29, Tl at 3.43, Cl at 3.47, Cl at 3.68, Br at 3.76 Å.

| Path (Å) | x | y | z | Energy (eV) |
| --- | --- | --- | --- | --- |
| 0.00 | 1.382 | 0.629 | 0.379 | 0.050 |
| 2.01 | 1.388 | 0.619 | 0.374 | 0.493 |
| 4.03 | 1.336 | 0.623 | 0.388 | 1.805 |
| 6.04 | 1.220 | 0.620 | 0.434 | 2.047 |
| 8.05 | 1.178 | 0.618 | 0.495 | 2.187 |
| 11.16 | 1.026 | 0.739 | 0.549 | 1.764 |
| 14.26 | 0.994 | 0.829 | 0.587 | 0.069 |
| 17.34 | 1.015 | 0.825 | 0.570 | 0.545 |
| 20.42 | 0.966 | 0.850 | 0.593 | 0.206 |

Hop 9 takes the ion from the site of atom 26 in cell [1 0 0] to that of atom 22. At the highest image its neighbours are Sc at 2.37, Tl at 3.13, Cl at 3.25, Br at 3.41, Tl at 3.52, Cl at 3.53 Å.

| Path (Å) | x | y | z | Energy (eV) |
| --- | --- | --- | --- | --- |
| 0.00 | 1.486 | 0.816 | 0.575 | 0.043 |
| 2.24 | 1.443 | 0.812 | 0.570 | 0.423 |
| 4.48 | 1.368 | 0.803 | 0.576 | 0.766 |
| 6.71 | 1.225 | 0.811 | 0.566 | 1.485 |
| 8.97 | 0.990 | 0.821 | 0.511 | 1.594 |
| 10.82 | 0.897 | 0.769 | 0.436 | 1.280 |
| 12.66 | 0.879 | 0.738 | 0.389 | 0.752 |
| 14.50 | 0.861 | 0.708 | 0.393 | 0.263 |
| 16.34 | 0.866 | 0.711 | 0.392 | 0.002 |

A hop's forward barrier is its saddle less its start, and its backward one the saddle less its end. The last column is the furthest that any other atom ends from where it began, which is large when the hop rearranges its surroundings.

| Hop | Length (Å) | Start (eV) | Saddle (eV) | End (eV) | Forward (eV) | Back (eV) | Steps | Others move (Å) |
| --- | --- | --- | --- | --- | --- | --- | --- | --- |
| 1 | 3.42 | 0.051 | 0.289 | 0.002 | 0.239 | 0.288 | 65 | 0.54 |
| 2 | 3.44 | 0.049 | 0.136 | 0.043 | 0.087 | 0.094 | 55 | 0.50 |
| 3 | 3.51 | 0.043 | 0.226 | 0.202 | 0.182 | 0.023 | 53 | 0.54 |
| 4 | 3.66 | 0.001 | 0.314 | 0.206 | 0.313 | 0.108 | 58 | 0.62 |
| 5 | 3.73 | 0.049 | 0.884 | 0.002 | 0.836 | 0.882 | 55 | 0.50 |
| 6 | 3.83 | 0.044 | 0.922 | 0.206 | 0.878 | 0.716 | 88 | 0.41 |
| 7 | 4.24 | 0.042 | 1.035 | 0.000 | 0.992 | 1.035 | 76 | 0.63 |
| 8 | 4.95 | 0.050 | 2.187 | 0.206 | 2.137 | 1.981 | 263 | 0.70 |
| 9 | 4.95 | 0.043 | 1.594 | 0.002 | 1.550 | 1.592 | 262 | 0.75 |
| 10 | 5.97 | did not converge |  |  |  |  |  |  |

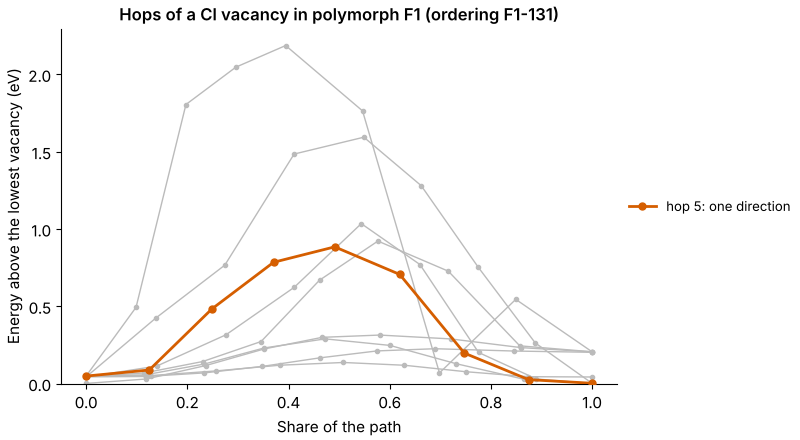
The energy along 9 hops of a Cl vacancy in polymorph F1 (ordering F1-131), with a point for each image of the band. The coloured ones are those that first open a way across the crystal.

The ends also give a vacancy's energy on each kind of site. Where the lowest and highest differ, the vacancy can relax in more than one way.

| Atoms | Lowest end (eV) | Highest end (eV) |
| --- | --- | --- |
| 26 | 0.000 | 0.002 |
| 22 | 0.042 | 0.044 |
| 21 | 0.049 | 0.051 |
| 28 | 0.202 | 0.206 |

An easy hop may only rattle a vacancy between two sites. So the hops and their copies under the symmetry were added in order of their saddles, until they joined a site to its own image in another cell. That saddle, measured from the lowest vacancy, is the barrier to crossing the crystal.

| Crosses | Barrier (eV) | Set by hop |
| --- | --- | --- |
| along [1 0 0] | 0.884 | 5 |

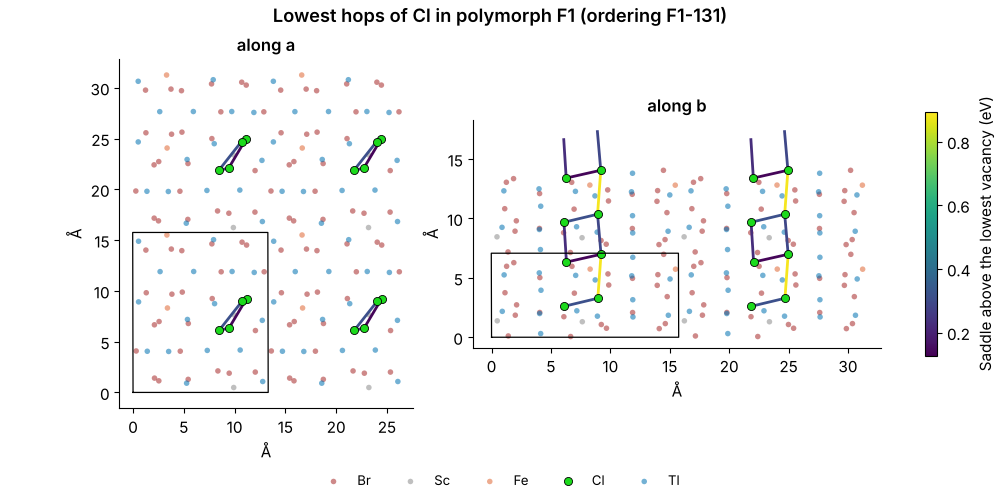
The Cl sites of polymorph F1 (ordering F1-131) (outlined) and the hops between them whose saddles lie at most 0.88 eV above the lowest vacancy, drawn as straight lines and coloured by that height. They cross the crystal along [1 0 0]. The black outline is the smallest cell (a, b, c = 7.07, 13.31, 15.75 Å; α, β, γ = 90°, 90°, 91°), whose axes needn't be the conventional cell's. Hops that overlap in projection may lie at different depths.

A vacancy's strain and charge reach its images, so the limiting hop was found again in 3×2×2 cells (576 sites, 21.2 Å wide). The largest of the changes in a hop's forward barrier, its backward barrier and its saddle's height above the band's lowest point is taken as the error, or 0.01 eV if it's less.

| Hop | The band's energies in the larger box (eV) | Forward and back there (eV) | In the first box (eV) |
| --- | --- | --- | --- |
| 5 | 0.000, 0.042, 0.443, 0.722, 0.812, 0.635, 0.152, -0.023, -0.049 | 0.812, 0.861 | 0.836, 0.882 |

A Cl vacancy crosses the crystal along [1 0 0] over 0.88 ± 0.02 eV. The error is the change in the limiting hop's own barrier in a larger box,
  though a way in more directions may need an earlier row's hop too, and share its error. It leaves out any change in that hop's height above the lowest vacancy, and the potential's own error. No chain of the hops tried crosses it in another direction. Of the 10 bands, 1 did not converge and is left out, so an easier way may exist.

With no vacancies put in, no diffusion of Cl through the framework was resolved in 40 ps at up to 600 K.

#### A check in DFT

Hop 5, which sets a crossing, was found again in 2×1×1 cells (95 atoms, 13.3 Å wide). VASP then gave the energies of its lower end and its saddle in r²SCAN+rVV10+U, at 600 eV on a 1×2×1 mesh, with the same charge and without relaxing again. It had collinear spins with a net moment of 20.0 μB in the small box and U = 2.5 eV on Fe (the U at which r²SCAN+U gives the shell the same moment as HSE06). The forces that DFT finds there show how far the geometries are from its own.

| Point | Energy (eV) | Gap (eV) | Largest force (eV/Å) | Root mean square (eV/Å) | On the ion (eV/Å) |
| --- | --- | --- | --- | --- | --- |
| Lower end | -2570.0602 | 1.50 | 0.108 | 0.065 | 0.079 |
| Saddle | -2569.1759 | 1.46 | 0.116 | 0.069 | 0.053 |

In the potential, that box's band has energies of 0.000, 0.020, 0.376, 0.718, 0.844, 0.705, 0.198, -0.025, -0.056 eV, so its barrier is 0.844 − (-0.056) = 0.900 eV. DFT's is -2569.1759 − (-2570.0602) = 0.884 eV.

For one limiting hop in a box of 95 atoms, r²SCAN+rVV10+U gives 0.88 eV at the potential's geometries, where the potential gives 0.90. This is the hop's own barrier, from its lower end, which in the first box was 0.88 eV.

#### Hops of a Tl vacancy

Taking out one Tl ion leaves a cell of charge -1, by the nominal charges, and that was given to the potential. The box was 2×2×1 cells, with 192 sites and a width of 14.1 Å. All energies are differences at one charge. In P1 the cell's 16 Tl sites are of 16 kinds, with 93 distinct hops of up to 6.5 Å. The shortest, and any others needed to join the sites, were calculated, 68 in all. A longer hop, or a way through another element's sites, can be easier, so the barriers below are upper bounds in that respect.

For each hop both ends were relaxed, and a band of seven images between them was relaxed with its highest image climbing to the saddle, until no nudged force was over 0.03 eV/Å. Each band follows, with the moving ion's fractional coordinates. Energies are measured from the lowest point of all the bands, which is the vacancy's lowest form and can lie between two sites. A band can settle on a ridge or fail to converge, so those that failed, and those within 0.25 eV of the highest crossing, were tried twice more from other starts. The lowest is kept.

Hop 1 takes the ion from the site of atom 45 in cell [0 0 0] to that of atom 34. At the highest image its neighbours are Br at 3.04, Cl at 3.08, Cl at 3.24, Br at 3.25, Cl at 3.39, Sc at 4.01 Å. The tries that converged had saddles at 0.260, 0.259 and 0.258 eV.

| Path (Å) | x | y | z | Energy (eV) |
| --- | --- | --- | --- | --- |
| 0.00 | 0.577 | 0.804 | 0.281 | 0.132 |
| 0.52 | 0.595 | 0.812 | 0.300 | 0.159 |
| 1.03 | 0.612 | 0.824 | 0.326 | 0.228 |
| 1.55 | 0.630 | 0.838 | 0.353 | 0.258 |
| 2.09 | 0.654 | 0.854 | 0.377 | 0.232 |
| 2.62 | 0.680 | 0.873 | 0.399 | 0.181 |
| 3.15 | 0.701 | 0.898 | 0.416 | 0.127 |
| 3.68 | 0.719 | 0.923 | 0.430 | 0.076 |
| 4.22 | 0.726 | 0.940 | 0.438 | 0.070 |

Hop 2 takes the ion from the site of atom 47 in cell [0 0 0] to that of atom 38. At the highest image its neighbours are Br at 3.05, Br at 3.17, Br at 3.17, Br at 3.22, Br at 3.46, Fe at 3.98 Å. The tries that converged had saddles at 0.343, 0.337 and 0.336 eV.

| Path (Å) | x | y | z | Energy (eV) |
| --- | --- | --- | --- | --- |
| 0.00 | 0.431 | 0.192 | 0.770 | 0.195 |
| 0.57 | 0.422 | 0.185 | 0.783 | 0.209 |
| 1.13 | 0.406 | 0.172 | 0.810 | 0.292 |
| 1.68 | 0.389 | 0.158 | 0.839 | 0.336 |
| 2.25 | 0.364 | 0.141 | 0.866 | 0.301 |
| 2.84 | 0.333 | 0.121 | 0.890 | 0.207 |
| 3.44 | 0.302 | 0.096 | 0.911 | 0.098 |
| 4.04 | 0.279 | 0.068 | 0.928 | 0.012 |
| 4.65 | 0.273 | 0.055 | 0.935 | 0.009 |

Hop 3 takes the ion from the site of atom 47 in cell [0 0 0] to that of atom 39. At the highest image its neighbours are Br at 3.03, Br at 3.13, Br at 3.18, Br at 3.26, Br at 3.39, Fe at 3.98 Å. The tries that converged had saddles at 0.275, 0.274 and 0.276 eV.

| Path (Å) | x | y | z | Energy (eV) |
| --- | --- | --- | --- | --- |
| 0.00 | 0.432 | 0.193 | 0.740 | 0.115 |
| 0.54 | 0.417 | 0.184 | 0.721 | 0.145 |
| 1.08 | 0.401 | 0.171 | 0.693 | 0.231 |
| 1.62 | 0.382 | 0.157 | 0.664 | 0.274 |
| 2.15 | 0.358 | 0.142 | 0.640 | 0.247 |
| 2.69 | 0.329 | 0.124 | 0.617 | 0.173 |
| 3.24 | 0.300 | 0.101 | 0.598 | 0.092 |
| 3.79 | 0.276 | 0.075 | 0.584 | 0.022 |
| 4.35 | 0.264 | 0.056 | 0.575 | 0.006 |

Hop 4 takes the ion from the site of atom 46 in cell [0 0 0] to that of atom 41. At the highest image its neighbours are Br at 3.15, Br at 3.18, Br at 3.19, Br at 3.19, Br at 4.26, Br at 4.43 Å. The tries that converged had saddles at 0.440, 0.440 and 0.442 eV.

| Path (Å) | x | y | z | Energy (eV) |
| --- | --- | --- | --- | --- |
| 0.00 | 0.713 | 0.251 | 0.258 | 0.148 |
| 0.52 | 0.684 | 0.237 | 0.259 | 0.163 |
| 1.04 | 0.634 | 0.217 | 0.260 | 0.253 |
| 1.56 | 0.579 | 0.194 | 0.261 | 0.384 |
| 2.08 | 0.521 | 0.171 | 0.260 | 0.440 |
| 2.54 | 0.468 | 0.153 | 0.260 | 0.380 |
| 3.00 | 0.418 | 0.137 | 0.259 | 0.287 |
| 3.46 | 0.372 | 0.125 | 0.259 | 0.229 |
| 3.93 | 0.339 | 0.118 | 0.258 | 0.224 |

Hop 5 takes the ion from the site of atom 40 in cell [0 0 0] to that of atom 33. At the highest image its neighbours are Cl at 3.03, Br at 3.12, Br at 3.19, Br at 3.26, Cl at 3.94, Cl at 3.95 Å. The tries that converged had saddles at 0.683, 0.683 and 0.680 eV.

| Path (Å) | x | y | z | Energy (eV) |
| --- | --- | --- | --- | --- |
| 0.00 | 0.663 | 0.595 | 0.549 | 0.275 |
| 0.57 | 0.635 | 0.584 | 0.544 | 0.300 |
| 1.13 | 0.593 | 0.564 | 0.531 | 0.406 |
| 1.70 | 0.551 | 0.538 | 0.516 | 0.574 |
| 2.28 | 0.508 | 0.506 | 0.502 | 0.680 |
| 2.86 | 0.463 | 0.474 | 0.488 | 0.600 |
| 3.45 | 0.416 | 0.447 | 0.475 | 0.438 |
| 4.04 | 0.369 | 0.426 | 0.465 | 0.335 |
| 4.63 | 0.334 | 0.414 | 0.461 | 0.313 |

Hop 6 takes the ion from the site of atom 45 in cell [0 0 0] to that of atom 35. At the highest image its neighbours are Br at 3.03, Br at 3.16, Br at 3.21, Br at 3.31, Br at 3.40, Sc at 4.00 Å. The tries that converged had saddles at 0.410, 0.419 and 0.418 eV.

| Path (Å) | x | y | z | Energy (eV) |
| --- | --- | --- | --- | --- |
| 0.00 | 0.569 | 0.803 | 0.252 | 0.222 |
| 0.75 | 0.576 | 0.811 | 0.240 | 0.237 |
| 1.49 | 0.597 | 0.828 | 0.204 | 0.360 |
| 2.22 | 0.626 | 0.846 | 0.166 | 0.410 |
| 2.84 | 0.656 | 0.862 | 0.139 | 0.354 |
| 3.46 | 0.690 | 0.885 | 0.115 | 0.254 |
| 4.09 | 0.717 | 0.915 | 0.097 | 0.148 |
| 4.73 | 0.729 | 0.944 | 0.082 | 0.071 |
| 5.38 | 0.733 | 0.948 | 0.078 | 0.070 |

Hop 7 takes the ion from the site of atom 48 in cell [0 0 0] to that of atom 43. At the highest image its neighbours are Cl at 3.10, Br at 3.15, Br at 3.17, Br at 3.20, Cl at 4.36, Cl at 4.37 Å. The tries that converged had saddles at 0.445, 0.441 and 0.441 eV.

| Path (Å) | x | y | z | Energy (eV) |
| --- | --- | --- | --- | --- |
| 0.00 | 0.294 | 0.748 | 0.754 | 0.154 |
| 0.47 | 0.325 | 0.762 | 0.751 | 0.170 |
| 0.96 | 0.371 | 0.781 | 0.749 | 0.256 |
| 1.46 | 0.425 | 0.802 | 0.748 | 0.382 |
| 1.97 | 0.482 | 0.825 | 0.747 | 0.441 |
| 2.42 | 0.533 | 0.843 | 0.747 | 0.390 |
| 2.88 | 0.584 | 0.859 | 0.747 | 0.300 |
| 3.35 | 0.630 | 0.873 | 0.747 | 0.237 |
| 3.83 | 0.667 | 0.884 | 0.749 | 0.232 |

Hop 8 takes the ion from the site of atom 39 in cell [0 1 0] to that of atom 34. At the highest image its neighbours are Cl at 3.02, Br at 3.14, Br at 3.20, Br at 3.29, Br at 3.58, Br at 3.80 Å. The tries that converged had saddles at 0.329, 0.329 and 0.329 eV.

| Path (Å) | x | y | z | Energy (eV) |
| --- | --- | --- | --- | --- |
| 0.00 | 0.298 | 1.032 | 0.555 | 0.132 |
| 0.72 | 0.320 | 1.026 | 0.550 | 0.129 |
| 1.42 | 0.365 | 1.017 | 0.541 | 0.178 |
| 2.12 | 0.429 | 1.007 | 0.528 | 0.270 |
| 2.80 | 0.504 | 0.994 | 0.511 | 0.329 |
| 3.49 | 0.576 | 0.983 | 0.488 | 0.251 |
| 4.17 | 0.637 | 0.975 | 0.473 | 0.153 |
| 4.86 | 0.677 | 0.968 | 0.465 | 0.110 |
| 5.55 | 0.696 | 0.965 | 0.462 | 0.112 |

Hop 9 takes the ion from the site of atom 38 in cell [0 1 −1] to that of atom 35. At the highest image its neighbours are Br at 3.09, Br at 3.10, Br at 3.19, Br at 3.25, Br at 3.77, Br at 3.78 Å. The tries that converged had saddles at 0.519, 0.521 and 0.520 eV.

| Path (Å) | x | y | z | Energy (eV) |
| --- | --- | --- | --- | --- |
| 0.00 | 0.297 | 1.035 | -0.045 | 0.219 |
| 0.76 | 0.306 | 1.033 | -0.044 | 0.211 |
| 1.52 | 0.350 | 1.024 | -0.034 | 0.267 |
| 2.28 | 0.418 | 1.013 | -0.017 | 0.406 |
| 3.05 | 0.500 | 1.001 | 0.007 | 0.519 |
| 3.83 | 0.585 | 0.988 | 0.031 | 0.396 |
| 4.62 | 0.656 | 0.978 | 0.048 | 0.245 |
| 5.40 | 0.700 | 0.969 | 0.058 | 0.187 |
| 6.18 | 0.709 | 0.965 | 0.060 | 0.194 |

Hop 10 takes the ion from the site of atom 42 in cell [0 0 0] to that of atom 33. At the highest image its neighbours are Cl at 3.02, Br at 3.03, Br at 3.12, Cl at 3.33, Br at 3.67, Sc at 4.02 Å. The tries that converged had saddles at 0.544, 0.548 and 0.541 eV.

| Path (Å) | x | y | z | Energy (eV) |
| --- | --- | --- | --- | --- |
| 0.00 | 0.066 | 0.539 | 0.276 | 0.275 |
| 0.62 | 0.078 | 0.537 | 0.283 | 0.277 |
| 1.24 | 0.102 | 0.529 | 0.301 | 0.344 |
| 1.85 | 0.130 | 0.515 | 0.329 | 0.474 |
| 2.48 | 0.158 | 0.498 | 0.360 | 0.541 |
| 3.23 | 0.198 | 0.467 | 0.393 | 0.444 |
| 3.97 | 0.245 | 0.435 | 0.420 | 0.233 |
| 4.72 | 0.284 | 0.417 | 0.438 | 0.121 |
| 5.46 | 0.302 | 0.411 | 0.445 | 0.115 |

Hop 11 takes the ion from the site of atom 37 in cell [0 0 −1] to that of atom 36. At the highest image its neighbours are Br at 3.10, Br at 3.13, Br at 3.16, Br at 3.25, Br at 3.84, Br at 3.90 Å. The tries that converged had saddles at 0.711, 0.709 and 0.708 eV.

| Path (Å) | x | y | z | Energy (eV) |
| --- | --- | --- | --- | --- |
| 0.00 | 0.677 | 0.590 | -0.040 | 0.302 |
| 0.62 | 0.643 | 0.577 | -0.032 | 0.335 |
| 1.23 | 0.599 | 0.557 | -0.018 | 0.459 |
| 1.84 | 0.555 | 0.532 | -0.002 | 0.616 |
| 2.43 | 0.511 | 0.499 | 0.012 | 0.708 |
| 3.07 | 0.462 | 0.465 | 0.025 | 0.605 |
| 3.70 | 0.411 | 0.437 | 0.039 | 0.421 |
| 4.34 | 0.360 | 0.417 | 0.049 | 0.299 |
| 4.97 | 0.323 | 0.404 | 0.054 | 0.271 |

Hop 12 takes the ion from the site of atom 44 in cell [0 0 0] to that of atom 37. At the highest image its neighbours are Br at 3.04, Br at 3.07, Br at 3.12, Br at 3.40, Br at 3.74, Fe at 4.08 Å. The tries that converged had saddles at 0.572, 0.574 and 0.572 eV.

| Path (Å) | x | y | z | Energy (eV) |
| --- | --- | --- | --- | --- |
| 0.00 | 0.936 | 0.461 | 0.768 | 0.272 |
| 0.56 | 0.922 | 0.468 | 0.776 | 0.281 |
| 1.13 | 0.896 | 0.479 | 0.795 | 0.367 |
| 1.70 | 0.871 | 0.494 | 0.822 | 0.503 |
| 2.29 | 0.845 | 0.510 | 0.852 | 0.572 |
| 3.01 | 0.808 | 0.537 | 0.885 | 0.475 |
| 3.71 | 0.767 | 0.568 | 0.912 | 0.261 |
| 4.41 | 0.730 | 0.587 | 0.933 | 0.130 |
| 5.13 | 0.708 | 0.593 | 0.945 | 0.109 |

Hop 13 takes the ion from the site of atom 39 in cell [1 1 0] to that of atom 34. At the highest image its neighbours are Cl at 3.00, Br at 3.05, Br at 3.10, Br at 3.16, Fe at 3.97, Sc at 3.97 Å. The tries that converged had saddles at 0.649, 0.647 and 0.649 eV.

| Path (Å) | x | y | z | Energy (eV) |
| --- | --- | --- | --- | --- |
| 0.00 | 1.207 | 1.038 | 0.561 | 0.132 |
| 0.63 | 1.169 | 1.031 | 0.558 | 0.153 |
| 1.28 | 1.117 | 1.021 | 0.550 | 0.269 |
| 1.94 | 1.052 | 1.009 | 0.533 | 0.498 |
| 2.59 | 0.983 | 0.998 | 0.510 | 0.647 |
| 3.20 | 0.920 | 0.988 | 0.487 | 0.491 |
| 3.81 | 0.861 | 0.978 | 0.469 | 0.262 |
| 4.44 | 0.812 | 0.967 | 0.460 | 0.140 |
| 5.09 | 0.772 | 0.961 | 0.456 | 0.112 |

Hop 14 takes the ion from the site of atom 44 in cell [0 0 0] to that of atom 40. At the highest image its neighbours are Br at 3.02, Br at 3.06, Br at 3.10, Br at 3.38, Br at 3.65, Fe at 4.03 Å. The tries that converged had saddles at 0.669, 0.668 and 0.668 eV.

| Path (Å) | x | y | z | Energy (eV) |
| --- | --- | --- | --- | --- |
| 0.00 | 0.940 | 0.460 | 0.745 | 0.314 |
| 0.82 | 0.918 | 0.468 | 0.732 | 0.347 |
| 1.64 | 0.886 | 0.487 | 0.698 | 0.534 |
| 2.45 | 0.853 | 0.507 | 0.657 | 0.668 |
| 3.15 | 0.818 | 0.533 | 0.625 | 0.577 |
| 3.84 | 0.775 | 0.563 | 0.599 | 0.360 |
| 4.53 | 0.731 | 0.586 | 0.578 | 0.173 |
| 5.21 | 0.706 | 0.597 | 0.566 | 0.106 |
| 5.87 | 0.692 | 0.600 | 0.562 | 0.113 |

Hop 15 takes the ion from the site of atom 46 in cell [−1 0 0] to that of atom 41. At the highest image its neighbours are Br at 3.08, Br at 3.09, Br at 3.19, Br at 3.27, Br at 4.11, Br at 4.17 Å. The tries that converged had saddles at 0.579, 0.579 and 0.581 eV.

| Path (Å) | x | y | z | Energy (eV) |
| --- | --- | --- | --- | --- |
| 0.00 | -0.199 | 0.256 | 0.256 | 0.148 |
| 0.69 | -0.151 | 0.250 | 0.256 | 0.175 |
| 1.38 | -0.086 | 0.241 | 0.257 | 0.271 |
| 2.09 | -0.012 | 0.222 | 0.258 | 0.443 |
| 2.82 | 0.067 | 0.191 | 0.259 | 0.579 |
| 3.36 | 0.119 | 0.164 | 0.259 | 0.514 |
| 3.91 | 0.167 | 0.139 | 0.258 | 0.363 |
| 4.48 | 0.212 | 0.120 | 0.258 | 0.246 |
| 5.05 | 0.254 | 0.116 | 0.258 | 0.224 |

Hop 16 takes the ion from the site of atom 48 in cell [1 0 0] to that of atom 43. At the highest image its neighbours are Cl at 3.00, Br at 3.12, Br at 3.21, Br at 3.27, Br at 3.97, Cl at 4.33 Å. The tries that converged had saddles at 0.513, 0.513 and 0.514 eV.

| Path (Å) | x | y | z | Energy (eV) |
| --- | --- | --- | --- | --- |
| 0.00 | 1.195 | 0.745 | 0.754 | 0.153 |
| 0.57 | 1.151 | 0.750 | 0.754 | 0.169 |
| 1.14 | 1.100 | 0.756 | 0.752 | 0.225 |
| 1.71 | 1.044 | 0.766 | 0.750 | 0.319 |
| 2.27 | 0.984 | 0.785 | 0.747 | 0.437 |
| 2.83 | 0.924 | 0.810 | 0.747 | 0.513 |
| 3.49 | 0.864 | 0.842 | 0.747 | 0.440 |
| 4.15 | 0.813 | 0.871 | 0.748 | 0.290 |
| 4.81 | 0.770 | 0.889 | 0.749 | 0.228 |

Hop 17 takes the ion from the site of atom 46 in cell [−1 0 0] to that of atom 42. At the highest image its neighbours are Br at 3.09, Br at 3.11, Br at 3.27, Br at 3.31, Br at 4.48, Br at 4.51 Å. The tries that converged had saddles at 0.487, 0.486 and 0.486 eV.

| Path (Å) | x | y | z | Energy (eV) |
| --- | --- | --- | --- | --- |
| 0.00 | -0.220 | 0.272 | 0.256 | 0.117 |
| 0.70 | -0.209 | 0.276 | 0.255 | 0.105 |
| 1.40 | -0.194 | 0.305 | 0.254 | 0.163 |
| 2.10 | -0.188 | 0.352 | 0.254 | 0.356 |
| 2.80 | -0.183 | 0.403 | 0.254 | 0.486 |
| 3.69 | -0.160 | 0.462 | 0.254 | 0.390 |
| 4.58 | -0.076 | 0.495 | 0.255 | 0.327 |
| 5.47 | -0.002 | 0.518 | 0.257 | 0.244 |
| 6.36 | 0.034 | 0.532 | 0.260 | 0.225 |

Hop 18 takes the ion from the site of atom 42 in cell [0 0 0] to that of atom 36. At the highest image its neighbours are Br at 3.00, Br at 3.06, Br at 3.08, Br at 3.43, Br at 3.75, Sc at 4.12 Å. The tries that converged had saddles at 0.661, 0.662 and 0.663 eV.

| Path (Å) | x | y | z | Energy (eV) |
| --- | --- | --- | --- | --- |
| 0.00 | 0.057 | 0.537 | 0.249 | 0.302 |
| 0.64 | 0.072 | 0.531 | 0.240 | 0.312 |
| 1.27 | 0.091 | 0.516 | 0.217 | 0.410 |
| 1.91 | 0.115 | 0.501 | 0.188 | 0.575 |
| 2.54 | 0.144 | 0.484 | 0.156 | 0.661 |
| 3.33 | 0.187 | 0.453 | 0.121 | 0.520 |
| 4.10 | 0.236 | 0.422 | 0.092 | 0.260 |
| 4.87 | 0.277 | 0.406 | 0.072 | 0.130 |
| 5.64 | 0.298 | 0.401 | 0.065 | 0.119 |

Hop 19 takes the ion from the site of atom 48 in cell [1 0 0] to that of atom 44. At the highest image its neighbours are Br at 3.07, Br at 3.09, Br at 3.24, Br at 3.39, Br at 4.49, Br at 4.52 Å. The tries that converged had saddles at 0.549, 0.548 and 0.548 eV.

| Path (Å) | x | y | z | Energy (eV) |
| --- | --- | --- | --- | --- |
| 0.00 | 1.228 | 0.727 | 0.756 | 0.109 |
| 0.73 | 1.207 | 0.721 | 0.757 | 0.101 |
| 1.46 | 1.189 | 0.691 | 0.759 | 0.182 |
| 2.21 | 1.180 | 0.640 | 0.759 | 0.418 |
| 2.96 | 1.171 | 0.586 | 0.758 | 0.548 |
| 3.84 | 1.151 | 0.527 | 0.757 | 0.438 |
| 4.72 | 1.060 | 0.495 | 0.756 | 0.351 |
| 5.60 | 0.988 | 0.474 | 0.756 | 0.252 |
| 6.48 | 0.963 | 0.467 | 0.756 | 0.229 |

Hop 20 takes the ion from the site of atom 38 in cell [1 1 −1] to that of atom 35. At the highest image its neighbours are Br at 3.05, Br at 3.09, Br at 3.10, Br at 3.19, Fe at 3.94, Sc at 3.98 Å. The tries that converged had saddles at 0.825, 0.825 and 0.824 eV.

| Path (Å) | x | y | z | Energy (eV) |
| --- | --- | --- | --- | --- |
| 0.00 | 1.236 | 1.040 | -0.051 | 0.222 |
| 0.67 | 1.191 | 1.035 | -0.046 | 0.241 |
| 1.34 | 1.135 | 1.025 | -0.037 | 0.371 |
| 2.00 | 1.071 | 1.013 | -0.020 | 0.632 |
| 2.67 | 1.002 | 1.000 | 0.004 | 0.824 |
| 3.34 | 0.934 | 0.988 | 0.028 | 0.652 |
| 4.01 | 0.868 | 0.976 | 0.048 | 0.365 |
| 4.69 | 0.812 | 0.967 | 0.059 | 0.220 |
| 5.34 | 0.767 | 0.962 | 0.063 | 0.190 |

Hop 21 takes the ion from the site of atom 47 in cell [0 1 0] to that of atom 43. At the highest image its neighbours are Br at 2.98, Br at 3.00, Br at 3.05, Tl at 3.74, Tl at 3.76, Br at 4.25 Å. The tries that converged had saddles at 0.822, 0.822 and 0.821 eV.

| Path (Å) | x | y | z | Energy (eV) |
| --- | --- | --- | --- | --- |
| 0.00 | 0.453 | 1.195 | 0.756 | 0.152 |
| 0.72 | 0.485 | 1.176 | 0.756 | 0.190 |
| 1.42 | 0.521 | 1.145 | 0.756 | 0.341 |
| 2.11 | 0.544 | 1.100 | 0.756 | 0.637 |
| 2.80 | 0.563 | 1.051 | 0.756 | 0.821 |
| 3.59 | 0.592 | 0.998 | 0.756 | 0.588 |
| 4.36 | 0.633 | 0.954 | 0.755 | 0.254 |
| 5.12 | 0.680 | 0.922 | 0.753 | 0.053 |
| 5.87 | 0.726 | 0.908 | 0.751 | 0.005 |

Hop 22 takes the ion from the site of atom 45 in cell [0 −1 0] to that of atom 41. At the highest image its neighbours are Br at 3.00, Br at 3.01, Br at 3.02, Tl at 3.69, Tl at 3.74, Br at 4.20 Å. The tries that converged had saddles at 0.927, 0.930 and 0.927 eV.

| Path (Å) | x | y | z | Energy (eV) |
| --- | --- | --- | --- | --- |
| 0.00 | 0.549 | -0.198 | 0.264 | 0.148 |
| 0.75 | 0.528 | -0.183 | 0.263 | 0.184 |
| 1.51 | 0.493 | -0.149 | 0.261 | 0.359 |
| 2.28 | 0.469 | -0.101 | 0.260 | 0.713 |
| 3.03 | 0.450 | -0.047 | 0.261 | 0.927 |
| 3.88 | 0.422 | 0.011 | 0.261 | 0.660 |
| 4.71 | 0.382 | 0.058 | 0.259 | 0.304 |
| 5.54 | 0.326 | 0.089 | 0.258 | 0.104 |
| 6.36 | 0.286 | 0.097 | 0.257 | 0.073 |

Hop 23 takes the ion from the site of atom 45 in cell [−1 0 0] to that of atom 42. At the highest image its neighbours are Cl at 2.94, Cl at 3.03, Br at 3.06, Br at 3.14, Br at 4.48, Br at 4.49 Å. The tries that converged had saddles at 0.545, 0.544 and 0.544 eV.

| Path (Å) | x | y | z | Energy (eV) |
| --- | --- | --- | --- | --- |
| 0.00 | -0.415 | 0.784 | 0.265 | 0.116 |
| 0.73 | -0.387 | 0.768 | 0.267 | 0.135 |
| 1.47 | -0.346 | 0.724 | 0.269 | 0.357 |
| 2.21 | -0.316 | 0.673 | 0.270 | 0.544 |
| 3.16 | -0.283 | 0.610 | 0.271 | 0.318 |
| 4.10 | -0.273 | 0.566 | 0.267 | 0.172 |
| 5.05 | -0.170 | 0.555 | 0.259 | 0.222 |
| 6.00 | -0.043 | 0.553 | 0.259 | 0.135 |
| 6.95 | 0.036 | 0.558 | 0.263 | 0.069 |

Hop 24 takes the ion from the site of atom 43 in cell [0 0 0] to that of atom 34. At the highest image its neighbours are Cl at 2.96, Cl at 2.99, Br at 3.01, Br at 3.25, Tl at 3.60, Br at 3.76 Å.

| Path (Å) | x | y | z | Energy (eV) |
| --- | --- | --- | --- | --- |
| 0.00 | 0.734 | 0.901 | 0.746 | 0.132 |
| 0.86 | 0.717 | 0.902 | 0.734 | 0.210 |
| 1.73 | 0.693 | 0.909 | 0.708 | 0.428 |
| 2.61 | 0.669 | 0.929 | 0.672 | 0.784 |
| 3.50 | 0.649 | 0.957 | 0.629 | 1.003 |
| 4.56 | 0.648 | 0.971 | 0.573 | 0.846 |
| 5.63 | 0.677 | 0.971 | 0.516 | 0.527 |
| 6.72 | 0.708 | 0.966 | 0.472 | 0.233 |
| 7.80 | 0.737 | 0.956 | 0.453 | 0.153 |

Hop 25 takes the ion from the site of atom 48 in cell [0 0 0] to that of atom 40. At the highest image its neighbours are Br at 2.95, Cl at 3.00, Br at 3.14, Br at 3.29, Sc at 4.18, Tl at 4.25 Å. The tries that converged had saddles at 0.834, 0.833 and 0.833 eV.

| Path (Å) | x | y | z | Energy (eV) |
| --- | --- | --- | --- | --- |
| 0.00 | 0.254 | 0.732 | 0.751 | 0.315 |
| 0.93 | 0.317 | 0.708 | 0.740 | 0.370 |
| 1.87 | 0.367 | 0.658 | 0.726 | 0.618 |
| 2.79 | 0.417 | 0.605 | 0.706 | 0.775 |
| 3.71 | 0.482 | 0.592 | 0.663 | 0.833 |
| 4.41 | 0.533 | 0.594 | 0.631 | 0.724 |
| 5.08 | 0.586 | 0.599 | 0.600 | 0.475 |
| 5.75 | 0.643 | 0.604 | 0.574 | 0.273 |
| 6.41 | 0.680 | 0.607 | 0.559 | 0.228 |

Hop 26 takes the ion from the site of atom 47 in cell [0 0 0] to that of atom 44. At the highest image its neighbours are Br at 3.04, Br at 3.05, Br at 3.11, Br at 3.12, Br at 3.80, Br at 3.90 Å. The tries that converged had saddles at 0.401, 0.402 and 0.401 eV.

| Path (Å) | x | y | z | Energy (eV) |
| --- | --- | --- | --- | --- |
| 0.00 | 0.459 | 0.205 | 0.755 | 0.109 |
| 1.08 | 0.493 | 0.207 | 0.755 | 0.123 |
| 2.18 | 0.612 | 0.207 | 0.756 | 0.341 |
| 3.29 | 0.756 | 0.228 | 0.757 | 0.302 |
| 4.40 | 0.836 | 0.257 | 0.757 | 0.261 |
| 5.52 | 0.870 | 0.332 | 0.757 | 0.401 |
| 6.42 | 0.895 | 0.394 | 0.757 | 0.156 |
| 7.30 | 0.922 | 0.434 | 0.756 | 0.000 |
| 8.18 | 0.929 | 0.441 | 0.756 | 0.005 |

Hop 27 takes the ion from the site of atom 45 in cell [0 0 0] to that of atom 42. At the highest image its neighbours are Cl at 2.99, Br at 3.10, Br at 3.15, Br at 3.15, Br at 3.59, Cl at 3.80 Å. The tries that converged had saddles at 0.421, 0.423 and 0.423 eV.

| Path (Å) | x | y | z | Energy (eV) |
| --- | --- | --- | --- | --- |
| 0.00 | 0.547 | 0.789 | 0.264 | 0.120 |
| 1.01 | 0.538 | 0.786 | 0.264 | 0.107 |
| 2.02 | 0.454 | 0.789 | 0.261 | 0.243 |
| 3.04 | 0.332 | 0.782 | 0.260 | 0.421 |
| 4.11 | 0.206 | 0.754 | 0.261 | 0.320 |
| 5.18 | 0.161 | 0.726 | 0.262 | 0.325 |
| 6.26 | 0.128 | 0.649 | 0.264 | 0.361 |
| 7.34 | 0.096 | 0.584 | 0.264 | 0.086 |
| 8.43 | 0.071 | 0.562 | 0.263 | 0.070 |

Hop 28 takes the ion from the site of atom 46 in cell [0 0 0] to that of atom 36. At the highest image its neighbours are Br at 2.97, Br at 3.06, Br at 3.12, Br at 3.22, Fe at 4.18, Tl at 4.31 Å. The tries that converged had saddles at 0.825, 0.825 and 0.825 eV.

| Path (Å) | x | y | z | Energy (eV) |
| --- | --- | --- | --- | --- |
| 0.00 | 0.750 | 0.269 | 0.251 | 0.303 |
| 0.73 | 0.703 | 0.288 | 0.243 | 0.342 |
| 1.47 | 0.662 | 0.328 | 0.234 | 0.508 |
| 2.23 | 0.623 | 0.371 | 0.222 | 0.651 |
| 2.99 | 0.573 | 0.406 | 0.197 | 0.729 |
| 3.78 | 0.519 | 0.410 | 0.162 | 0.825 |
| 4.68 | 0.450 | 0.407 | 0.119 | 0.650 |
| 5.58 | 0.370 | 0.401 | 0.082 | 0.316 |
| 6.48 | 0.310 | 0.395 | 0.061 | 0.225 |

Hop 29 takes the ion from the site of atom 41 in cell [0 1 0] to that of atom 35. At the highest image its neighbours are Br at 2.95, Br at 3.03, Br at 3.11, Tl at 3.71, Br at 3.89, Tl at 3.89 Å.

| Path (Å) | x | y | z | Energy (eV) |
| --- | --- | --- | --- | --- |
| 0.00 | 0.290 | 1.103 | 0.255 | 0.217 |
| 0.84 | 0.346 | 1.097 | 0.244 | 0.275 |
| 1.67 | 0.403 | 1.078 | 0.224 | 0.517 |
| 2.51 | 0.458 | 1.057 | 0.197 | 0.857 |
| 3.33 | 0.509 | 1.031 | 0.161 | 1.070 |
| 4.19 | 0.568 | 1.006 | 0.122 | 0.833 |
| 5.04 | 0.634 | 0.989 | 0.093 | 0.461 |
| 5.89 | 0.696 | 0.972 | 0.074 | 0.204 |
| 6.73 | 0.737 | 0.962 | 0.069 | 0.148 |

Hop 30 takes the ion from the site of atom 48 in cell [0 0 0] to that of atom 37. At the highest image its neighbours are Br at 2.96, Br at 3.07, Br at 3.15, Br at 3.22, Tl at 4.21, Sc at 4.24 Å. The tries that converged had saddles at 0.772, 0.775 and 0.774 eV.

| Path (Å) | x | y | z | Energy (eV) |
| --- | --- | --- | --- | --- |
| 0.00 | 0.256 | 0.732 | 0.761 | 0.273 |
| 0.80 | 0.303 | 0.712 | 0.770 | 0.305 |
| 1.60 | 0.344 | 0.668 | 0.779 | 0.495 |
| 2.40 | 0.384 | 0.620 | 0.789 | 0.640 |
| 3.21 | 0.436 | 0.583 | 0.814 | 0.687 |
| 4.03 | 0.493 | 0.584 | 0.850 | 0.772 |
| 4.90 | 0.560 | 0.589 | 0.891 | 0.634 |
| 5.79 | 0.637 | 0.596 | 0.928 | 0.320 |
| 6.68 | 0.691 | 0.599 | 0.951 | 0.230 |

Hop 31 takes the ion from the site of atom 47 in cell [1 0 0] to that of atom 44. At the highest image its neighbours are Br at 3.01, Br at 3.01, Br at 3.09, Br at 3.10, Br at 4.46, Br at 4.56 Å. The tries that converged had saddles at 0.607, 0.607 and 0.606 eV.

| Path (Å) | x | y | z | Energy (eV) |
| --- | --- | --- | --- | --- |
| 0.00 | 1.431 | 0.208 | 0.756 | 0.110 |
| 0.77 | 1.392 | 0.230 | 0.756 | 0.149 |
| 1.52 | 1.349 | 0.273 | 0.756 | 0.401 |
| 2.27 | 1.320 | 0.325 | 0.756 | 0.606 |
| 3.19 | 1.289 | 0.388 | 0.756 | 0.340 |
| 4.11 | 1.280 | 0.435 | 0.756 | 0.146 |
| 5.05 | 1.171 | 0.442 | 0.756 | 0.215 |
| 6.00 | 1.041 | 0.446 | 0.755 | 0.099 |
| 6.95 | 0.955 | 0.447 | 0.756 | 0.003 |

Hop 32 takes the ion from the site of atom 41 in cell [0 1 0] to that of atom 34. At the highest image its neighbours are Br at 2.95, Br at 3.02, Br at 3.16, Tl at 3.62, Tl at 3.77, Br at 3.91 Å.

| Path (Å) | x | y | z | Energy (eV) |
| --- | --- | --- | --- | --- |
| 0.00 | 0.289 | 1.102 | 0.260 | 0.135 |
| 0.80 | 0.340 | 1.096 | 0.271 | 0.193 |
| 1.62 | 0.395 | 1.078 | 0.292 | 0.428 |
| 2.45 | 0.450 | 1.056 | 0.321 | 0.774 |
| 3.28 | 0.504 | 1.030 | 0.358 | 0.988 |
| 4.10 | 0.561 | 1.008 | 0.396 | 0.765 |
| 4.93 | 0.625 | 0.991 | 0.425 | 0.425 |
| 5.75 | 0.688 | 0.974 | 0.443 | 0.204 |
| 6.55 | 0.732 | 0.961 | 0.449 | 0.149 |

Hop 33 takes the ion from the site of atom 46 in cell [0 0 0] to that of atom 33. At the highest image its neighbours are Br at 2.96, Br at 3.09, Br at 3.14, Cl at 3.18, Tl at 4.19, Tl at 4.21 Å. The tries that converged had saddles at 0.776, 0.776 and 0.775 eV.

| Path (Å) | x | y | z | Energy (eV) |
| --- | --- | --- | --- | --- |
| 0.00 | 0.750 | 0.268 | 0.261 | 0.274 |
| 0.81 | 0.697 | 0.292 | 0.270 | 0.327 |
| 1.61 | 0.654 | 0.336 | 0.278 | 0.516 |
| 2.40 | 0.615 | 0.383 | 0.288 | 0.666 |
| 3.20 | 0.568 | 0.425 | 0.311 | 0.719 |
| 3.99 | 0.518 | 0.427 | 0.348 | 0.775 |
| 4.87 | 0.458 | 0.421 | 0.390 | 0.643 |
| 5.75 | 0.383 | 0.412 | 0.428 | 0.336 |
| 6.65 | 0.317 | 0.403 | 0.453 | 0.224 |

Hop 34 takes the ion from the site of atom 43 in cell [0 −1 0] to that of atom 39. At the highest image its neighbours are Cl at 2.91, Br at 2.96, Br at 3.10, Tl at 3.56, Tl at 3.72, Cl at 3.73 Å. The tries that converged had saddles at 0.916, 0.920 and 0.913 eV.

| Path (Å) | x | y | z | Energy (eV) |
| --- | --- | --- | --- | --- |
| 0.00 | 0.718 | -0.100 | 0.748 | 0.116 |
| 0.79 | 0.674 | -0.099 | 0.738 | 0.152 |
| 1.59 | 0.627 | -0.087 | 0.712 | 0.349 |
| 2.40 | 0.581 | -0.064 | 0.681 | 0.692 |
| 3.23 | 0.532 | -0.036 | 0.645 | 0.913 |
| 4.09 | 0.464 | -0.012 | 0.610 | 0.742 |
| 4.96 | 0.387 | 0.004 | 0.585 | 0.441 |
| 5.84 | 0.312 | 0.023 | 0.570 | 0.212 |
| 6.73 | 0.257 | 0.038 | 0.566 | 0.154 |

Hop 35 takes the ion from the site of atom 43 in cell [0 −1 0] to that of atom 38. At the highest image its neighbours are Br at 2.96, Br at 3.01, Br at 3.11, Tl at 3.64, Br at 3.73, Tl at 3.83 Å.

| Path (Å) | x | y | z | Energy (eV) |
| --- | --- | --- | --- | --- |
| 0.00 | 0.721 | -0.100 | 0.752 | 0.194 |
| 0.84 | 0.663 | -0.091 | 0.767 | 0.257 |
| 1.69 | 0.602 | -0.073 | 0.790 | 0.523 |
| 2.52 | 0.540 | -0.055 | 0.818 | 0.879 |
| 3.35 | 0.479 | -0.034 | 0.854 | 1.088 |
| 4.13 | 0.427 | -0.010 | 0.889 | 0.854 |
| 4.92 | 0.369 | 0.009 | 0.919 | 0.475 |
| 5.72 | 0.310 | 0.028 | 0.938 | 0.218 |
| 6.52 | 0.265 | 0.040 | 0.945 | 0.154 |

Hop 36 takes the ion from the site of atom 41 in cell [0 0 0] to that of atom 39. At the highest image its neighbours are Br at 3.01, Br at 3.07, Br at 3.10, Br at 3.27, Cl at 3.34, Tl at 3.53 Å.

| Path (Å) | x | y | z | Energy (eV) |
| --- | --- | --- | --- | --- |
| 0.00 | 0.276 | 0.102 | 0.261 | 0.115 |
| 1.00 | 0.268 | 0.095 | 0.267 | 0.186 |
| 2.02 | 0.288 | 0.083 | 0.287 | 0.396 |
| 3.06 | 0.318 | 0.055 | 0.328 | 0.784 |
| 4.11 | 0.342 | 0.020 | 0.381 | 0.992 |
| 5.31 | 0.343 | 0.012 | 0.440 | 0.886 |
| 6.52 | 0.310 | 0.014 | 0.506 | 0.517 |
| 7.74 | 0.280 | 0.026 | 0.546 | 0.231 |
| 8.96 | 0.250 | 0.042 | 0.565 | 0.148 |

Hop 37 takes the ion from the site of atom 43 in cell [0 0 0] to that of atom 40. At the highest image its neighbours are Cl at 2.96, Br at 3.00, Cl at 3.07, Br at 3.34, Tl at 3.96, Tl at 4.07 Å. The tries that converged had saddles at 0.811, 0.814 and 0.811 eV.

| Path (Å) | x | y | z | Energy (eV) |
| --- | --- | --- | --- | --- |
| 0.00 | 0.729 | 0.892 | 0.747 | 0.315 |
| 1.06 | 0.701 | 0.859 | 0.738 | 0.339 |
| 2.11 | 0.715 | 0.807 | 0.725 | 0.531 |
| 3.15 | 0.757 | 0.752 | 0.703 | 0.734 |
| 4.18 | 0.757 | 0.702 | 0.662 | 0.811 |
| 5.11 | 0.734 | 0.665 | 0.618 | 0.636 |
| 6.04 | 0.702 | 0.631 | 0.583 | 0.352 |
| 6.95 | 0.681 | 0.611 | 0.562 | 0.197 |
| 7.87 | 0.684 | 0.607 | 0.557 | 0.154 |

Hop 38 takes the ion from the site of atom 40 in cell [0 0 0] to that of atom 34. At the highest image its neighbours are Cl at 2.86, Cl at 2.90, Cl at 2.92, Cl at 3.13, Tl at 3.45, Sc at 3.79 Å.

| Path (Å) | x | y | z | Energy (eV) |
| --- | --- | --- | --- | --- |
| 0.00 | 0.687 | 0.611 | 0.555 | 0.132 |
| 0.88 | 0.707 | 0.628 | 0.544 | 0.189 |
| 1.75 | 0.718 | 0.659 | 0.522 | 0.466 |
| 2.63 | 0.714 | 0.701 | 0.493 | 0.989 |
| 3.51 | 0.696 | 0.755 | 0.466 | 1.354 |
| 4.42 | 0.692 | 0.813 | 0.452 | 1.099 |
| 5.33 | 0.709 | 0.868 | 0.449 | 0.695 |
| 6.25 | 0.728 | 0.917 | 0.453 | 0.393 |
| 7.17 | 0.734 | 0.949 | 0.453 | 0.315 |

Hop 39 takes the ion from the site of atom 41 in cell [0 0 1] to that of atom 38. At the highest image its neighbours are Br at 3.00, Br at 3.08, Br at 3.09, Br at 3.24, Br at 3.37, Tl at 3.53 Å.

| Path (Å) | x | y | z | Energy (eV) |
| --- | --- | --- | --- | --- |
| 0.00 | 0.275 | 0.102 | 1.254 | 0.190 |
| 1.01 | 0.275 | 0.095 | 1.247 | 0.273 |
| 2.04 | 0.297 | 0.082 | 1.224 | 0.532 |
| 3.07 | 0.326 | 0.054 | 1.183 | 0.961 |
| 4.11 | 0.350 | 0.020 | 1.131 | 1.146 |
| 5.33 | 0.350 | 0.014 | 1.074 | 1.018 |
| 6.55 | 0.318 | 0.018 | 1.009 | 0.626 |
| 7.77 | 0.287 | 0.030 | 0.965 | 0.254 |
| 9.00 | 0.261 | 0.042 | 0.946 | 0.148 |

Hop 40 takes the ion from the site of atom 41 in cell [0 0 0] to that of atom 36. At the highest image its neighbours are Br at 3.00, Br at 3.05, Br at 3.14, Br at 3.30, Tl at 3.81, Tl at 3.89 Å. The tries that converged had saddles at 0.900, 0.899 and 0.902 eV.

| Path (Å) | x | y | z | Energy (eV) |
| --- | --- | --- | --- | --- |
| 0.00 | 0.280 | 0.110 | 0.257 | 0.302 |
| 1.06 | 0.303 | 0.143 | 0.251 | 0.353 |
| 2.13 | 0.280 | 0.196 | 0.239 | 0.613 |
| 3.19 | 0.236 | 0.253 | 0.217 | 0.845 |
| 4.25 | 0.225 | 0.308 | 0.179 | 0.899 |
| 5.23 | 0.249 | 0.344 | 0.134 | 0.741 |
| 6.21 | 0.280 | 0.375 | 0.092 | 0.404 |
| 7.21 | 0.305 | 0.392 | 0.067 | 0.205 |
| 8.21 | 0.308 | 0.395 | 0.060 | 0.148 |

Hop 41 takes the ion from the site of atom 46 in cell [0 1 0] to that of atom 35. At the highest image its neighbours are Br at 2.87, Br at 3.05, Br at 3.10, Br at 3.46, Tl at 3.55, Tl at 3.88 Å.

| Path (Å) | x | y | z | Energy (eV) |
| --- | --- | --- | --- | --- |
| 0.00 | 0.766 | 1.262 | 0.253 | 0.218 |
| 1.19 | 0.744 | 1.234 | 0.250 | 0.343 |
| 2.38 | 0.707 | 1.180 | 0.241 | 0.608 |
| 3.57 | 0.654 | 1.114 | 0.217 | 0.961 |
| 4.76 | 0.632 | 1.052 | 0.169 | 1.195 |
| 5.73 | 0.663 | 1.016 | 0.123 | 0.951 |
| 6.71 | 0.703 | 0.985 | 0.087 | 0.546 |
| 7.71 | 0.724 | 0.971 | 0.073 | 0.331 |
| 8.71 | 0.742 | 0.962 | 0.068 | 0.222 |

Hop 42 takes the ion from the site of atom 38 in cell [0 0 −1] to that of atom 36. At the highest image its neighbours are Br at 2.94, Br at 2.98, Br at 3.00, Br at 3.16, Tl at 3.40, Br at 3.61 Å.

| Path (Å) | x | y | z | Energy (eV) |
| --- | --- | --- | --- | --- |
| 0.00 | 0.264 | 0.050 | -0.053 | 0.302 |
| 1.00 | 0.278 | 0.070 | -0.054 | 0.413 |
| 2.01 | 0.300 | 0.119 | -0.059 | 0.801 |
| 3.03 | 0.313 | 0.179 | -0.058 | 1.299 |
| 4.04 | 0.301 | 0.243 | -0.046 | 1.593 |
| 5.01 | 0.275 | 0.302 | -0.020 | 1.214 |
| 5.99 | 0.271 | 0.346 | 0.010 | 0.652 |
| 6.98 | 0.284 | 0.376 | 0.040 | 0.287 |
| 7.98 | 0.305 | 0.393 | 0.056 | 0.194 |

Hop 43 takes the ion from the site of atom 43 in cell [−1 −1 0] to that of atom 39. At the highest image its neighbours are Br at 3.00, Br at 3.03, Cl at 3.10, Br at 3.36, Tl at 3.83, Br at 3.89 Å. The tries that converged had saddles at 0.705, 0.707 and 0.705 eV.

| Path (Å) | x | y | z | Energy (eV) |
| --- | --- | --- | --- | --- |
| 0.00 | -0.262 | -0.097 | 0.749 | 0.114 |
| 0.83 | -0.194 | -0.079 | 0.746 | 0.164 |
| 1.67 | -0.122 | -0.053 | 0.743 | 0.286 |
| 2.50 | -0.062 | -0.019 | 0.737 | 0.450 |
| 3.33 | -0.011 | 0.024 | 0.720 | 0.601 |
| 4.15 | 0.039 | 0.041 | 0.681 | 0.705 |
| 5.19 | 0.104 | 0.040 | 0.628 | 0.503 |
| 6.23 | 0.179 | 0.037 | 0.588 | 0.227 |
| 7.29 | 0.243 | 0.040 | 0.569 | 0.153 |

Hop 44 takes the ion from the site of atom 41 in cell [0 0 0] to that of atom 33. At the highest image its neighbours are Br at 2.98, Br at 3.01, Br at 3.14, Br at 3.33, Tl at 3.73, Tl at 3.94 Å. The tries that converged had saddles at 0.908, 0.908 and 0.908 eV.

| Path (Å) | x | y | z | Energy (eV) |
| --- | --- | --- | --- | --- |
| 0.00 | 0.281 | 0.110 | 0.258 | 0.275 |
| 1.13 | 0.305 | 0.144 | 0.265 | 0.329 |
| 2.26 | 0.279 | 0.200 | 0.277 | 0.607 |
| 3.37 | 0.231 | 0.260 | 0.300 | 0.838 |
| 4.47 | 0.227 | 0.313 | 0.343 | 0.908 |
| 5.48 | 0.253 | 0.349 | 0.392 | 0.704 |
| 6.48 | 0.289 | 0.381 | 0.431 | 0.377 |
| 7.46 | 0.314 | 0.399 | 0.450 | 0.198 |
| 8.43 | 0.313 | 0.403 | 0.454 | 0.148 |

Hop 45 takes the ion from the site of atom 48 in cell [0 −1 0] to that of atom 38. At the highest image its neighbours are Br at 2.89, Br at 3.06, Br at 3.09, Br at 3.47, Tl at 3.56, Tl at 3.77 Å.

| Path (Å) | x | y | z | Energy (eV) |
| --- | --- | --- | --- | --- |
| 0.00 | 0.239 | -0.263 | 0.759 | 0.194 |
| 1.20 | 0.264 | -0.242 | 0.761 | 0.276 |
| 2.41 | 0.301 | -0.186 | 0.769 | 0.532 |
| 3.63 | 0.354 | -0.120 | 0.795 | 0.923 |
| 4.86 | 0.377 | -0.054 | 0.843 | 1.166 |
| 5.84 | 0.345 | -0.018 | 0.889 | 0.945 |
| 6.83 | 0.302 | 0.015 | 0.926 | 0.547 |
| 7.83 | 0.277 | 0.030 | 0.940 | 0.341 |
| 8.84 | 0.264 | 0.039 | 0.945 | 0.232 |

Hop 46 takes the ion from the site of atom 43 in cell [0 0 −1] to that of atom 35. At the highest image its neighbours are Br at 2.98, Br at 3.06, Br at 3.11, Br at 3.32, Br at 3.35, Tl at 3.43 Å.

| Path (Å) | x | y | z | Energy (eV) |
| --- | --- | --- | --- | --- |
| 0.00 | 0.733 | 0.900 | -0.247 | 0.222 |
| 1.01 | 0.718 | 0.908 | -0.236 | 0.316 |
| 2.03 | 0.688 | 0.922 | -0.210 | 0.610 |
| 3.05 | 0.655 | 0.949 | -0.168 | 1.070 |
| 4.08 | 0.629 | 0.981 | -0.117 | 1.252 |
| 5.27 | 0.633 | 0.984 | -0.060 | 1.105 |
| 6.45 | 0.673 | 0.980 | 0.003 | 0.666 |
| 7.63 | 0.712 | 0.971 | 0.048 | 0.259 |
| 8.80 | 0.743 | 0.960 | 0.068 | 0.153 |

Hop 47 takes the ion from the site of atom 48 in cell [0 −1 0] to that of atom 39. At the highest image its neighbours are Br at 2.88, Cl at 2.99, Cl at 3.02, Br at 3.56, Tl at 3.60, Tl at 3.94 Å.

| Path (Å) | x | y | z | Energy (eV) |
| --- | --- | --- | --- | --- |
| 0.00 | 0.237 | -0.261 | 0.752 | 0.119 |
| 1.21 | 0.267 | -0.239 | 0.744 | 0.208 |
| 2.41 | 0.309 | -0.189 | 0.726 | 0.475 |
| 3.61 | 0.359 | -0.125 | 0.698 | 0.854 |
| 4.80 | 0.376 | -0.061 | 0.651 | 1.072 |
| 5.78 | 0.342 | -0.021 | 0.607 | 0.840 |
| 6.74 | 0.301 | 0.011 | 0.576 | 0.506 |
| 7.70 | 0.279 | 0.026 | 0.567 | 0.327 |
| 8.65 | 0.255 | 0.039 | 0.566 | 0.229 |

Hop 48 takes the ion from the site of atom 46 in cell [0 1 0] to that of atom 34. At the highest image its neighbours are Br at 2.87, Br at 3.04, Br at 3.10, Br at 3.52, Tl at 3.53, Tl at 3.81 Å.

| Path (Å) | x | y | z | Energy (eV) |
| --- | --- | --- | --- | --- |
| 0.00 | 0.764 | 1.263 | 0.258 | 0.133 |
| 1.18 | 0.737 | 1.236 | 0.262 | 0.267 |
| 2.36 | 0.694 | 1.181 | 0.273 | 0.546 |
| 3.55 | 0.642 | 1.116 | 0.298 | 0.892 |
| 4.75 | 0.624 | 1.054 | 0.347 | 1.128 |
| 5.71 | 0.656 | 1.020 | 0.393 | 0.910 |
| 6.68 | 0.694 | 0.989 | 0.429 | 0.557 |
| 7.67 | 0.715 | 0.972 | 0.445 | 0.339 |
| 8.67 | 0.735 | 0.960 | 0.451 | 0.225 |

Hop 49 takes the ion from the site of atom 39 in cell [0 0 0] to that of atom 33. At the highest image its neighbours are Br at 2.93, Br at 2.99, Br at 3.01, Br at 3.17, Tl at 3.37, Br at 3.61 Å.

| Path (Å) | x | y | z | Energy (eV) |
| --- | --- | --- | --- | --- |
| 0.00 | 0.251 | 0.049 | 0.565 | 0.274 |
| 1.02 | 0.277 | 0.068 | 0.564 | 0.356 |
| 2.05 | 0.299 | 0.114 | 0.568 | 0.710 |
| 3.11 | 0.312 | 0.173 | 0.570 | 1.196 |
| 4.17 | 0.299 | 0.239 | 0.559 | 1.492 |
| 5.19 | 0.271 | 0.302 | 0.534 | 1.130 |
| 6.22 | 0.268 | 0.347 | 0.503 | 0.579 |
| 7.27 | 0.284 | 0.380 | 0.474 | 0.204 |
| 8.33 | 0.311 | 0.400 | 0.458 | 0.114 |

Hop 50 takes the ion from the site of atom 37 in cell [0 0 −1] to that of atom 35. At the highest image its neighbours are Br at 2.95, Br at 3.01, Br at 3.03, Br at 3.21, Tl at 3.41, Br at 3.57 Å.

| Path (Å) | x | y | z | Energy (eV) |
| --- | --- | --- | --- | --- |
| 0.00 | 0.696 | 0.602 | -0.044 | 0.219 |
| 1.12 | 0.711 | 0.613 | -0.030 | 0.265 |
| 2.25 | 0.727 | 0.643 | 0.004 | 0.621 |
| 3.37 | 0.728 | 0.690 | 0.039 | 1.182 |
| 4.50 | 0.700 | 0.759 | 0.067 | 1.584 |
| 5.59 | 0.685 | 0.827 | 0.080 | 1.280 |
| 6.70 | 0.700 | 0.892 | 0.077 | 0.761 |
| 7.81 | 0.722 | 0.941 | 0.068 | 0.335 |
| 8.94 | 0.739 | 0.953 | 0.066 | 0.269 |

Hop 51 takes the ion from the site of atom 43 in cell [0 0 0] to that of atom 37. At the highest image its neighbours are Br at 2.98, Br at 3.05, Br at 3.16, Br at 3.32, Tl at 3.69, Tl at 3.91 Å. The tries that converged had saddles at 0.883, 0.884 and 0.880 eV.

| Path (Å) | x | y | z | Energy (eV) |
| --- | --- | --- | --- | --- |
| 0.00 | 0.729 | 0.895 | 0.751 | 0.272 |
| 1.15 | 0.703 | 0.858 | 0.754 | 0.318 |
| 2.29 | 0.729 | 0.800 | 0.767 | 0.583 |
| 3.44 | 0.780 | 0.738 | 0.791 | 0.812 |
| 4.58 | 0.780 | 0.682 | 0.836 | 0.880 |
| 5.55 | 0.751 | 0.649 | 0.883 | 0.699 |
| 6.53 | 0.718 | 0.619 | 0.923 | 0.382 |
| 7.51 | 0.693 | 0.602 | 0.947 | 0.205 |
| 8.49 | 0.693 | 0.599 | 0.953 | 0.153 |

Hop 52 takes the ion from the site of atom 43 in cell [−1 −1 0] to that of atom 38. At the highest image its neighbours are Br at 3.02, Br at 3.04, Br at 3.17, Br at 3.28, Tl at 3.67, Br at 3.81 Å. The tries that converged had saddles at 0.724, 0.724 and 0.725 eV.

| Path (Å) | x | y | z | Energy (eV) |
| --- | --- | --- | --- | --- |
| 0.00 | -0.263 | -0.098 | 0.753 | 0.191 |
| 0.93 | -0.182 | -0.074 | 0.756 | 0.264 |
| 1.84 | -0.104 | -0.041 | 0.761 | 0.426 |
| 2.76 | -0.043 | 0.004 | 0.771 | 0.602 |
| 3.66 | 0.003 | 0.057 | 0.786 | 0.648 |
| 4.58 | 0.055 | 0.056 | 0.828 | 0.724 |
| 5.57 | 0.119 | 0.052 | 0.879 | 0.531 |
| 6.57 | 0.192 | 0.045 | 0.921 | 0.240 |
| 7.57 | 0.255 | 0.042 | 0.942 | 0.154 |

Hop 53 takes the ion from the site of atom 41 in cell [1 1 0] to that of atom 35. At the highest image its neighbours are Br at 3.00, Br at 3.06, Br at 3.16, Br at 3.35, Br at 3.66, Tl at 3.79 Å. The tries that converged had saddles at 0.732, 0.732 and 0.732 eV.

| Path (Å) | x | y | z | Energy (eV) |
| --- | --- | --- | --- | --- |
| 0.00 | 1.280 | 1.103 | 0.255 | 0.217 |
| 0.93 | 1.201 | 1.083 | 0.253 | 0.293 |
| 1.84 | 1.115 | 1.054 | 0.249 | 0.443 |
| 2.75 | 1.051 | 1.015 | 0.241 | 0.602 |
| 3.65 | 1.004 | 0.964 | 0.227 | 0.683 |
| 4.55 | 0.956 | 0.952 | 0.189 | 0.732 |
| 5.61 | 0.886 | 0.954 | 0.135 | 0.547 |
| 6.67 | 0.807 | 0.960 | 0.092 | 0.232 |
| 7.74 | 0.748 | 0.961 | 0.071 | 0.148 |

Hop 54 takes the ion from the site of atom 46 in cell [−1 0 0] to that of atom 36. At the highest image its neighbours are Br at 3.02, Br at 3.10, Br at 3.12, Br at 3.28, Tl at 3.44, Tl at 3.67 Å.

| Path (Å) | x | y | z | Energy (eV) |
| --- | --- | --- | --- | --- |
| 0.00 | -0.235 | 0.264 | 0.254 | 0.304 |
| 1.07 | -0.131 | 0.270 | 0.249 | 0.411 |
| 2.14 | -0.028 | 0.288 | 0.240 | 0.710 |
| 3.18 | 0.072 | 0.302 | 0.221 | 1.019 |
| 4.22 | 0.169 | 0.314 | 0.184 | 1.149 |
| 5.14 | 0.213 | 0.342 | 0.141 | 1.006 |
| 6.05 | 0.247 | 0.369 | 0.101 | 0.633 |
| 6.95 | 0.278 | 0.386 | 0.073 | 0.331 |
| 7.84 | 0.309 | 0.395 | 0.057 | 0.226 |

Hop 55 takes the ion from the site of atom 41 in cell [1 1 0] to that of atom 34. At the highest image its neighbours are Br at 3.00, Br at 3.03, Br at 3.19, Cl at 3.23, Tl at 3.65, Br at 3.85 Å. The tries that converged had saddles at 0.748, 0.754 and 0.752 eV.

| Path (Å) | x | y | z | Energy (eV) |
| --- | --- | --- | --- | --- |
| 0.00 | 1.283 | 1.104 | 0.259 | 0.132 |
| 0.99 | 1.197 | 1.082 | 0.260 | 0.227 |
| 1.99 | 1.105 | 1.047 | 0.264 | 0.405 |
| 3.00 | 1.039 | 0.999 | 0.271 | 0.588 |
| 4.02 | 0.992 | 0.934 | 0.285 | 0.653 |
| 5.05 | 0.941 | 0.941 | 0.333 | 0.748 |
| 6.14 | 0.872 | 0.948 | 0.389 | 0.513 |
| 7.22 | 0.799 | 0.957 | 0.430 | 0.216 |
| 8.31 | 0.744 | 0.959 | 0.449 | 0.148 |

Hop 56 takes the ion from the site of atom 45 in cell [0 0 0] to that of atom 40. At the highest image its neighbours are Cl at 2.88, Cl at 2.93, Cl at 2.98, Cl at 3.28, Tl at 3.36, Sc at 3.78 Å.

| Path (Å) | x | y | z | Energy (eV) |
| --- | --- | --- | --- | --- |
| 0.00 | 0.561 | 0.791 | 0.267 | 0.312 |
| 1.10 | 0.576 | 0.785 | 0.280 | 0.373 |
| 2.20 | 0.606 | 0.781 | 0.321 | 0.709 |
| 3.31 | 0.636 | 0.773 | 0.378 | 1.121 |
| 4.43 | 0.678 | 0.737 | 0.426 | 1.329 |
| 5.49 | 0.711 | 0.680 | 0.464 | 0.974 |
| 6.56 | 0.718 | 0.641 | 0.506 | 0.430 |
| 7.65 | 0.704 | 0.616 | 0.541 | 0.107 |
| 8.74 | 0.682 | 0.606 | 0.553 | 0.069 |

Hop 57 takes the ion from the site of atom 48 in cell [1 0 0] to that of atom 37. At the highest image its neighbours are Br at 2.97, Br at 3.13, Br at 3.19, Br at 3.19, Tl at 3.58, Tl at 3.64 Å.

| Path (Å) | x | y | z | Energy (eV) |
| --- | --- | --- | --- | --- |
| 0.00 | 1.240 | 0.734 | 0.758 | 0.271 |
| 1.13 | 1.129 | 0.730 | 0.762 | 0.386 |
| 2.26 | 1.025 | 0.714 | 0.771 | 0.685 |
| 3.41 | 0.917 | 0.697 | 0.794 | 0.976 |
| 4.55 | 0.813 | 0.682 | 0.837 | 1.074 |
| 5.45 | 0.778 | 0.651 | 0.878 | 0.937 |
| 6.34 | 0.744 | 0.623 | 0.916 | 0.585 |
| 7.21 | 0.716 | 0.607 | 0.942 | 0.327 |
| 8.07 | 0.695 | 0.600 | 0.956 | 0.228 |

Hop 58 takes the ion from the site of atom 46 in cell [−1 0 0] to that of atom 33. At the highest image its neighbours are Br at 2.99, Br at 3.13, Br at 3.14, Br at 3.22, Tl at 3.44, Tl at 3.62 Å.

| Path (Å) | x | y | z | Energy (eV) |
| --- | --- | --- | --- | --- |
| 0.00 | -0.232 | 0.265 | 0.258 | 0.275 |
| 1.09 | -0.127 | 0.270 | 0.261 | 0.386 |
| 2.17 | -0.023 | 0.287 | 0.271 | 0.697 |
| 3.24 | 0.077 | 0.301 | 0.293 | 1.024 |
| 4.30 | 0.174 | 0.314 | 0.333 | 1.163 |
| 5.23 | 0.212 | 0.341 | 0.377 | 1.024 |
| 6.16 | 0.250 | 0.371 | 0.417 | 0.637 |
| 7.08 | 0.285 | 0.392 | 0.443 | 0.326 |
| 7.99 | 0.314 | 0.403 | 0.458 | 0.225 |

Hop 59 takes the ion from the site of atom 48 in cell [1 0 0] to that of atom 40. At the highest image its neighbours are Br at 2.95, Cl at 3.09, Br at 3.14, Tl at 3.34, Cl at 3.35, Tl at 3.77 Å.

| Path (Å) | x | y | z | Energy (eV) |
| --- | --- | --- | --- | --- |
| 0.00 | 1.240 | 0.735 | 0.755 | 0.311 |
| 1.03 | 1.138 | 0.733 | 0.751 | 0.396 |
| 2.08 | 1.040 | 0.722 | 0.743 | 0.647 |
| 3.14 | 0.939 | 0.709 | 0.726 | 0.919 |
| 4.20 | 0.834 | 0.703 | 0.691 | 1.063 |
| 5.14 | 0.783 | 0.679 | 0.647 | 0.993 |
| 6.08 | 0.748 | 0.646 | 0.605 | 0.683 |
| 7.03 | 0.712 | 0.619 | 0.573 | 0.362 |
| 7.98 | 0.684 | 0.605 | 0.554 | 0.230 |

Hop 60 takes the ion from the site of atom 42 in cell [1 0 0] to that of atom 40. At the highest image its neighbours are Cl at 2.86, Br at 3.02, Cl at 3.07, Br at 3.52, Tl at 3.83, Sc at 4.12 Å.

| Path (Å) | x | y | z | Energy (eV) |
| --- | --- | --- | --- | --- |
| 0.00 | 1.042 | 0.554 | 0.267 | 0.314 |
| 1.21 | 0.917 | 0.551 | 0.273 | 0.478 |
| 2.44 | 0.756 | 0.553 | 0.284 | 0.587 |
| 3.69 | 0.763 | 0.575 | 0.323 | 0.839 |
| 4.93 | 0.762 | 0.590 | 0.385 | 1.126 |
| 5.92 | 0.731 | 0.598 | 0.442 | 0.882 |
| 6.90 | 0.707 | 0.598 | 0.491 | 0.491 |
| 7.87 | 0.696 | 0.601 | 0.532 | 0.198 |
| 8.85 | 0.684 | 0.604 | 0.554 | 0.119 |

Hop 61 takes the ion from the site of atom 37 in cell [−1 0 −1] to that of atom 36. At the highest image its neighbours are Br at 2.94, Br at 3.00, Br at 3.15, Br at 3.26, Br at 3.55, Br at 3.57 Å.

| Path (Å) | x | y | z | Energy (eV) |
| --- | --- | --- | --- | --- |
| 0.00 | -0.302 | 0.596 | -0.044 | 0.301 |
| 1.08 | -0.276 | 0.590 | -0.042 | 0.342 |
| 2.16 | -0.205 | 0.564 | -0.036 | 0.645 |
| 3.25 | -0.107 | 0.525 | -0.020 | 1.168 |
| 4.35 | 0.005 | 0.497 | 0.009 | 1.485 |
| 5.43 | 0.112 | 0.467 | 0.037 | 1.160 |
| 6.51 | 0.209 | 0.427 | 0.052 | 0.607 |
| 7.58 | 0.279 | 0.404 | 0.056 | 0.308 |
| 8.65 | 0.305 | 0.398 | 0.057 | 0.269 |

Hop 62 takes the ion from the site of atom 44 in cell [−1 0 0] to that of atom 33. At the highest image its neighbours are Br at 2.98, Br at 3.06, Br at 3.17, Br at 3.22, Fe at 3.89, Br at 3.97 Å.

| Path (Å) | x | y | z | Energy (eV) |
| --- | --- | --- | --- | --- |
| 0.00 | -0.044 | 0.447 | 0.752 | 0.275 |
| 1.29 | 0.057 | 0.445 | 0.743 | 0.429 |
| 2.58 | 0.220 | 0.439 | 0.735 | 0.627 |
| 3.88 | 0.190 | 0.420 | 0.697 | 0.932 |
| 5.19 | 0.199 | 0.407 | 0.628 | 1.184 |
| 6.32 | 0.247 | 0.404 | 0.571 | 0.932 |
| 7.47 | 0.278 | 0.407 | 0.519 | 0.493 |
| 8.62 | 0.295 | 0.405 | 0.476 | 0.186 |
| 9.79 | 0.311 | 0.403 | 0.458 | 0.113 |

Hop 63 takes the ion from the site of atom 44 in cell [−1 0 −1] to that of atom 36. At the highest image its neighbours are Br at 2.96, Br at 3.04, Br at 3.19, Br at 3.24, Fe at 3.91, Tl at 4.00 Å.

| Path (Å) | x | y | z | Energy (eV) |
| --- | --- | --- | --- | --- |
| 0.00 | -0.045 | 0.447 | -0.240 | 0.303 |
| 1.31 | 0.056 | 0.444 | -0.232 | 0.461 |
| 2.62 | 0.223 | 0.439 | -0.222 | 0.663 |
| 3.90 | 0.196 | 0.418 | -0.183 | 0.994 |
| 5.17 | 0.206 | 0.404 | -0.114 | 1.255 |
| 6.31 | 0.251 | 0.400 | -0.054 | 0.944 |
| 7.43 | 0.279 | 0.401 | -0.002 | 0.479 |
| 8.55 | 0.292 | 0.398 | 0.039 | 0.179 |
| 9.65 | 0.304 | 0.396 | 0.056 | 0.112 |

Hop 64 takes the ion from the site of atom 40 in cell [−1 0 0] to that of atom 33. At the highest image its neighbours are Br at 2.97, Br at 2.99, Cl at 3.12, Br at 3.15, Cl at 3.55, Br at 3.66 Å.

| Path (Å) | x | y | z | Energy (eV) |
| --- | --- | --- | --- | --- |
| 0.00 | -0.315 | 0.603 | 0.554 | 0.275 |
| 1.11 | -0.290 | 0.599 | 0.553 | 0.307 |
| 2.22 | -0.223 | 0.575 | 0.546 | 0.605 |
| 3.34 | -0.125 | 0.534 | 0.528 | 1.168 |
| 4.46 | -0.012 | 0.507 | 0.494 | 1.533 |
| 5.58 | 0.103 | 0.476 | 0.467 | 1.203 |
| 6.70 | 0.205 | 0.436 | 0.456 | 0.674 |
| 7.81 | 0.282 | 0.411 | 0.456 | 0.359 |
| 8.92 | 0.311 | 0.405 | 0.458 | 0.314 |

Hop 65 takes the ion from the site of atom 42 in cell [1 0 1] to that of atom 37. At the highest image its neighbours are Br at 2.99, Br at 3.02, Br at 3.20, Br at 3.26, Sc at 3.92, Br at 4.01 Å.

| Path (Å) | x | y | z | Energy (eV) |
| --- | --- | --- | --- | --- |
| 0.00 | 1.041 | 0.554 | 1.259 | 0.270 |
| 1.09 | 1.006 | 0.556 | 1.250 | 0.317 |
| 2.19 | 0.921 | 0.563 | 1.225 | 0.583 |
| 3.30 | 0.839 | 0.577 | 1.186 | 0.962 |
| 4.42 | 0.805 | 0.591 | 1.127 | 1.184 |
| 5.56 | 0.752 | 0.596 | 1.068 | 0.912 |
| 6.71 | 0.721 | 0.591 | 1.017 | 0.484 |
| 7.87 | 0.707 | 0.595 | 0.974 | 0.183 |
| 9.04 | 0.696 | 0.598 | 0.955 | 0.111 |

Hop 66 takes the ion from the site of atom 47 in cell [0 0 0] to that of atom 33. At the highest image its neighbours are Br at 2.99, Br at 2.99, Br at 3.03, Br at 3.39, Tl at 3.41, Br at 3.66 Å.

| Path (Å) | x | y | z | Energy (eV) |
| --- | --- | --- | --- | --- |
| 0.00 | 0.445 | 0.204 | 0.754 | 0.273 |
| 1.31 | 0.450 | 0.208 | 0.750 | 0.318 |
| 2.62 | 0.433 | 0.214 | 0.716 | 0.645 |
| 3.95 | 0.386 | 0.218 | 0.652 | 1.211 |
| 5.28 | 0.317 | 0.258 | 0.596 | 1.475 |
| 6.54 | 0.272 | 0.325 | 0.556 | 1.040 |
| 7.80 | 0.272 | 0.365 | 0.512 | 0.445 |
| 9.08 | 0.294 | 0.393 | 0.472 | 0.053 |
| 10.36 | 0.317 | 0.402 | 0.457 | 0.008 |

Hop 67 takes the ion from the site of atom 47 in cell [0 0 −1] to that of atom 36. At the highest image its neighbours are Br at 2.96, Br at 2.97, Br at 3.04, Tl at 3.30, Br at 3.36, Br at 3.63 Å.

| Path (Å) | x | y | z | Energy (eV) |
| --- | --- | --- | --- | --- |
| 0.00 | 0.444 | 0.204 | -0.244 | 0.302 |
| 1.21 | 0.450 | 0.207 | -0.236 | 0.347 |
| 2.42 | 0.426 | 0.212 | -0.199 | 0.725 |
| 3.65 | 0.385 | 0.217 | -0.139 | 1.285 |
| 4.89 | 0.324 | 0.254 | -0.084 | 1.540 |
| 6.10 | 0.279 | 0.319 | -0.044 | 1.092 |
| 7.32 | 0.274 | 0.360 | 0.001 | 0.443 |
| 8.54 | 0.290 | 0.385 | 0.042 | 0.046 |
| 9.76 | 0.310 | 0.395 | 0.057 | 0.006 |

Hop 68 takes the ion from the site of atom 45 in cell [0 0 1] to that of atom 37. At the highest image its neighbours are Br at 2.98, Br at 3.00, Br at 3.06, Tl at 3.32, Br at 3.40, Br at 3.68 Å.

| Path (Å) | x | y | z | Energy (eV) |
| --- | --- | --- | --- | --- |
| 0.00 | 0.561 | 0.792 | 1.264 | 0.271 |
| 1.23 | 0.554 | 0.790 | 1.257 | 0.315 |
| 2.47 | 0.571 | 0.790 | 1.218 | 0.746 |
| 3.73 | 0.617 | 0.784 | 1.155 | 1.335 |
| 5.00 | 0.678 | 0.743 | 1.097 | 1.586 |
| 6.17 | 0.721 | 0.678 | 1.060 | 1.144 |
| 7.36 | 0.725 | 0.635 | 1.018 | 0.512 |
| 8.57 | 0.710 | 0.610 | 0.975 | 0.115 |
| 9.79 | 0.695 | 0.601 | 0.957 | 0.066 |

A hop's forward barrier is its saddle less its start, and its backward one the saddle less its end. The last column is the furthest that any other atom ends from where it began, which is large when the hop rearranges its surroundings.

| Hop | Length (Å) | Start (eV) | Saddle (eV) | End (eV) | Forward (eV) | Back (eV) | Steps | Others move (Å) |
| --- | --- | --- | --- | --- | --- | --- | --- | --- |
| 1 | 3.84 | 0.132 | 0.258 | 0.070 | 0.126 | 0.188 | 39 | 0.37 |
| 2 | 3.88 | 0.195 | 0.336 | 0.009 | 0.141 | 0.327 | 43 | 0.26 |
| 3 | 3.90 | 0.115 | 0.274 | 0.006 | 0.159 | 0.268 | 40 | 0.34 |
| 4 | 3.99 | 0.148 | 0.440 | 0.224 | 0.292 | 0.216 | 44 | 0.22 |
| 5 | 4.01 | 0.275 | 0.680 | 0.313 | 0.406 | 0.367 | 45 | 0.28 |
| 6 | 4.02 | 0.222 | 0.410 | 0.070 | 0.188 | 0.341 | 49 | 0.28 |
| 7 | 4.06 | 0.154 | 0.441 | 0.232 | 0.287 | 0.209 | 40 | 0.23 |
| 8 | 4.06 | 0.132 | 0.329 | 0.112 | 0.197 | 0.217 | 46 | 0.32 |
| 9 | 4.08 | 0.219 | 0.519 | 0.194 | 0.300 | 0.325 | 54 | 0.25 |
| 10 | 4.11 | 0.275 | 0.541 | 0.115 | 0.266 | 0.425 | 60 | 0.22 |
| 11 | 4.13 | 0.302 | 0.708 | 0.271 | 0.406 | 0.437 | 43 | 0.27 |
| 12 | 4.14 | 0.272 | 0.572 | 0.109 | 0.300 | 0.462 | 54 | 0.15 |
| 13 | 4.20 | 0.132 | 0.647 | 0.112 | 0.516 | 0.536 | 65 | 0.38 |
| 14 | 4.24 | 0.314 | 0.668 | 0.113 | 0.354 | 0.555 | 57 | 0.17 |
| 15 | 4.24 | 0.148 | 0.579 | 0.224 | 0.431 | 0.355 | 62 | 0.55 |
| 16 | 4.25 | 0.153 | 0.513 | 0.228 | 0.359 | 0.285 | 49 | 0.65 |
| 17 | 4.25 | 0.117 | 0.486 | 0.225 | 0.369 | 0.261 | 109 | 0.38 |
| 18 | 4.27 | 0.302 | 0.661 | 0.119 | 0.359 | 0.542 | 62 | 0.17 |
| 19 | 4.27 | 0.109 | 0.548 | 0.229 | 0.439 | 0.319 | 106 | 0.48 |
| 20 | 4.29 | 0.222 | 0.824 | 0.190 | 0.602 | 0.634 | 43 | 0.30 |
| 21 | 4.54 | 0.152 | 0.821 | 0.005 | 0.669 | 0.816 | 62 | 0.52 |
| 22 | 4.63 | 0.148 | 0.927 | 0.073 | 0.779 | 0.854 | 58 | 0.39 |
| 23 | 4.75 | 0.116 | 0.544 | 0.069 | 0.428 | 0.475 | 76 | 0.29 |
| 24 | 4.79 | 0.132 | 1.003 | 0.153 | 0.872 | 0.850 | 58 | 0.52 |
| 25 | 4.79 | 0.315 | 0.833 | 0.228 | 0.518 | 0.605 | 55 | 0.47 |
| 26 | 4.83 | 0.109 | 0.401 | 0.005 | 0.293 | 0.397 | 74 | 0.21 |
| 27 | 4.84 | 0.120 | 0.421 | 0.070 | 0.301 | 0.352 | 75 | 0.28 |
| 28 | 4.85 | 0.303 | 0.825 | 0.225 | 0.522 | 0.600 | 51 | 0.42 |
| 29 | 4.85 | 0.217 | 1.070 | 0.148 | 0.853 | 0.922 | 40 | 0.41 |
| 30 | 4.85 | 0.273 | 0.772 | 0.230 | 0.499 | 0.541 | 46 | 0.47 |
| 31 | 4.85 | 0.110 | 0.606 | 0.003 | 0.497 | 0.603 | 54 | 0.24 |
| 32 | 4.86 | 0.135 | 0.988 | 0.149 | 0.852 | 0.838 | 37 | 0.43 |
| 33 | 4.88 | 0.274 | 0.775 | 0.224 | 0.501 | 0.551 | 46 | 0.44 |
| 34 | 4.88 | 0.116 | 0.913 | 0.154 | 0.796 | 0.759 | 52 | 0.46 |
| 35 | 4.94 | 0.194 | 1.088 | 0.154 | 0.894 | 0.934 | 47 | 0.47 |
| 36 | 4.94 | 0.115 | 0.992 | 0.148 | 0.877 | 0.844 | 71 | 0.41 |
| 37 | 4.98 | 0.315 | 0.811 | 0.154 | 0.496 | 0.657 | 63 | 0.45 |
| 38 | 4.99 | 0.132 | 1.354 | 0.315 | 1.222 | 1.039 | 79 | 0.39 |
| 39 | 4.99 | 0.190 | 1.146 | 0.148 | 0.956 | 0.998 | 54 | 0.40 |
| 40 | 4.99 | 0.302 | 0.899 | 0.148 | 0.598 | 0.752 | 60 | 0.37 |
| 41 | 5.01 | 0.218 | 1.195 | 0.222 | 0.977 | 0.972 | 64 | 0.45 |
| 42 | 5.03 | 0.302 | 1.593 | 0.194 | 1.291 | 1.399 | 53 | 0.28 |
| 43 | 5.05 | 0.114 | 0.705 | 0.153 | 0.591 | 0.552 | 50 | 0.48 |
| 44 | 5.05 | 0.275 | 0.908 | 0.148 | 0.633 | 0.760 | 60 | 0.37 |
| 45 | 5.06 | 0.194 | 1.166 | 0.232 | 0.972 | 0.934 | 72 | 0.44 |
| 46 | 5.07 | 0.222 | 1.252 | 0.153 | 1.030 | 1.098 | 64 | 0.50 |
| 47 | 5.08 | 0.119 | 1.072 | 0.229 | 0.953 | 0.843 | 62 | 0.45 |
| 48 | 5.11 | 0.133 | 1.128 | 0.225 | 0.996 | 0.903 | 58 | 0.44 |
| 49 | 5.13 | 0.274 | 1.492 | 0.114 | 1.218 | 1.377 | 63 | 0.30 |
| 50 | 5.13 | 0.219 | 1.584 | 0.269 | 1.364 | 1.314 | 83 | 0.27 |
| 51 | 5.14 | 0.272 | 0.880 | 0.153 | 0.608 | 0.726 | 50 | 0.44 |
| 52 | 5.19 | 0.191 | 0.724 | 0.154 | 0.532 | 0.570 | 47 | 0.48 |
| 53 | 5.19 | 0.217 | 0.732 | 0.148 | 0.515 | 0.584 | 46 | 0.43 |
| 54 | 5.24 | 0.304 | 1.149 | 0.226 | 0.846 | 0.923 | 53 | 0.43 |
| 55 | 5.29 | 0.132 | 0.748 | 0.148 | 0.616 | 0.600 | 50 | 0.45 |
| 56 | 5.29 | 0.312 | 1.329 | 0.069 | 1.017 | 1.260 | 74 | 0.28 |
| 57 | 5.29 | 0.271 | 1.074 | 0.228 | 0.803 | 0.846 | 51 | 0.53 |
| 58 | 5.30 | 0.275 | 1.163 | 0.225 | 0.888 | 0.939 | 52 | 0.43 |
| 59 | 5.33 | 0.311 | 1.063 | 0.230 | 0.752 | 0.833 | 52 | 0.51 |
| 60 | 5.33 | 0.314 | 1.126 | 0.119 | 0.812 | 1.007 | 64 | 0.22 |
| 61 | 5.39 | 0.301 | 1.485 | 0.269 | 1.184 | 1.216 | 56 | 0.29 |
| 62 | 5.42 | 0.275 | 1.184 | 0.113 | 0.909 | 1.071 | 76 | 0.29 |
| 63 | 5.43 | 0.303 | 1.255 | 0.112 | 0.952 | 1.143 | 97 | 0.28 |
| 64 | 5.48 | 0.275 | 1.533 | 0.314 | 1.258 | 1.219 | 57 | 0.29 |
| 65 | 5.48 | 0.270 | 1.184 | 0.111 | 0.914 | 1.073 | 80 | 0.27 |
| 66 | 5.51 | 0.273 | 1.475 | 0.008 | 1.202 | 1.468 | 79 | 0.30 |
| 67 | 5.51 | 0.302 | 1.540 | 0.006 | 1.238 | 1.534 | 76 | 0.26 |
| 68 | 5.62 | 0.271 | 1.586 | 0.066 | 1.315 | 1.520 | 84 | 0.29 |

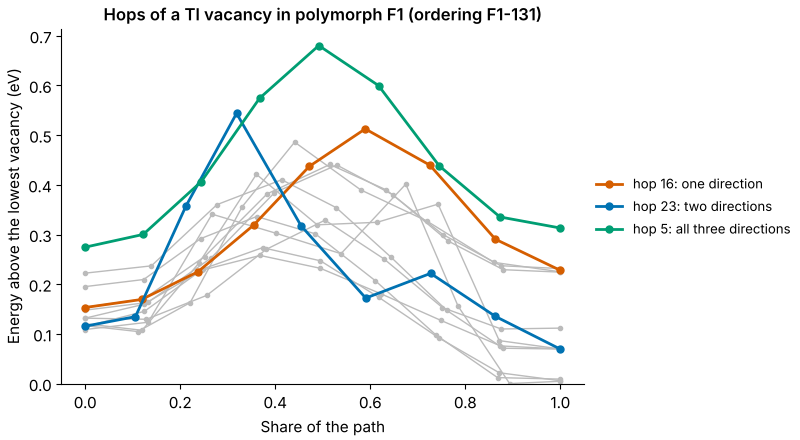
The energy along the ten lowest hops of a Tl vacancy in polymorph F1 (ordering F1-131), and 3 more that open a way across, with a point for each image of the band. The coloured ones are those that first open a way across the crystal.

The ends also give a vacancy's energy on each kind of site. Where the lowest and highest differ, the vacancy can relax in more than one way.

| Atoms | Lowest end (eV) | Highest end (eV) |
| --- | --- | --- |
| 47 | 0.003 | 0.009 |
| 45 | 0.066 | 0.073 |
| 44 | 0.109 | 0.113 |
| 42 | 0.111 | 0.120 |
| 39 | 0.112 | 0.119 |
| 34 | 0.132 | 0.135 |
| 41 | 0.148 | 0.149 |
| 43 | 0.152 | 0.154 |
| 38 | 0.190 | 0.195 |
| 35 | 0.217 | 0.222 |
| 46 | 0.222 | 0.226 |
| 48 | 0.228 | 0.232 |
| 37 | 0.269 | 0.273 |
| 33 | 0.273 | 0.275 |
| 36 | 0.301 | 0.304 |
| 40 | 0.311 | 0.315 |

An easy hop may only rattle a vacancy between two sites. So the hops and their copies under the symmetry were added in order of their saddles, until they joined a site to its own image in another cell. That saddle, measured from the lowest vacancy, is the barrier to crossing the crystal.

| Crosses | Barrier (eV) | Set by hop |
| --- | --- | --- |
| along [1 0 0] | 0.513 | 16 |
| within the (0 1 0) planes | 0.544 | 23 |
| in all three directions | 0.680 | 5 |

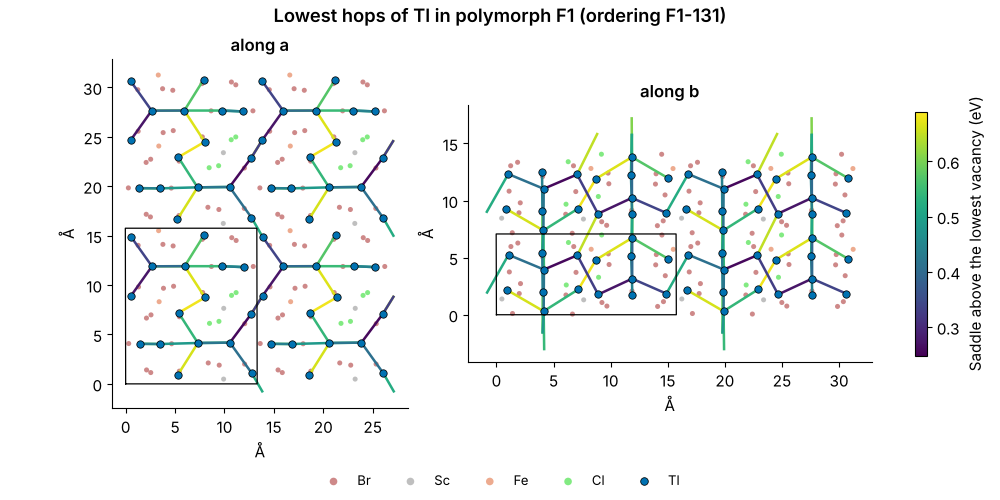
The Tl sites of polymorph F1 (ordering F1-131) (outlined) and the hops between them whose saddles lie at most 0.68 eV above the lowest vacancy, drawn as straight lines and coloured by that height. They cross the crystal in all three directions. The black outline is the smallest cell (a, b, c = 7.07, 13.31, 15.75 Å; α, β, γ = 90°, 90°, 91°), whose axes needn't be the conventional cell's. Hops that overlap in projection may lie at different depths.

A vacancy's strain and charge reach its images, so the limiting hops were found again in 3×2×2 cells (576 sites, 21.2 Å wide). The largest of the changes in a hop's forward barrier, its backward barrier and its saddle's height above the band's lowest point is taken as the error, or 0.01 eV if it's less.

| Hop | The band's energies in the larger box (eV) | Forward and back there (eV) | In the first box (eV) |
| --- | --- | --- | --- |
| 5 | 0.000, 0.024, 0.132, 0.303, 0.402, 0.303, 0.142, 0.053, 0.040 | 0.402, 0.362 | 0.406, 0.367 |
| 16 | 0.000, 0.017, 0.098, 0.232, 0.332, 0.278, 0.169, 0.099, 0.084 | 0.332, 0.248 | 0.359, 0.285 |
| 23 | 0.000, 0.028, 0.225, 0.402, 0.186, 0.057, 0.100, 0.032, -0.047 | 0.402, 0.449 | 0.428, 0.475 |

A Tl vacancy crosses the crystal along [1 0 0] over 0.51 ± 0.04 eV, within the (0 1 0) planes over 0.54 ± 0.03 eV and in all three directions over 0.68 ± 0.01 eV. The error is the change in the limiting hop's own barrier in a larger box,
  though a way in more directions may need an earlier row's hop too, and share its error. It leaves out any change in that hop's height above the lowest vacancy, and the potential's own error.

With no vacancies put in, no diffusion of Tl through the framework was resolved in 40 ps at up to 600 K.

#### Hops of a Br vacancy

Taking out one Br ion leaves a cell of charge +1, by the nominal charges, and that was given to the potential. The box was 2×2×1 cells, with 192 sites and a width of 14.1 Å. All energies are differences at one charge. In P1 the cell's 24 Br sites are of 24 kinds, with 234 distinct hops of up to 6.5 Å. The shortest, and any others needed to join the sites, were calculated, 105 in all. A longer hop, or a way through another element's sites, can be easier, so the barriers below are upper bounds in that respect.

For each hop both ends were relaxed, and a band of seven images between them was relaxed with its highest image climbing to the saddle, until no nudged force was over 0.03 eV/Å. Each band follows, with the moving ion's fractional coordinates. Energies are measured from the lowest point of all the bands, which is the vacancy's lowest form and can lie between two sites. A band can settle on a ridge or fail to converge, so those that failed, and those within 0.25 eV of the highest crossing, were tried twice more from other starts. The lowest is kept.

Hop 1 takes the ion from the site of atom 23 in cell [1 0 0] to that of atom 18. At the highest image its neighbours are Fe at 2.41, Tl at 3.17, Tl at 3.26, Br at 3.36, Br at 3.38, Br at 3.41 Å. The tries that converged had saddles at 0.323, 0.320 and 0.321 eV.

| Path (Å) | x | y | z | Energy (eV) |
| --- | --- | --- | --- | --- |
| 0.00 | 0.992 | 0.162 | 0.085 | 0.017 |
| 0.60 | 0.970 | 0.160 | 0.085 | 0.036 |
| 1.20 | 0.921 | 0.159 | 0.086 | 0.125 |
| 1.79 | 0.851 | 0.161 | 0.087 | 0.260 |
| 2.36 | 0.776 | 0.166 | 0.087 | 0.320 |
| 2.90 | 0.704 | 0.172 | 0.084 | 0.251 |
| 3.43 | 0.638 | 0.179 | 0.080 | 0.119 |
| 3.96 | 0.584 | 0.185 | 0.075 | 0.044 |
| 4.49 | 0.569 | 0.186 | 0.074 | 0.049 |

Hop 2 takes the ion from the site of atom 4 in cell [−1 0 0] to that of atom 2. At the highest image its neighbours are Fe at 2.40, Tl at 3.22, Tl at 3.27, Br at 3.36, Br at 3.37, Br at 3.38 Å. The tries that converged had saddles at 0.302, 0.313 and 0.305 eV.

| Path (Å) | x | y | z | Energy (eV) |
| --- | --- | --- | --- | --- |
| 0.00 | -0.434 | 0.189 | 0.441 | 0.039 |
| 0.56 | -0.424 | 0.188 | 0.440 | 0.031 |
| 1.12 | -0.371 | 0.182 | 0.434 | 0.099 |
| 1.70 | -0.301 | 0.174 | 0.429 | 0.232 |
| 2.28 | -0.225 | 0.167 | 0.427 | 0.302 |
| 2.88 | -0.146 | 0.162 | 0.426 | 0.239 |
| 3.49 | -0.076 | 0.159 | 0.428 | 0.119 |
| 4.11 | -0.033 | 0.159 | 0.429 | 0.050 |
| 4.72 | -0.015 | 0.160 | 0.428 | 0.034 |

Hop 3 takes the ion from the site of atom 18 in cell [0 0 1] to that of atom 14. At the highest image its neighbours are Fe at 2.42, Tl at 3.29, Tl at 3.32, Br at 3.48, Tl at 3.49, Br at 3.51 Å. The tries that converged had saddles at 0.048, 0.048 and 0.048 eV.

| Path (Å) | x | y | z | Energy (eV) |
| --- | --- | --- | --- | --- |
| 0.00 | 0.550 | 0.170 | 1.018 | 0.048 |
| 0.28 | 0.553 | 0.167 | 1.007 | 0.042 |
| 0.57 | 0.561 | 0.161 | 0.993 | 0.041 |
| 0.85 | 0.574 | 0.154 | 0.980 | 0.042 |
| 1.14 | 0.590 | 0.146 | 0.966 | 0.042 |
| 1.44 | 0.608 | 0.136 | 0.953 | 0.038 |
| 1.75 | 0.630 | 0.127 | 0.941 | 0.028 |
| 2.07 | 0.652 | 0.119 | 0.928 | 0.019 |
| 2.39 | 0.672 | 0.114 | 0.919 | 0.020 |

Hop 4 takes the ion from the site of atom 15 in cell [0 0 0] to that of atom 4. At the highest image its neighbours are Fe at 2.42, Tl at 3.28, Tl at 3.32, Br at 3.48, Br at 3.50, Tl at 3.64 Å. The tries that converged had saddles at 0.063, 0.065 and 0.069 eV.

| Path (Å) | x | y | z | Energy (eV) |
| --- | --- | --- | --- | --- |
| 0.00 | 0.671 | 0.114 | 0.594 | 0.033 |
| 0.26 | 0.656 | 0.119 | 0.586 | 0.033 |
| 0.52 | 0.639 | 0.124 | 0.577 | 0.040 |
| 0.77 | 0.621 | 0.131 | 0.568 | 0.049 |
| 1.02 | 0.604 | 0.138 | 0.558 | 0.056 |
| 1.26 | 0.588 | 0.145 | 0.548 | 0.060 |
| 1.50 | 0.574 | 0.152 | 0.537 | 0.061 |
| 1.74 | 0.562 | 0.159 | 0.527 | 0.061 |
| 1.97 | 0.552 | 0.165 | 0.516 | 0.063 |

Hop 5 takes the ion from the site of atom 19 in cell [0 0 −1] to that of atom 12. At the highest image its neighbours are Fe at 2.39, Tl at 3.23, Tl at 3.40, Br at 3.48, Br at 3.50, Tl at 3.81 Å. The tries that converged had saddles at 0.297, 0.296 and 0.297 eV.

| Path (Å) | x | y | z | Energy (eV) |
| --- | --- | --- | --- | --- |
| 0.00 | 0.642 | 0.367 | -0.097 | 0.108 |
| 0.45 | 0.654 | 0.369 | -0.087 | 0.119 |
| 0.88 | 0.678 | 0.376 | -0.069 | 0.171 |
| 1.31 | 0.706 | 0.384 | -0.050 | 0.235 |
| 1.73 | 0.733 | 0.390 | -0.029 | 0.280 |
| 2.14 | 0.757 | 0.393 | -0.007 | 0.296 |
| 2.64 | 0.778 | 0.396 | 0.019 | 0.281 |
| 3.15 | 0.794 | 0.397 | 0.043 | 0.253 |
| 3.66 | 0.807 | 0.398 | 0.062 | 0.240 |

Hop 6 takes the ion from the site of atom 27 in cell [0 0 0] to that of atom 9. At the highest image its neighbours are Fe at 2.40, Tl at 3.26, Tl at 3.38, Br at 3.49, Br at 3.50, Tl at 3.89 Å. The tries that converged had saddles at 0.341, 0.342 and 0.341 eV.

| Path (Å) | x | y | z | Energy (eV) |
| --- | --- | --- | --- | --- |
| 0.00 | 0.645 | 0.371 | 0.610 | 0.137 |
| 0.45 | 0.661 | 0.376 | 0.596 | 0.158 |
| 0.89 | 0.687 | 0.385 | 0.577 | 0.220 |
| 1.33 | 0.714 | 0.393 | 0.555 | 0.286 |
| 1.75 | 0.739 | 0.398 | 0.534 | 0.330 |
| 2.17 | 0.761 | 0.401 | 0.512 | 0.341 |
| 2.64 | 0.781 | 0.402 | 0.488 | 0.322 |
| 3.10 | 0.798 | 0.402 | 0.466 | 0.293 |
| 3.55 | 0.809 | 0.402 | 0.450 | 0.282 |

Hop 7 takes the ion from the site of atom 20 in cell [1 0 0] to that of atom 15. At the highest image its neighbours are Fe at 2.54, Tl at 3.37, Tl at 3.49, Br at 3.49, Br at 3.50, Tl at 3.57 Å. The tries that converged had saddles at 0.116, 0.116 and 0.115 eV.

| Path (Å) | x | y | z | Energy (eV) |
| --- | --- | --- | --- | --- |
| 0.00 | 1.063 | 0.258 | 0.631 | 0.072 |
| 0.43 | 1.033 | 0.243 | 0.640 | 0.078 |
| 0.86 | 0.998 | 0.226 | 0.647 | 0.089 |
| 1.28 | 0.961 | 0.209 | 0.651 | 0.096 |
| 1.70 | 0.926 | 0.189 | 0.651 | 0.102 |
| 2.12 | 0.895 | 0.168 | 0.646 | 0.110 |
| 2.54 | 0.864 | 0.149 | 0.639 | 0.111 |
| 2.97 | 0.833 | 0.131 | 0.631 | 0.109 |
| 3.40 | 0.804 | 0.120 | 0.626 | 0.115 |

Hop 8 takes the ion from the site of atom 25 in cell [0 0 −1] to that of atom 23. At the highest image its neighbours are Fe at 2.37, Tl at 3.23, Tl at 3.26, Br at 3.47, Br at 3.51, Br at 3.51 Å. The tries that converged had saddles at 0.227, 0.225 and 0.225 eV.

| Path (Å) | x | y | z | Energy (eV) |
| --- | --- | --- | --- | --- |
| 0.00 | 0.100 | 0.277 | -0.090 | 0.047 |
| 0.50 | 0.097 | 0.265 | -0.076 | 0.064 |
| 1.00 | 0.094 | 0.250 | -0.054 | 0.129 |
| 1.50 | 0.086 | 0.235 | -0.030 | 0.197 |
| 2.00 | 0.075 | 0.219 | -0.004 | 0.225 |
| 2.45 | 0.062 | 0.205 | 0.020 | 0.203 |
| 2.92 | 0.049 | 0.191 | 0.042 | 0.155 |
| 3.39 | 0.037 | 0.182 | 0.061 | 0.118 |
| 3.88 | 0.029 | 0.177 | 0.076 | 0.107 |

Hop 9 takes the ion from the site of atom 25 in cell [1 0 0] to that of atom 14. At the highest image its neighbours are Fe at 2.53, Tl at 3.36, Br at 3.48, Br at 3.50, Tl at 3.51, Tl at 3.66 Å. The tries that converged had saddles at 0.106, 0.108 and 0.106 eV.

| Path (Å) | x | y | z | Energy (eV) |
| --- | --- | --- | --- | --- |
| 0.00 | 1.065 | 0.256 | 0.885 | 0.047 |
| 0.43 | 1.034 | 0.241 | 0.876 | 0.053 |
| 0.86 | 0.997 | 0.224 | 0.868 | 0.069 |
| 1.30 | 0.958 | 0.205 | 0.864 | 0.082 |
| 1.73 | 0.922 | 0.185 | 0.865 | 0.094 |
| 2.15 | 0.890 | 0.164 | 0.870 | 0.104 |
| 2.58 | 0.857 | 0.144 | 0.877 | 0.105 |
| 3.00 | 0.824 | 0.128 | 0.884 | 0.103 |
| 3.42 | 0.791 | 0.116 | 0.888 | 0.106 |

Hop 10 takes the ion from the site of atom 20 in cell [0 0 0] to that of atom 2. At the highest image its neighbours are Fe at 2.37, Tl at 3.24, Tl at 3.29, Br at 3.46, Br at 3.48, Br at 3.51 Å. The tries that converged had saddles at 0.212, 0.210 and 0.214 eV.

| Path (Å) | x | y | z | Energy (eV) |
| --- | --- | --- | --- | --- |
| 0.00 | 0.105 | 0.282 | 0.602 | 0.039 |
| 0.56 | 0.100 | 0.271 | 0.590 | 0.048 |
| 1.12 | 0.096 | 0.255 | 0.566 | 0.110 |
| 1.67 | 0.088 | 0.239 | 0.538 | 0.181 |
| 2.21 | 0.075 | 0.222 | 0.510 | 0.210 |
| 2.69 | 0.061 | 0.208 | 0.486 | 0.191 |
| 3.16 | 0.045 | 0.195 | 0.464 | 0.154 |
| 3.64 | 0.033 | 0.185 | 0.447 | 0.124 |
| 4.12 | 0.027 | 0.182 | 0.436 | 0.116 |

Hop 11 takes the ion from the site of atom 23 in cell [1 0 0] to that of atom 12. At the highest image its neighbours are Fe at 2.44, Tl at 3.15, Tl at 3.31, Br at 3.40, Br at 3.45, Br at 3.76 Å. The tries that converged had saddles at 0.187, 0.188 and 0.188 eV.

| Path (Å) | x | y | z | Energy (eV) |
| --- | --- | --- | --- | --- |
| 0.00 | 1.014 | 0.193 | 0.088 | 0.110 |
| 0.49 | 1.010 | 0.211 | 0.092 | 0.110 |
| 0.98 | 1.002 | 0.240 | 0.095 | 0.137 |
| 1.47 | 0.986 | 0.271 | 0.097 | 0.169 |
| 1.95 | 0.964 | 0.303 | 0.096 | 0.187 |
| 2.43 | 0.937 | 0.333 | 0.093 | 0.167 |
| 2.92 | 0.907 | 0.361 | 0.087 | 0.113 |
| 3.42 | 0.879 | 0.383 | 0.081 | 0.059 |
| 3.93 | 0.859 | 0.396 | 0.078 | 0.048 |

Hop 12 takes the ion from the site of atom 9 in cell [−1 0 0] to that of atom 2. At the highest image its neighbours are Fe at 2.43, Tl at 3.17, Tl at 3.29, Br at 3.43, Br at 3.45, Br at 3.76 Å. The tries that converged had saddles at 0.170, 0.169 and 0.172 eV.

| Path (Å) | x | y | z | Energy (eV) |
| --- | --- | --- | --- | --- |
| 0.00 | -0.142 | 0.398 | 0.434 | 0.039 |
| 0.48 | -0.123 | 0.386 | 0.431 | 0.046 |
| 0.96 | -0.096 | 0.365 | 0.426 | 0.091 |
| 1.44 | -0.067 | 0.339 | 0.421 | 0.143 |
| 1.92 | -0.039 | 0.309 | 0.418 | 0.169 |
| 2.37 | -0.016 | 0.280 | 0.416 | 0.164 |
| 2.83 | -0.001 | 0.250 | 0.417 | 0.147 |
| 3.29 | 0.008 | 0.223 | 0.420 | 0.133 |
| 3.75 | 0.011 | 0.203 | 0.423 | 0.137 |

Hop 13 takes the ion from the site of atom 3 in cell [−1 0 0] to that of atom 1. At the highest image its neighbours are Sc at 2.54, Tl at 3.17, Tl at 3.26, Br at 3.40, Br at 3.46, Br at 3.46 Å. The tries that converged had saddles at 0.766, 0.764 and 0.769 eV.

| Path (Å) | x | y | z | Energy (eV) |
| --- | --- | --- | --- | --- |
| 0.00 | 0.016 | 0.840 | 0.925 | 0.423 |
| 0.59 | 0.032 | 0.842 | 0.928 | 0.435 |
| 1.18 | 0.077 | 0.845 | 0.928 | 0.514 |
| 1.77 | 0.147 | 0.844 | 0.926 | 0.666 |
| 2.37 | 0.226 | 0.840 | 0.926 | 0.764 |
| 2.90 | 0.296 | 0.834 | 0.928 | 0.704 |
| 3.43 | 0.363 | 0.826 | 0.931 | 0.552 |
| 3.97 | 0.418 | 0.818 | 0.935 | 0.441 |
| 4.51 | 0.446 | 0.815 | 0.937 | 0.426 |

Hop 14 takes the ion from the site of atom 11 in cell [0 0 1] to that of atom 1. At the highest image its neighbours are Sc at 2.53, Tl at 3.26, Tl at 3.35, Tl at 3.54, Br at 3.57, Br at 3.66 Å. The tries that converged had saddles at 0.535, 0.536 and 0.526 eV.

| Path (Å) | x | y | z | Energy (eV) |
| --- | --- | --- | --- | --- |
| 0.00 | 0.329 | 0.893 | 1.104 | 0.421 |
| 0.33 | 0.340 | 0.892 | 1.098 | 0.421 |
| 0.66 | 0.362 | 0.886 | 1.088 | 0.436 |
| 0.98 | 0.384 | 0.878 | 1.076 | 0.462 |
| 1.31 | 0.406 | 0.868 | 1.063 | 0.489 |
| 1.64 | 0.426 | 0.859 | 1.048 | 0.509 |
| 1.98 | 0.444 | 0.849 | 1.031 | 0.520 |
| 2.33 | 0.457 | 0.841 | 1.013 | 0.522 |
| 2.69 | 0.466 | 0.834 | 0.996 | 0.526 |

Hop 15 takes the ion from the site of atom 3 in cell [0 0 0] to that of atom 1. At the highest image its neighbours are Tl at 3.02, Tl at 3.04, Tl at 3.11, Br at 3.65, Br at 3.71, Br at 3.83 Å.

| Path (Å) | x | y | z | Energy (eV) |
| --- | --- | --- | --- | --- |
| 0.00 | 0.967 | 0.834 | 0.921 | 0.420 |
| 0.59 | 0.937 | 0.827 | 0.926 | 0.438 |
| 1.19 | 0.879 | 0.817 | 0.934 | 0.598 |
| 1.80 | 0.801 | 0.816 | 0.933 | 1.036 |
| 2.41 | 0.723 | 0.819 | 0.931 | 1.219 |
| 2.98 | 0.649 | 0.819 | 0.932 | 1.102 |
| 3.54 | 0.581 | 0.815 | 0.938 | 0.781 |
| 4.11 | 0.522 | 0.810 | 0.941 | 0.460 |
| 4.68 | 0.497 | 0.810 | 0.939 | 0.426 |

Hop 16 takes the ion from the site of atom 25 in cell [1 0 0] to that of atom 19. At the highest image its neighbours are Fe at 2.42, Tl at 3.17, Br at 3.41, Br at 3.48, Tl at 3.68, Br at 3.88 Å. The tries that converged had saddles at 0.298, 0.301 and 0.290 eV.

| Path (Å) | x | y | z | Energy (eV) |
| --- | --- | --- | --- | --- |
| 0.00 | 1.068 | 0.286 | 0.894 | 0.241 |
| 0.51 | 1.031 | 0.297 | 0.893 | 0.250 |
| 1.01 | 0.983 | 0.310 | 0.891 | 0.277 |
| 1.51 | 0.929 | 0.323 | 0.888 | 0.290 |
| 2.04 | 0.863 | 0.334 | 0.883 | 0.266 |
| 2.56 | 0.798 | 0.344 | 0.881 | 0.215 |
| 3.09 | 0.739 | 0.353 | 0.882 | 0.163 |
| 3.60 | 0.689 | 0.360 | 0.885 | 0.122 |
| 4.12 | 0.649 | 0.365 | 0.888 | 0.109 |

Hop 17 takes the ion from the site of atom 27 in cell [−1 0 0] to that of atom 20. At the highest image its neighbours are Fe at 2.41, Tl at 3.16, Br at 3.40, Br at 3.51, Tl at 3.77, Br at 3.88 Å. The tries that converged had saddles at 0.334, 0.329 and 0.336 eV.

| Path (Å) | x | y | z | Energy (eV) |
| --- | --- | --- | --- | --- |
| 0.00 | -0.350 | 0.368 | 0.627 | 0.114 |
| 0.56 | -0.313 | 0.363 | 0.628 | 0.131 |
| 1.11 | -0.261 | 0.355 | 0.631 | 0.183 |
| 1.66 | -0.201 | 0.345 | 0.632 | 0.249 |
| 2.21 | -0.134 | 0.333 | 0.631 | 0.306 |
| 2.76 | -0.066 | 0.320 | 0.628 | 0.329 |
| 3.28 | -0.008 | 0.309 | 0.623 | 0.313 |
| 3.80 | 0.039 | 0.298 | 0.619 | 0.288 |
| 4.31 | 0.071 | 0.291 | 0.617 | 0.281 |

Hop 18 takes the ion from the site of atom 18 in cell [0 0 0] to that of atom 12. At the highest image its neighbours are Fe at 2.43, Tl at 3.09, Tl at 3.24, Br at 3.33, Br at 3.42, Br at 3.86 Å. The tries that converged had saddles at 0.380, 0.384 and 0.386 eV.

| Path (Å) | x | y | z | Energy (eV) |
| --- | --- | --- | --- | --- |
| 0.00 | 0.538 | 0.191 | 0.066 | 0.111 |
| 0.52 | 0.547 | 0.206 | 0.070 | 0.131 |
| 1.06 | 0.567 | 0.232 | 0.076 | 0.225 |
| 1.60 | 0.596 | 0.262 | 0.080 | 0.332 |
| 2.16 | 0.633 | 0.295 | 0.083 | 0.380 |
| 2.76 | 0.679 | 0.330 | 0.083 | 0.318 |
| 3.37 | 0.729 | 0.362 | 0.081 | 0.175 |
| 3.97 | 0.779 | 0.385 | 0.079 | 0.053 |
| 4.58 | 0.813 | 0.400 | 0.078 | 0.019 |

Hop 19 takes the ion from the site of atom 9 in cell [0 0 0] to that of atom 4. At the highest image its neighbours are Fe at 2.43, Tl at 3.10, Tl at 3.24, Br at 3.34, Br at 3.43, Br at 3.81 Å. The tries that converged had saddles at 0.395, 0.398 and 0.395 eV.

| Path (Å) | x | y | z | Energy (eV) |
| --- | --- | --- | --- | --- |
| 0.00 | 0.819 | 0.402 | 0.433 | 0.033 |
| 0.63 | 0.780 | 0.386 | 0.432 | 0.072 |
| 1.25 | 0.730 | 0.362 | 0.429 | 0.194 |
| 1.86 | 0.678 | 0.331 | 0.427 | 0.335 |
| 2.47 | 0.630 | 0.295 | 0.427 | 0.395 |
| 3.06 | 0.592 | 0.261 | 0.430 | 0.347 |
| 3.65 | 0.561 | 0.230 | 0.436 | 0.245 |
| 4.25 | 0.542 | 0.205 | 0.444 | 0.160 |
| 4.85 | 0.532 | 0.191 | 0.450 | 0.133 |

Hop 20 takes the ion from the site of atom 24 in cell [0 0 1] to that of atom 13. At the highest image its neighbours are Sc at 2.51, Tl at 3.16, Tl at 3.33, Br at 3.61, Br at 3.61, Br at 4.03 Å. The tries that converged had saddles at 0.867, 0.867 and 0.874 eV.

| Path (Å) | x | y | z | Energy (eV) |
| --- | --- | --- | --- | --- |
| 0.00 | 0.371 | 0.623 | 1.121 | 0.602 |
| 0.53 | 0.358 | 0.620 | 1.107 | 0.626 |
| 1.05 | 0.334 | 0.611 | 1.083 | 0.713 |
| 1.58 | 0.304 | 0.602 | 1.056 | 0.819 |
| 2.12 | 0.273 | 0.596 | 1.028 | 0.867 |
| 2.59 | 0.247 | 0.592 | 1.003 | 0.839 |
| 3.07 | 0.223 | 0.591 | 0.978 | 0.775 |
| 3.55 | 0.204 | 0.591 | 0.957 | 0.719 |
| 4.04 | 0.191 | 0.592 | 0.942 | 0.699 |

Hop 21 takes the ion from the site of atom 17 in cell [0 0 1] to that of atom 3. At the highest image its neighbours are Sc at 2.49, Tl at 3.21, Tl at 3.24, Br at 3.43, Br at 3.57, Br at 3.61 Å. The tries that converged had saddles at 0.718, 0.716 and 0.715 eV.

| Path (Å) | x | y | z | Energy (eV) |
| --- | --- | --- | --- | --- |
| 0.00 | 0.886 | 0.718 | 1.109 | 0.431 |
| 0.51 | 0.891 | 0.726 | 1.101 | 0.436 |
| 1.01 | 0.893 | 0.740 | 1.083 | 0.496 |
| 1.49 | 0.899 | 0.754 | 1.060 | 0.590 |
| 1.95 | 0.909 | 0.769 | 1.036 | 0.677 |
| 2.41 | 0.922 | 0.783 | 1.012 | 0.715 |
| 3.08 | 0.945 | 0.804 | 0.978 | 0.664 |
| 3.76 | 0.965 | 0.820 | 0.949 | 0.592 |
| 4.45 | 0.971 | 0.824 | 0.933 | 0.584 |

Hop 22 takes the ion from the site of atom 13 in cell [1 0 0] to that of atom 3. At the highest image its neighbours are Sc at 2.56, Tl at 3.16, Tl at 3.30, Br at 3.51, Br at 3.59, Br at 3.72 Å. The tries that converged had saddles at 0.625, 0.627 and 0.625 eV.

| Path (Å) | x | y | z | Energy (eV) |
| --- | --- | --- | --- | --- |
| 0.00 | 1.143 | 0.598 | 0.932 | 0.429 |
| 0.48 | 1.124 | 0.608 | 0.929 | 0.441 |
| 0.95 | 1.097 | 0.626 | 0.922 | 0.493 |
| 1.42 | 1.069 | 0.650 | 0.915 | 0.559 |
| 1.87 | 1.042 | 0.678 | 0.911 | 0.608 |
| 2.33 | 1.018 | 0.708 | 0.908 | 0.625 |
| 2.85 | 0.999 | 0.742 | 0.910 | 0.619 |
| 3.38 | 0.989 | 0.773 | 0.914 | 0.604 |
| 3.92 | 0.984 | 0.798 | 0.918 | 0.602 |

Hop 23 takes the ion from the site of atom 19 in cell [0 0 0] to that of atom 14. At the highest image its neighbours are Fe at 2.42, Tl at 3.06, Br at 3.38, Br at 3.43, Tl at 3.70, Br at 4.05 Å. The tries that converged had saddles at 0.475, 0.478 and 0.475 eV.

| Path (Å) | x | y | z | Energy (eV) |
| --- | --- | --- | --- | --- |
| 0.00 | 0.630 | 0.377 | 0.884 | 0.047 |
| 0.81 | 0.633 | 0.355 | 0.886 | 0.090 |
| 1.62 | 0.637 | 0.319 | 0.883 | 0.223 |
| 2.43 | 0.648 | 0.269 | 0.877 | 0.399 |
| 3.22 | 0.664 | 0.214 | 0.875 | 0.475 |
| 3.76 | 0.680 | 0.178 | 0.877 | 0.431 |
| 4.31 | 0.698 | 0.144 | 0.881 | 0.342 |
| 4.88 | 0.714 | 0.116 | 0.888 | 0.265 |
| 5.45 | 0.730 | 0.099 | 0.893 | 0.243 |

Hop 24 takes the ion from the site of atom 17 in cell [−1 0 0] to that of atom 11. At the highest image its neighbours are Sc at 2.58, Tl at 3.44, Tl at 3.58, Br at 3.60, Br at 3.66, Br at 3.97 Å. The tries that converged had saddles at 0.595, 0.591 and 0.599 eV.

| Path (Å) | x | y | z | Energy (eV) |
| --- | --- | --- | --- | --- |
| 0.00 | -0.082 | 0.741 | 0.133 | 0.537 |
| 0.48 | -0.052 | 0.757 | 0.143 | 0.534 |
| 0.94 | -0.013 | 0.777 | 0.153 | 0.548 |
| 1.40 | 0.026 | 0.796 | 0.158 | 0.565 |
| 1.85 | 0.067 | 0.816 | 0.158 | 0.581 |
| 2.31 | 0.105 | 0.838 | 0.154 | 0.591 |
| 2.78 | 0.143 | 0.859 | 0.146 | 0.588 |
| 3.25 | 0.182 | 0.875 | 0.137 | 0.581 |
| 3.73 | 0.219 | 0.887 | 0.130 | 0.581 |

Hop 25 takes the ion from the site of atom 23 in cell [0 0 0] to that of atom 18. At the highest image its neighbours are Tl at 2.95, Tl at 3.03, Tl at 3.07, Br at 3.63, Br at 3.72, Br at 3.74 Å. The tries that converged had saddles at 0.581, 0.580 and 0.583 eV.

| Path (Å) | x | y | z | Energy (eV) |
| --- | --- | --- | --- | --- |
| 0.00 | 0.029 | 0.165 | 0.090 | 0.018 |
| 0.83 | 0.057 | 0.172 | 0.085 | 0.042 |
| 1.65 | 0.149 | 0.175 | 0.087 | 0.408 |
| 2.46 | 0.255 | 0.174 | 0.086 | 0.580 |
| 3.05 | 0.333 | 0.172 | 0.085 | 0.498 |
| 3.66 | 0.409 | 0.173 | 0.084 | 0.321 |
| 4.25 | 0.472 | 0.182 | 0.078 | 0.169 |
| 4.82 | 0.509 | 0.189 | 0.073 | 0.041 |
| 5.37 | 0.519 | 0.191 | 0.074 | 0.041 |

Hop 26 takes the ion from the site of atom 27 in cell [0 0 0] to that of atom 15. At the highest image its neighbours are Fe at 2.43, Tl at 3.06, Br at 3.37, Br at 3.45, Tl at 3.70, Tl at 3.99 Å. The tries that converged had saddles at 0.512, 0.512 and 0.511 eV.

| Path (Å) | x | y | z | Energy (eV) |
| --- | --- | --- | --- | --- |
| 0.00 | 0.633 | 0.385 | 0.631 | 0.064 |
| 0.70 | 0.634 | 0.370 | 0.629 | 0.093 |
| 1.41 | 0.637 | 0.349 | 0.630 | 0.169 |
| 2.12 | 0.646 | 0.313 | 0.635 | 0.310 |
| 2.84 | 0.662 | 0.269 | 0.642 | 0.454 |
| 3.56 | 0.683 | 0.219 | 0.646 | 0.511 |
| 4.37 | 0.699 | 0.166 | 0.639 | 0.440 |
| 5.18 | 0.718 | 0.123 | 0.628 | 0.318 |
| 5.98 | 0.744 | 0.098 | 0.619 | 0.281 |

Hop 27 takes the ion from the site of atom 4 in cell [0 0 0] to that of atom 2. At the highest image its neighbours are Tl at 2.96, Tl at 3.01, Tl at 3.06, Br at 3.59, Br at 3.70, Br at 3.78 Å. The tries that converged had saddles at 0.599, 0.599 and 0.599 eV.

| Path (Å) | x | y | z | Energy (eV) |
| --- | --- | --- | --- | --- |
| 0.00 | 0.516 | 0.193 | 0.442 | 0.039 |
| 0.70 | 0.498 | 0.191 | 0.442 | 0.058 |
| 1.40 | 0.434 | 0.178 | 0.432 | 0.268 |
| 2.10 | 0.350 | 0.178 | 0.431 | 0.476 |
| 2.81 | 0.257 | 0.180 | 0.428 | 0.599 |
| 3.39 | 0.180 | 0.181 | 0.426 | 0.524 |
| 3.98 | 0.109 | 0.182 | 0.429 | 0.261 |
| 4.56 | 0.048 | 0.174 | 0.427 | 0.049 |
| 5.14 | 0.025 | 0.167 | 0.422 | 0.033 |

Hop 28 takes the ion from the site of atom 24 in cell [0 0 0] to that of atom 17. At the highest image its neighbours are Tl at 3.02, Tl at 3.13, Tl at 3.57, Tl at 3.64, Br at 3.86, Sc at 3.87 Å.

| Path (Å) | x | y | z | Energy (eV) |
| --- | --- | --- | --- | --- |
| 0.00 | 0.407 | 0.634 | 0.132 | 0.582 |
| 0.60 | 0.435 | 0.640 | 0.127 | 0.593 |
| 1.20 | 0.480 | 0.652 | 0.121 | 0.652 |
| 1.81 | 0.537 | 0.672 | 0.115 | 0.786 |
| 2.43 | 0.611 | 0.686 | 0.117 | 1.118 |
| 3.04 | 0.685 | 0.687 | 0.125 | 1.283 |
| 3.76 | 0.772 | 0.696 | 0.121 | 1.122 |
| 4.45 | 0.846 | 0.701 | 0.116 | 0.753 |
| 5.14 | 0.876 | 0.705 | 0.120 | 0.699 |

Hop 29 takes the ion from the site of atom 24 in cell [1 0 0] to that of atom 17. At the highest image its neighbours are Sc at 2.54, Tl at 3.13, Br at 3.53, Br at 3.63, Tl at 3.87, Br at 3.87 Å. The tries that converged had saddles at 0.802, 0.798 and 0.804 eV.

| Path (Å) | x | y | z | Energy (eV) |
| --- | --- | --- | --- | --- |
| 0.00 | 1.354 | 0.626 | 0.136 | 0.584 |
| 0.66 | 1.306 | 0.633 | 0.140 | 0.607 |
| 1.31 | 1.242 | 0.642 | 0.142 | 0.671 |
| 1.97 | 1.164 | 0.654 | 0.140 | 0.755 |
| 2.62 | 1.082 | 0.667 | 0.133 | 0.798 |
| 3.09 | 1.027 | 0.678 | 0.129 | 0.772 |
| 3.56 | 0.978 | 0.690 | 0.125 | 0.726 |
| 4.04 | 0.940 | 0.702 | 0.122 | 0.699 |
| 4.53 | 0.922 | 0.703 | 0.122 | 0.706 |

Hop 30 takes the ion from the site of atom 13 in cell [0 0 0] to that of atom 1. At the highest image its neighbours are Sc at 2.54, Tl at 3.07, Tl at 3.25, Br at 3.43, Br at 3.58, Br at 3.76 Å. The tries that converged had saddles at 0.832, 0.832 and 0.835 eV.

| Path (Å) | x | y | z | Energy (eV) |
| --- | --- | --- | --- | --- |
| 0.00 | 0.193 | 0.593 | 0.930 | 0.420 |
| 0.50 | 0.225 | 0.602 | 0.929 | 0.446 |
| 1.01 | 0.268 | 0.620 | 0.928 | 0.531 |
| 1.51 | 0.311 | 0.643 | 0.927 | 0.661 |
| 2.01 | 0.351 | 0.672 | 0.926 | 0.780 |
| 2.52 | 0.388 | 0.702 | 0.927 | 0.832 |
| 3.21 | 0.431 | 0.743 | 0.932 | 0.774 |
| 3.91 | 0.460 | 0.779 | 0.939 | 0.655 |
| 4.61 | 0.474 | 0.804 | 0.945 | 0.603 |

Hop 31 takes the ion from the site of atom 15 in cell [−1 0 0] to that of atom 2. At the highest image its neighbours are Fe at 2.45, Tl at 3.08, Tl at 3.09, Br at 3.33, Br at 3.34, Cl at 3.71 Å. The tries that converged had saddles at 0.509, 0.511 and 0.509 eV.

| Path (Å) | x | y | z | Energy (eV) |
| --- | --- | --- | --- | --- |
| 0.00 | -0.247 | 0.102 | 0.626 | 0.034 |
| 0.71 | -0.210 | 0.096 | 0.613 | 0.083 |
| 1.43 | -0.158 | 0.090 | 0.589 | 0.228 |
| 2.16 | -0.106 | 0.092 | 0.556 | 0.412 |
| 2.89 | -0.061 | 0.101 | 0.518 | 0.509 |
| 3.64 | -0.025 | 0.117 | 0.480 | 0.414 |
| 4.40 | -0.003 | 0.138 | 0.450 | 0.236 |
| 5.16 | 0.003 | 0.158 | 0.431 | 0.108 |
| 5.92 | 0.001 | 0.171 | 0.424 | 0.066 |

Hop 32 takes the ion from the site of atom 27 in cell [0 0 0] to that of atom 4. At the highest image its neighbours are Fe at 2.38, Tl at 3.14, Tl at 3.33, Br at 3.36, Br at 3.40, Br at 3.46 Å. The tries that converged had saddles at 0.456, 0.455 and 0.457 eV.

| Path (Å) | x | y | z | Energy (eV) |
| --- | --- | --- | --- | --- |
| 0.00 | 0.633 | 0.373 | 0.636 | 0.036 |
| 0.77 | 0.616 | 0.359 | 0.621 | 0.081 |
| 1.53 | 0.583 | 0.335 | 0.598 | 0.238 |
| 2.29 | 0.550 | 0.302 | 0.573 | 0.398 |
| 3.04 | 0.525 | 0.265 | 0.545 | 0.455 |
| 3.73 | 0.516 | 0.234 | 0.518 | 0.421 |
| 4.41 | 0.517 | 0.207 | 0.489 | 0.350 |
| 5.10 | 0.521 | 0.191 | 0.460 | 0.298 |
| 5.79 | 0.525 | 0.188 | 0.443 | 0.286 |

Hop 33 takes the ion from the site of atom 23 in cell [1 0 1] to that of atom 14. At the highest image its neighbours are Fe at 2.43, Tl at 3.08, Tl at 3.09, Br at 3.32, Br at 3.34, Br at 3.70 Å. The tries that converged had saddles at 0.576, 0.576 and 0.577 eV.

| Path (Å) | x | y | z | Energy (eV) |
| --- | --- | --- | --- | --- |
| 0.00 | 1.014 | 0.171 | 1.093 | 0.047 |
| 0.75 | 1.012 | 0.157 | 1.085 | 0.092 |
| 1.51 | 1.004 | 0.137 | 1.064 | 0.234 |
| 2.28 | 0.976 | 0.116 | 1.032 | 0.452 |
| 3.05 | 0.933 | 0.100 | 0.993 | 0.576 |
| 3.77 | 0.886 | 0.092 | 0.957 | 0.473 |
| 4.47 | 0.836 | 0.091 | 0.925 | 0.269 |
| 5.18 | 0.782 | 0.095 | 0.899 | 0.098 |
| 5.88 | 0.739 | 0.101 | 0.884 | 0.051 |

Hop 34 takes the ion from the site of atom 31 in cell [−1 0 0] to that of atom 2. At the highest image its neighbours are Tl at 3.00, Tl at 3.04, Tl at 3.10, Br at 3.61, Br at 3.66, Br at 3.96 Å. The tries that converged had saddles at 0.385, 0.385 and 0.385 eV.

| Path (Å) | x | y | z | Energy (eV) |
| --- | --- | --- | --- | --- |
| 0.00 | -0.263 | 0.027 | 0.265 | 0.041 |
| 0.68 | -0.219 | 0.031 | 0.271 | 0.070 |
| 1.37 | -0.165 | 0.042 | 0.280 | 0.154 |
| 2.07 | -0.114 | 0.068 | 0.304 | 0.302 |
| 2.79 | -0.071 | 0.094 | 0.335 | 0.385 |
| 3.43 | -0.039 | 0.116 | 0.365 | 0.320 |
| 4.07 | -0.028 | 0.137 | 0.393 | 0.130 |
| 4.71 | -0.005 | 0.149 | 0.409 | 0.000 |
| 5.33 | 0.000 | 0.151 | 0.413 | 0.012 |

Hop 35 takes the ion from the site of atom 27 in cell [0 0 0] to that of atom 20. At the highest image its neighbours are Tl at 2.96, Tl at 3.13, Tl at 3.28, Br at 3.72, Br at 4.03, Tl at 4.15 Å. The tries that converged had saddles at 0.595, 0.594 and 0.589 eV.

| Path (Å) | x | y | z | Energy (eV) |
| --- | --- | --- | --- | --- |
| 0.00 | 0.607 | 0.361 | 0.626 | 0.116 |
| 0.76 | 0.579 | 0.356 | 0.624 | 0.138 |
| 1.49 | 0.504 | 0.361 | 0.632 | 0.426 |
| 2.22 | 0.419 | 0.369 | 0.645 | 0.552 |
| 2.93 | 0.340 | 0.343 | 0.641 | 0.589 |
| 3.62 | 0.266 | 0.316 | 0.634 | 0.549 |
| 4.30 | 0.192 | 0.301 | 0.627 | 0.486 |
| 4.99 | 0.129 | 0.295 | 0.615 | 0.310 |
| 5.70 | 0.113 | 0.292 | 0.615 | 0.285 |

Hop 36 takes the ion from the site of atom 19 in cell [0 0 −1] to that of atom 18. At the highest image its neighbours are Fe at 2.38, Tl at 3.13, Br at 3.36, Tl at 3.37, Br at 3.45, Br at 3.45 Å. The tries that converged had saddles at 0.465, 0.464 and 0.466 eV.

| Path (Å) | x | y | z | Energy (eV) |
| --- | --- | --- | --- | --- |
| 0.00 | 0.631 | 0.370 | -0.124 | 0.019 |
| 0.85 | 0.613 | 0.357 | -0.109 | 0.077 |
| 1.69 | 0.577 | 0.333 | -0.084 | 0.239 |
| 2.51 | 0.543 | 0.297 | -0.055 | 0.403 |
| 3.34 | 0.521 | 0.257 | -0.025 | 0.464 |
| 4.04 | 0.517 | 0.226 | 0.002 | 0.427 |
| 4.76 | 0.522 | 0.199 | 0.034 | 0.340 |
| 5.48 | 0.527 | 0.186 | 0.062 | 0.271 |
| 6.22 | 0.529 | 0.182 | 0.078 | 0.241 |

Hop 37 takes the ion from the site of atom 25 in cell [0 0 0] to that of atom 19. At the highest image its neighbours are Tl at 2.95, Tl at 3.16, Tl at 3.29, Br at 3.71, Tl at 4.11, Br at 4.12 Å. The tries that converged had saddles at 0.569, 0.568 and 0.566 eV.

| Path (Å) | x | y | z | Energy (eV) |
| --- | --- | --- | --- | --- |
| 0.00 | 0.108 | 0.289 | 0.896 | 0.240 |
| 0.66 | 0.142 | 0.292 | 0.893 | 0.327 |
| 1.32 | 0.207 | 0.298 | 0.881 | 0.464 |
| 1.97 | 0.279 | 0.316 | 0.875 | 0.531 |
| 2.62 | 0.347 | 0.344 | 0.869 | 0.566 |
| 3.31 | 0.423 | 0.368 | 0.866 | 0.526 |
| 3.99 | 0.503 | 0.362 | 0.877 | 0.418 |
| 4.66 | 0.570 | 0.352 | 0.888 | 0.140 |
| 5.34 | 0.603 | 0.358 | 0.888 | 0.107 |

Hop 38 takes the ion from the site of atom 24 in cell [0 0 0] to that of atom 11. At the highest image its neighbours are Sc at 2.55, Tl at 3.08, Br at 3.48, Br at 3.59, Tl at 3.86, Tl at 3.92 Å. The tries that converged had saddles at 0.962, 0.959 and 0.961 eV.

| Path (Å) | x | y | z | Energy (eV) |
| --- | --- | --- | --- | --- |
| 0.00 | 0.373 | 0.623 | 0.135 | 0.538 |
| 0.80 | 0.367 | 0.646 | 0.137 | 0.586 |
| 1.59 | 0.360 | 0.682 | 0.144 | 0.732 |
| 2.36 | 0.346 | 0.731 | 0.152 | 0.899 |
| 3.12 | 0.332 | 0.784 | 0.154 | 0.959 |
| 3.72 | 0.321 | 0.823 | 0.149 | 0.900 |
| 4.31 | 0.306 | 0.859 | 0.142 | 0.796 |
| 4.92 | 0.290 | 0.886 | 0.133 | 0.720 |
| 5.52 | 0.272 | 0.900 | 0.127 | 0.708 |

Hop 39 takes the ion from the site of atom 20 in cell [1 0 0] to that of atom 9. At the highest image its neighbours are Fe at 2.39, Tl at 3.14, Br at 3.34, Br at 3.37, Br at 3.41, Tl at 3.46 Å. The tries that converged had saddles at 0.560, 0.559 and 0.559 eV.

| Path (Å) | x | y | z | Energy (eV) |
| --- | --- | --- | --- | --- |
| 0.00 | 1.106 | 0.278 | 0.628 | 0.137 |
| 0.71 | 1.106 | 0.294 | 0.613 | 0.188 |
| 1.42 | 1.090 | 0.318 | 0.593 | 0.323 |
| 2.14 | 1.056 | 0.346 | 0.568 | 0.487 |
| 2.86 | 1.009 | 0.372 | 0.540 | 0.559 |
| 3.65 | 0.957 | 0.391 | 0.502 | 0.484 |
| 4.45 | 0.905 | 0.401 | 0.465 | 0.295 |
| 5.24 | 0.854 | 0.408 | 0.438 | 0.150 |
| 6.04 | 0.812 | 0.412 | 0.424 | 0.115 |

Hop 40 takes the ion from the site of atom 29 in cell [1 0 0] to that of atom 3. At the highest image its neighbours are Tl at 2.98, Tl at 3.05, Tl at 3.09, Br at 3.64, Br at 3.76, Cl at 3.80 Å. The tries that converged had saddles at 0.705, 0.704 and 0.703 eV.

| Path (Å) | x | y | z | Energy (eV) |
| --- | --- | --- | --- | --- |
| 0.00 | 1.255 | 0.970 | 0.760 | 0.427 |
| 0.62 | 1.214 | 0.967 | 0.765 | 0.456 |
| 1.24 | 1.167 | 0.957 | 0.773 | 0.504 |
| 1.88 | 1.122 | 0.934 | 0.791 | 0.616 |
| 2.54 | 1.084 | 0.910 | 0.818 | 0.703 |
| 3.09 | 1.058 | 0.891 | 0.845 | 0.637 |
| 3.65 | 1.043 | 0.873 | 0.871 | 0.366 |
| 4.21 | 1.020 | 0.859 | 0.896 | 0.052 |
| 4.78 | 0.994 | 0.851 | 0.910 | 0.005 |

Hop 41 takes the ion from the site of atom 10 in cell [0 −1 0] to that of atom 2. At the highest image its neighbours are Tl at 2.98, Tl at 3.00, Tl at 3.03, Br at 3.67, Br at 3.84, Cl at 4.14 Å. The tries that converged had saddles at 0.861, 0.858 and 0.859 eV.

| Path (Å) | x | y | z | Energy (eV) |
| --- | --- | --- | --- | --- |
| 0.00 | 0.233 | -0.091 | 0.388 | 0.042 |
| 0.81 | 0.194 | -0.081 | 0.386 | 0.082 |
| 1.62 | 0.147 | -0.051 | 0.394 | 0.316 |
| 2.44 | 0.115 | -0.003 | 0.396 | 0.733 |
| 3.27 | 0.078 | 0.050 | 0.400 | 0.858 |
| 4.09 | 0.041 | 0.102 | 0.411 | 0.771 |
| 4.92 | 0.013 | 0.140 | 0.422 | 0.541 |
| 5.74 | 0.012 | 0.150 | 0.423 | 0.487 |
| 6.56 | 0.009 | 0.153 | 0.426 | 0.451 |

Hop 42 takes the ion from the site of atom 25 in cell [1 0 −1] to that of atom 12. At the highest image its neighbours are Fe at 2.39, Tl at 3.13, Br at 3.32, Br at 3.36, Br at 3.41, Tl at 3.52 Å. The tries that converged had saddles at 0.560, 0.557 and 0.562 eV.

| Path (Å) | x | y | z | Energy (eV) |
| --- | --- | --- | --- | --- |
| 0.00 | 1.104 | 0.274 | -0.115 | 0.111 |
| 0.72 | 1.098 | 0.296 | -0.099 | 0.172 |
| 1.43 | 1.075 | 0.323 | -0.077 | 0.339 |
| 2.15 | 1.038 | 0.352 | -0.052 | 0.503 |
| 2.86 | 0.992 | 0.377 | -0.022 | 0.557 |
| 3.62 | 0.946 | 0.393 | 0.015 | 0.477 |
| 4.38 | 0.899 | 0.401 | 0.051 | 0.287 |
| 5.14 | 0.850 | 0.408 | 0.076 | 0.138 |
| 5.89 | 0.815 | 0.410 | 0.090 | 0.108 |

Hop 43 takes the ion from the site of atom 14 in cell [0 1 0] to that of atom 3. At the highest image its neighbours are Tl at 2.99, Tl at 3.03, Tl at 3.03, Br at 3.80, Br at 3.83, Br at 4.04 Å. The tries that converged had saddles at 0.785, 0.785 and 0.784 eV.

| Path (Å) | x | y | z | Energy (eV) |
| --- | --- | --- | --- | --- |
| 0.00 | 0.757 | 1.094 | 0.891 | 0.432 |
| 0.69 | 0.785 | 1.086 | 0.891 | 0.469 |
| 1.38 | 0.808 | 1.056 | 0.885 | 0.632 |
| 2.05 | 0.848 | 1.021 | 0.887 | 0.742 |
| 2.72 | 0.888 | 0.985 | 0.892 | 0.784 |
| 3.39 | 0.925 | 0.943 | 0.901 | 0.716 |
| 4.07 | 0.959 | 0.904 | 0.913 | 0.412 |
| 4.75 | 0.982 | 0.866 | 0.920 | 0.070 |
| 5.43 | 0.987 | 0.851 | 0.921 | 0.047 |

Hop 44 takes the ion from the site of atom 11 in cell [1 0 1] to that of atom 3. At the highest image its neighbours are Sc at 2.55, Tl at 3.07, Tl at 3.07, Br at 3.41, Br at 3.45, Br at 3.70 Å. The tries that converged had saddles at 0.989 and 0.989 eV.

| Path (Å) | x | y | z | Energy (eV) |
| --- | --- | --- | --- | --- |
| 0.00 | 1.261 | 0.901 | 1.132 | 0.426 |
| 0.72 | 1.220 | 0.910 | 1.115 | 0.482 |
| 1.44 | 1.167 | 0.915 | 1.089 | 0.657 |
| 2.17 | 1.115 | 0.912 | 1.055 | 0.884 |
| 2.90 | 1.068 | 0.903 | 1.017 | 0.989 |
| 3.61 | 1.031 | 0.888 | 0.981 | 0.884 |
| 4.32 | 1.004 | 0.869 | 0.951 | 0.701 |
| 5.03 | 0.994 | 0.849 | 0.931 | 0.579 |
| 5.74 | 0.987 | 0.834 | 0.919 | 0.537 |

Hop 45 takes the ion from the site of atom 31 in cell [−1 0 0] to that of atom 23. At the highest image its neighbours are Tl at 2.97, Tl at 3.03, Tl at 3.06, Br at 3.63, Br at 3.71, Br at 3.80 Å. The tries that converged had saddles at 0.419, 0.418 and 0.419 eV.

| Path (Å) | x | y | z | Energy (eV) |
| --- | --- | --- | --- | --- |
| 0.00 | -0.272 | 0.026 | 0.255 | 0.050 |
| 0.71 | -0.227 | 0.029 | 0.248 | 0.077 |
| 1.43 | -0.167 | 0.040 | 0.238 | 0.173 |
| 2.16 | -0.110 | 0.066 | 0.216 | 0.331 |
| 2.90 | -0.064 | 0.093 | 0.185 | 0.418 |
| 3.55 | -0.029 | 0.115 | 0.155 | 0.358 |
| 4.19 | -0.015 | 0.134 | 0.125 | 0.196 |
| 4.84 | 0.000 | 0.150 | 0.104 | 0.008 |
| 5.49 | 0.011 | 0.152 | 0.098 | 0.009 |

Hop 46 takes the ion from the site of atom 23 in cell [0 1 0] to that of atom 11. At the highest image its neighbours are Tl at 2.98, Tl at 2.99, Tl at 3.01, Br at 3.75, Br at 3.77, Br at 4.19 Å. The tries that converged had saddles at 0.876, 0.880 and 0.878 eV.

| Path (Å) | x | y | z | Energy (eV) |
| --- | --- | --- | --- | --- |
| 0.00 | 0.016 | 1.153 | 0.087 | 0.526 |
| 0.75 | 0.024 | 1.132 | 0.090 | 0.601 |
| 1.48 | 0.057 | 1.095 | 0.103 | 0.810 |
| 2.21 | 0.092 | 1.047 | 0.110 | 0.876 |
| 2.85 | 0.124 | 1.006 | 0.113 | 0.794 |
| 3.49 | 0.151 | 0.968 | 0.113 | 0.520 |
| 4.13 | 0.185 | 0.934 | 0.117 | 0.179 |
| 4.78 | 0.225 | 0.917 | 0.123 | 0.066 |
| 5.43 | 0.248 | 0.907 | 0.125 | 0.044 |

Hop 47 takes the ion from the site of atom 29 in cell [0 0 0] to that of atom 1. At the highest image its neighbours are Tl at 2.96, Tl at 2.99, Tl at 3.08, Br at 3.62, Br at 3.67, Br at 4.05 Å. The tries that converged had saddles at 0.781, 0.782 and 0.782 eV.

| Path (Å) | x | y | z | Energy (eV) |
| --- | --- | --- | --- | --- |
| 0.00 | 0.320 | 0.965 | 0.757 | 0.423 |
| 0.60 | 0.346 | 0.959 | 0.762 | 0.430 |
| 1.22 | 0.380 | 0.945 | 0.778 | 0.516 |
| 1.85 | 0.415 | 0.924 | 0.806 | 0.691 |
| 2.49 | 0.443 | 0.900 | 0.838 | 0.781 |
| 3.13 | 0.461 | 0.875 | 0.867 | 0.688 |
| 3.79 | 0.461 | 0.850 | 0.896 | 0.387 |
| 4.44 | 0.472 | 0.826 | 0.921 | 0.055 |
| 5.10 | 0.486 | 0.816 | 0.932 | 0.005 |

Hop 48 takes the ion from the site of atom 30 in cell [0 0 0] to that of atom 1. At the highest image its neighbours are Tl at 3.00, Tl at 3.02, Tl at 3.08, Br at 3.70, Br at 3.73, Br at 4.05 Å. The tries that converged had saddles at 0.851, 0.854 and 0.850 eV.

| Path (Å) | x | y | z | Energy (eV) |
| --- | --- | --- | --- | --- |
| 0.00 | 0.680 | 0.658 | 0.758 | 0.421 |
| 0.65 | 0.649 | 0.662 | 0.766 | 0.440 |
| 1.30 | 0.607 | 0.685 | 0.786 | 0.582 |
| 1.95 | 0.574 | 0.710 | 0.813 | 0.767 |
| 2.59 | 0.543 | 0.735 | 0.842 | 0.850 |
| 3.21 | 0.512 | 0.753 | 0.871 | 0.725 |
| 3.82 | 0.487 | 0.769 | 0.900 | 0.356 |
| 4.44 | 0.487 | 0.791 | 0.921 | 0.190 |
| 5.04 | 0.485 | 0.803 | 0.932 | 0.164 |

Hop 49 takes the ion from the site of atom 31 in cell [0 0 0] to that of atom 18. At the highest image its neighbours are Tl at 2.95, Tl at 2.97, Tl at 3.05, Br at 3.62, Br at 3.71, Br at 4.05 Å. The tries that converged had saddles at 0.401, 0.401 and 0.404 eV.

| Path (Å) | x | y | z | Energy (eV) |
| --- | --- | --- | --- | --- |
| 0.00 | 0.690 | 0.032 | 0.256 | 0.017 |
| 0.67 | 0.658 | 0.041 | 0.251 | 0.038 |
| 1.33 | 0.623 | 0.060 | 0.233 | 0.143 |
| 1.98 | 0.591 | 0.085 | 0.204 | 0.321 |
| 2.61 | 0.563 | 0.109 | 0.174 | 0.401 |
| 3.26 | 0.537 | 0.133 | 0.145 | 0.338 |
| 3.91 | 0.524 | 0.155 | 0.118 | 0.231 |
| 4.58 | 0.537 | 0.176 | 0.092 | 0.062 |
| 5.27 | 0.529 | 0.187 | 0.081 | 0.010 |

Hop 50 takes the ion from the site of atom 31 in cell [0 0 0] to that of atom 4. At the highest image its neighbours are Tl at 2.95, Tl at 3.02, Tl at 3.06, Br at 3.61, Br at 3.76, Tl at 3.99 Å. The tries that converged had saddles at 0.397, 0.401 and 0.400 eV.

| Path (Å) | x | y | z | Energy (eV) |
| --- | --- | --- | --- | --- |
| 0.00 | 0.688 | 0.032 | 0.262 | 0.035 |
| 0.72 | 0.660 | 0.038 | 0.266 | 0.043 |
| 1.43 | 0.623 | 0.052 | 0.281 | 0.126 |
| 2.15 | 0.584 | 0.075 | 0.312 | 0.308 |
| 2.87 | 0.551 | 0.102 | 0.347 | 0.397 |
| 3.58 | 0.526 | 0.129 | 0.377 | 0.340 |
| 4.30 | 0.522 | 0.158 | 0.404 | 0.227 |
| 5.04 | 0.528 | 0.183 | 0.428 | 0.020 |
| 5.79 | 0.522 | 0.190 | 0.434 | 0.010 |

Hop 51 takes the ion from the site of atom 32 in cell [0 0 0] to that of atom 4. At the highest image its neighbours are Tl at 2.98, Tl at 3.01, Tl at 3.01, Br at 3.70, Br at 3.72, Fe at 4.02 Å. The tries that converged had saddles at 0.533, 0.533 and 0.532 eV.

| Path (Å) | x | y | z | Energy (eV) |
| --- | --- | --- | --- | --- |
| 0.00 | 0.320 | 0.346 | 0.262 | 0.034 |
| 0.53 | 0.345 | 0.345 | 0.267 | 0.042 |
| 1.06 | 0.379 | 0.329 | 0.281 | 0.132 |
| 1.61 | 0.408 | 0.308 | 0.302 | 0.301 |
| 2.16 | 0.435 | 0.285 | 0.326 | 0.459 |
| 2.72 | 0.460 | 0.260 | 0.351 | 0.532 |
| 3.47 | 0.489 | 0.231 | 0.385 | 0.451 |
| 4.23 | 0.520 | 0.216 | 0.418 | 0.193 |
| 5.00 | 0.524 | 0.198 | 0.436 | 0.120 |

Hop 52 takes the ion from the site of atom 24 in cell [0 0 1] to that of atom 1. At the highest image its neighbours are Sc at 2.51, Tl at 3.11, Br at 3.39, Tl at 3.41, Br at 3.43, Tl at 3.45 Å. The tries that converged had saddles at 0.970 and 0.969 eV.

| Path (Å) | x | y | z | Energy (eV) |
| --- | --- | --- | --- | --- |
| 0.00 | 0.375 | 0.623 | 1.142 | 0.421 |
| 0.76 | 0.387 | 0.633 | 1.132 | 0.452 |
| 1.52 | 0.420 | 0.651 | 1.112 | 0.593 |
| 2.26 | 0.455 | 0.680 | 1.088 | 0.785 |
| 2.98 | 0.486 | 0.715 | 1.063 | 0.928 |
| 3.69 | 0.502 | 0.746 | 1.036 | 0.969 |
| 4.58 | 0.502 | 0.779 | 0.995 | 0.896 |
| 5.46 | 0.491 | 0.804 | 0.956 | 0.746 |
| 6.34 | 0.484 | 0.814 | 0.936 | 0.705 |

Hop 53 takes the ion from the site of atom 17 in cell [−1 0 1] to that of atom 13. At the highest image its neighbours are Sc at 2.52, Tl at 3.11, Br at 3.35, Br at 3.40, Br at 3.53, Tl at 3.56 Å.

| Path (Å) | x | y | z | Energy (eV) |
| --- | --- | --- | --- | --- |
| 0.00 | -0.111 | 0.719 | 1.131 | 0.605 |
| 0.75 | -0.106 | 0.698 | 1.115 | 0.663 |
| 1.50 | -0.085 | 0.669 | 1.093 | 0.838 |
| 2.26 | -0.046 | 0.639 | 1.066 | 1.038 |
| 3.02 | 0.002 | 0.614 | 1.033 | 1.129 |
| 3.74 | 0.047 | 0.600 | 0.997 | 1.034 |
| 4.46 | 0.093 | 0.592 | 0.962 | 0.813 |
| 5.19 | 0.142 | 0.587 | 0.937 | 0.638 |
| 5.91 | 0.189 | 0.583 | 0.923 | 0.582 |

Hop 54 takes the ion from the site of atom 32 in cell [0 0 0] to that of atom 18. At the highest image its neighbours are Tl at 2.97, Tl at 2.99, Tl at 3.02, Br at 3.68, Br at 3.71, Br at 3.99 Å. The tries that converged had saddles at 0.563, 0.563 and 0.562 eV.

| Path (Å) | x | y | z | Energy (eV) |
| --- | --- | --- | --- | --- |
| 0.00 | 0.316 | 0.346 | 0.255 | 0.019 |
| 0.71 | 0.357 | 0.342 | 0.245 | 0.046 |
| 1.42 | 0.401 | 0.316 | 0.223 | 0.233 |
| 2.12 | 0.435 | 0.286 | 0.194 | 0.461 |
| 2.83 | 0.467 | 0.255 | 0.162 | 0.562 |
| 3.42 | 0.490 | 0.230 | 0.136 | 0.498 |
| 4.00 | 0.515 | 0.217 | 0.110 | 0.339 |
| 4.56 | 0.529 | 0.204 | 0.088 | 0.150 |
| 5.11 | 0.530 | 0.195 | 0.079 | 0.120 |

Hop 55 takes the ion from the site of atom 20 in cell [0 0 0] to that of atom 16. At the highest image its neighbours are Fe at 2.58, Tl at 3.16, Tl at 3.18, Tl at 3.47, Br at 3.49, Br at 3.57 Å. The tries that converged had saddles at 0.856 and 0.854 eV.

| Path (Å) | x | y | z | Energy (eV) |
| --- | --- | --- | --- | --- |
| 0.00 | 0.105 | 0.295 | 0.618 | 0.594 |
| 1.38 | 0.107 | 0.338 | 0.614 | 0.671 |
| 2.78 | 0.089 | 0.399 | 0.598 | 0.829 |
| 4.19 | 0.067 | 0.455 | 0.580 | 0.854 |
| 5.20 | 0.104 | 0.514 | 0.585 | 0.785 |
| 6.22 | 0.140 | 0.570 | 0.579 | 0.183 |
| 7.27 | 0.154 | 0.581 | 0.586 | 0.090 |
| 8.31 | 0.151 | 0.581 | 0.586 | 0.106 |
| 9.36 | 0.149 | 0.583 | 0.586 | 0.116 |

Hop 56 takes the ion from the site of atom 16 in cell [1 0 0] to that of atom 9. At the highest image its neighbours are Tl at 3.03, Tl at 3.10, Tl at 3.22, Cl at 3.60, Cl at 3.62, Sc at 3.68 Å. The tries that converged had saddles at 1.062 and 1.061 eV.

| Path (Å) | x | y | z | Energy (eV) |
| --- | --- | --- | --- | --- |
| 0.00 | 1.147 | 0.582 | 0.583 | 0.133 |
| 0.73 | 1.122 | 0.575 | 0.572 | 0.156 |
| 1.45 | 1.083 | 0.562 | 0.547 | 0.318 |
| 2.18 | 1.044 | 0.549 | 0.515 | 0.564 |
| 2.90 | 1.002 | 0.531 | 0.482 | 0.832 |
| 3.63 | 0.959 | 0.496 | 0.464 | 1.061 |
| 4.43 | 0.913 | 0.453 | 0.455 | 0.881 |
| 5.23 | 0.867 | 0.423 | 0.442 | 0.614 |
| 6.03 | 0.846 | 0.416 | 0.434 | 0.595 |

Hop 57 takes the ion from the site of atom 25 in cell [0 0 0] to that of atom 13. At the highest image its neighbours are Fe at 2.61, Tl at 3.15, Tl at 3.16, Tl at 3.43, Br at 3.49, Br at 3.58 Å. The tries that converged had saddles at 0.897 and 0.899 eV.

| Path (Å) | x | y | z | Energy (eV) |
| --- | --- | --- | --- | --- |
| 0.00 | 0.099 | 0.291 | 0.893 | 0.602 |
| 1.38 | 0.108 | 0.335 | 0.899 | 0.699 |
| 2.73 | 0.097 | 0.393 | 0.914 | 0.882 |
| 4.09 | 0.078 | 0.449 | 0.932 | 0.897 |
| 5.17 | 0.117 | 0.512 | 0.927 | 0.789 |
| 6.24 | 0.152 | 0.570 | 0.936 | 0.151 |
| 7.31 | 0.163 | 0.580 | 0.931 | 0.083 |
| 8.38 | 0.160 | 0.581 | 0.930 | 0.102 |
| 9.43 | 0.158 | 0.582 | 0.929 | 0.110 |

Hop 58 takes the ion from the site of atom 13 in cell [1 0 −1] to that of atom 12. At the highest image its neighbours are Tl at 3.03, Tl at 3.08, Tl at 3.24, Sc at 3.66, Br at 3.66, Br at 3.68 Å. The tries that converged had saddles at 1.082 and 1.082 eV.

| Path (Å) | x | y | z | Energy (eV) |
| --- | --- | --- | --- | --- |
| 0.00 | 1.159 | 0.581 | -0.068 | 0.112 |
| 0.76 | 1.141 | 0.577 | -0.060 | 0.121 |
| 1.53 | 1.100 | 0.566 | -0.035 | 0.276 |
| 2.30 | 1.056 | 0.554 | -0.001 | 0.541 |
| 3.08 | 1.011 | 0.538 | 0.035 | 0.816 |
| 3.86 | 0.963 | 0.501 | 0.056 | 1.082 |
| 4.67 | 0.913 | 0.461 | 0.072 | 0.918 |
| 5.48 | 0.872 | 0.421 | 0.071 | 0.645 |
| 6.30 | 0.847 | 0.413 | 0.079 | 0.601 |

Hop 59 takes the ion from the site of atom 31 in cell [0 1 0] to that of atom 11. At the highest image its neighbours are Tl at 2.99, Tl at 3.00, Tl at 3.01, Br at 3.68, Br at 3.71, Br at 3.99 Å. The tries that converged had saddles at 0.874, 0.876 and 0.873 eV.

| Path (Å) | x | y | z | Energy (eV) |
| --- | --- | --- | --- | --- |
| 0.00 | 0.691 | 1.020 | 0.259 | 0.537 |
| 0.78 | 0.660 | 1.020 | 0.257 | 0.521 |
| 1.55 | 0.614 | 1.011 | 0.245 | 0.577 |
| 2.30 | 0.549 | 0.990 | 0.222 | 0.764 |
| 3.05 | 0.482 | 0.968 | 0.193 | 0.873 |
| 3.89 | 0.409 | 0.944 | 0.164 | 0.707 |
| 4.72 | 0.344 | 0.917 | 0.141 | 0.223 |
| 5.55 | 0.283 | 0.910 | 0.131 | 0.008 |
| 6.36 | 0.262 | 0.909 | 0.130 | 0.009 |

Hop 60 takes the ion from the site of atom 27 in cell [0 0 0] to that of atom 19. At the highest image its neighbours are Tl at 2.96, Tl at 3.02, Tl at 3.31, Br at 3.74, Br at 3.99, Br at 4.20 Å. The tries that converged had saddles at 0.599, 0.600 and 0.600 eV.

| Path (Å) | x | y | z | Energy (eV) |
| --- | --- | --- | --- | --- |
| 0.00 | 0.625 | 0.369 | 0.629 | 0.247 |
| 0.77 | 0.622 | 0.377 | 0.646 | 0.343 |
| 1.54 | 0.591 | 0.402 | 0.677 | 0.539 |
| 2.30 | 0.564 | 0.421 | 0.716 | 0.593 |
| 3.05 | 0.546 | 0.433 | 0.757 | 0.596 |
| 3.81 | 0.565 | 0.419 | 0.797 | 0.599 |
| 4.57 | 0.591 | 0.399 | 0.834 | 0.562 |
| 5.33 | 0.620 | 0.373 | 0.865 | 0.392 |
| 6.10 | 0.622 | 0.366 | 0.883 | 0.286 |

Hop 61 takes the ion from the site of atom 11 in cell [0 0 0] to that of atom 10. At the highest image its neighbours are Tl at 2.97, Tl at 3.02, Br at 3.71, Cl at 3.82, Br at 3.97, Sc at 3.99 Å.

| Path (Å) | x | y | z | Energy (eV) |
| --- | --- | --- | --- | --- |
| 0.00 | 0.260 | 0.902 | 0.131 | 0.451 |
| 0.93 | 0.252 | 0.900 | 0.137 | 0.499 |
| 1.86 | 0.216 | 0.889 | 0.160 | 0.620 |
| 2.79 | 0.185 | 0.870 | 0.201 | 0.963 |
| 3.73 | 0.175 | 0.877 | 0.251 | 1.323 |
| 4.56 | 0.170 | 0.870 | 0.295 | 1.119 |
| 5.41 | 0.178 | 0.879 | 0.337 | 0.716 |
| 6.26 | 0.210 | 0.895 | 0.364 | 0.569 |
| 7.11 | 0.247 | 0.903 | 0.382 | 0.536 |

Hop 62 takes the ion from the site of atom 17 in cell [0 0 0] to that of atom 12. At the highest image its neighbours are Tl at 3.08, Tl at 3.23, Tl at 3.28, Tl at 3.56, Sc at 3.76, Br at 3.90 Å. The tries that converged had saddles at 0.711 and 0.709 eV.

| Path (Å) | x | y | z | Energy (eV) |
| --- | --- | --- | --- | --- |
| 0.00 | 0.890 | 0.708 | 0.123 | 0.110 |
| 1.73 | 0.886 | 0.651 | 0.116 | 0.221 |
| 3.46 | 0.912 | 0.574 | 0.096 | 0.376 |
| 5.19 | 0.875 | 0.485 | 0.102 | 0.709 |
| 6.39 | 0.843 | 0.441 | 0.098 | 0.639 |
| 7.60 | 0.845 | 0.415 | 0.081 | 0.526 |
| 8.80 | 0.842 | 0.413 | 0.080 | 0.566 |
| 9.99 | 0.844 | 0.413 | 0.080 | 0.586 |
| 11.17 | 0.846 | 0.412 | 0.082 | 0.582 |

Hop 63 takes the ion from the site of atom 30 in cell [0 0 0] to that of atom 3. At the highest image its neighbours are Tl at 2.97, Tl at 3.03, Tl at 3.15, Br at 3.51, Br at 3.56, Sc at 3.99 Å. The tries that converged had saddles at 0.915, 0.913 and 0.914 eV.

| Path (Å) | x | y | z | Energy (eV) |
| --- | --- | --- | --- | --- |
| 0.00 | 0.710 | 0.656 | 0.755 | 0.429 |
| 0.74 | 0.764 | 0.667 | 0.760 | 0.458 |
| 1.48 | 0.815 | 0.685 | 0.774 | 0.567 |
| 2.21 | 0.862 | 0.713 | 0.801 | 0.778 |
| 2.96 | 0.902 | 0.747 | 0.832 | 0.913 |
| 3.61 | 0.934 | 0.768 | 0.860 | 0.787 |
| 4.26 | 0.962 | 0.790 | 0.888 | 0.394 |
| 4.90 | 0.978 | 0.820 | 0.906 | 0.197 |
| 5.54 | 0.988 | 0.840 | 0.918 | 0.164 |

Hop 64 takes the ion from the site of atom 32 in cell [0 0 0] to that of atom 23. At the highest image its neighbours are Tl at 2.96, Tl at 3.00, Tl at 3.10, Br at 3.52, Br at 3.56, Br at 4.03 Å. The tries that converged had saddles at 0.595, 0.595 and 0.595 eV.

| Path (Å) | x | y | z | Energy (eV) |
| --- | --- | --- | --- | --- |
| 0.00 | 0.289 | 0.349 | 0.256 | 0.050 |
| 0.63 | 0.242 | 0.341 | 0.253 | 0.062 |
| 1.27 | 0.205 | 0.326 | 0.244 | 0.134 |
| 1.90 | 0.163 | 0.301 | 0.224 | 0.311 |
| 2.53 | 0.130 | 0.271 | 0.200 | 0.506 |
| 3.16 | 0.101 | 0.239 | 0.176 | 0.595 |
| 3.97 | 0.067 | 0.201 | 0.144 | 0.502 |
| 4.79 | 0.030 | 0.183 | 0.110 | 0.230 |
| 5.60 | 0.015 | 0.162 | 0.093 | 0.120 |

Hop 65 takes the ion from the site of atom 32 in cell [0 0 0] to that of atom 2. At the highest image its neighbours are Tl at 2.98, Tl at 3.01, Tl at 3.10, Br at 3.53, Br at 3.53, Fe at 3.97 Å. The tries that converged had saddles at 0.588, 0.588 and 0.587 eV.

| Path (Å) | x | y | z | Energy (eV) |
| --- | --- | --- | --- | --- |
| 0.00 | 0.291 | 0.349 | 0.258 | 0.039 |
| 0.62 | 0.246 | 0.341 | 0.262 | 0.054 |
| 1.25 | 0.209 | 0.328 | 0.270 | 0.124 |
| 1.90 | 0.166 | 0.304 | 0.291 | 0.296 |
| 2.55 | 0.131 | 0.274 | 0.316 | 0.492 |
| 3.20 | 0.100 | 0.242 | 0.341 | 0.587 |
| 4.00 | 0.066 | 0.206 | 0.374 | 0.499 |
| 4.81 | 0.026 | 0.188 | 0.405 | 0.204 |
| 5.60 | 0.008 | 0.163 | 0.419 | 0.118 |

Hop 66 takes the ion from the site of atom 31 in cell [0 1 0] to that of atom 10. At the highest image its neighbours are Tl at 2.99, Tl at 3.01, Tl at 3.02, Br at 3.66, Br at 3.72, Cl at 3.93 Å. The tries that converged had saddles at 0.906, 0.906 and 0.907 eV.

| Path (Å) | x | y | z | Energy (eV) |
| --- | --- | --- | --- | --- |
| 0.00 | 0.695 | 1.024 | 0.260 | 0.450 |
| 1.00 | 0.673 | 1.022 | 0.262 | 0.497 |
| 1.99 | 0.646 | 1.018 | 0.265 | 0.547 |
| 2.98 | 0.572 | 1.001 | 0.286 | 0.718 |
| 3.97 | 0.482 | 0.975 | 0.323 | 0.906 |
| 4.83 | 0.405 | 0.950 | 0.352 | 0.743 |
| 5.70 | 0.333 | 0.921 | 0.374 | 0.252 |
| 6.56 | 0.270 | 0.912 | 0.383 | 0.012 |
| 7.39 | 0.243 | 0.910 | 0.385 | 0.010 |

Hop 67 takes the ion from the site of atom 29 in cell [0 −1 0] to that of atom 14. At the highest image its neighbours are Tl at 2.99, Tl at 3.00, Tl at 3.02, Br at 3.61, Br at 3.77, Br at 3.97 Å. The tries that converged had saddles at 0.454, 0.451 and 0.451 eV.

| Path (Å) | x | y | z | Energy (eV) |
| --- | --- | --- | --- | --- |
| 0.00 | 0.311 | -0.025 | 0.754 | 0.047 |
| 0.78 | 0.348 | -0.023 | 0.758 | 0.041 |
| 1.55 | 0.398 | -0.013 | 0.770 | 0.115 |
| 2.31 | 0.466 | 0.007 | 0.795 | 0.329 |
| 3.06 | 0.534 | 0.027 | 0.825 | 0.451 |
| 3.85 | 0.604 | 0.048 | 0.851 | 0.369 |
| 4.63 | 0.670 | 0.070 | 0.870 | 0.233 |
| 5.41 | 0.721 | 0.093 | 0.886 | 0.034 |
| 6.18 | 0.750 | 0.093 | 0.888 | 0.010 |

Hop 68 takes the ion from the site of atom 29 in cell [0 −1 0] to that of atom 15. At the highest image its neighbours are Tl at 2.98, Tl at 3.02, Tl at 3.03, Cl at 3.58, Tl at 3.75, Br at 3.83 Å. The tries that converged had saddles at 0.440, 0.439 and 0.441 eV.

| Path (Å) | x | y | z | Energy (eV) |
| --- | --- | --- | --- | --- |
| 0.00 | 0.327 | -0.025 | 0.753 | 0.065 |
| 0.68 | 0.359 | -0.022 | 0.748 | 0.074 |
| 1.37 | 0.404 | -0.014 | 0.736 | 0.155 |
| 2.07 | 0.464 | -0.001 | 0.712 | 0.337 |
| 2.78 | 0.526 | 0.017 | 0.684 | 0.439 |
| 3.52 | 0.590 | 0.040 | 0.660 | 0.382 |
| 4.27 | 0.653 | 0.063 | 0.644 | 0.266 |
| 5.04 | 0.709 | 0.089 | 0.629 | 0.077 |
| 5.81 | 0.753 | 0.096 | 0.624 | 0.005 |

Hop 69 takes the ion from the site of atom 15 in cell [0 0 0] to that of atom 14. At the highest image its neighbours are Tl at 2.93, Tl at 3.01, Br at 3.72, Br at 3.83, Br at 3.91, Tl at 4.14 Å. The tries that converged had saddles at 0.549, 0.548 and 0.549 eV.

| Path (Å) | x | y | z | Energy (eV) |
| --- | --- | --- | --- | --- |
| 0.00 | 0.753 | 0.100 | 0.626 | 0.045 |
| 0.86 | 0.791 | 0.105 | 0.641 | 0.107 |
| 1.72 | 0.816 | 0.094 | 0.674 | 0.364 |
| 2.58 | 0.844 | 0.098 | 0.719 | 0.505 |
| 3.45 | 0.844 | 0.101 | 0.765 | 0.548 |
| 4.22 | 0.827 | 0.096 | 0.806 | 0.505 |
| 4.99 | 0.803 | 0.099 | 0.846 | 0.357 |
| 5.77 | 0.777 | 0.103 | 0.876 | 0.110 |
| 6.54 | 0.749 | 0.099 | 0.887 | 0.063 |

Hop 70 takes the ion from the site of atom 20 in cell [0 0 0] to that of atom 4. At the highest image its neighbours are Tl at 2.97, Tl at 3.03, Tl at 3.14, Br at 3.44, Fe at 3.51, Br at 3.58 Å. The tries that converged had saddles at 0.991 and 0.993 eV.

| Path (Å) | x | y | z | Energy (eV) |
| --- | --- | --- | --- | --- |
| 0.00 | 0.108 | 0.288 | 0.617 | 0.033 |
| 0.86 | 0.129 | 0.283 | 0.608 | 0.077 |
| 1.72 | 0.173 | 0.272 | 0.593 | 0.329 |
| 2.59 | 0.263 | 0.257 | 0.584 | 0.783 |
| 3.48 | 0.354 | 0.239 | 0.559 | 0.991 |
| 4.38 | 0.445 | 0.226 | 0.532 | 0.656 |
| 5.29 | 0.491 | 0.205 | 0.496 | 0.358 |
| 6.20 | 0.516 | 0.195 | 0.464 | 0.176 |
| 7.10 | 0.526 | 0.191 | 0.443 | 0.117 |

Hop 71 takes the ion from the site of atom 32 in cell [0 0 0] to that of atom 24. At the highest image its neighbours are Tl at 3.07, Tl at 3.16, Cl at 3.47, Tl at 3.68, Tl at 3.81, Br at 3.81 Å. The tries that converged had saddles at 0.989 and 0.986 eV.

| Path (Å) | x | y | z | Energy (eV) |
| --- | --- | --- | --- | --- |
| 0.00 | 0.296 | 0.353 | 0.261 | 0.701 |
| 0.76 | 0.354 | 0.376 | 0.259 | 0.728 |
| 1.51 | 0.411 | 0.417 | 0.254 | 0.832 |
| 2.25 | 0.458 | 0.460 | 0.244 | 0.932 |
| 2.97 | 0.481 | 0.504 | 0.225 | 0.986 |
| 3.71 | 0.465 | 0.545 | 0.199 | 0.926 |
| 4.46 | 0.431 | 0.580 | 0.173 | 0.726 |
| 5.21 | 0.398 | 0.612 | 0.146 | 0.220 |
| 5.98 | 0.390 | 0.627 | 0.136 | 0.118 |

Hop 72 takes the ion from the site of atom 30 in cell [−1 0 0] to that of atom 16. At the highest image its neighbours are Tl at 3.03, Tl at 3.12, Tl at 3.15, Cl at 3.51, Tl at 3.70, Sc at 3.93 Å. The tries that converged had saddles at 0.933, 0.933 and 0.932 eV.

| Path (Å) | x | y | z | Energy (eV) |
| --- | --- | --- | --- | --- |
| 0.00 | -0.307 | 0.652 | 0.755 | 0.595 |
| 0.73 | -0.252 | 0.655 | 0.749 | 0.629 |
| 1.47 | -0.198 | 0.657 | 0.734 | 0.714 |
| 2.21 | -0.141 | 0.657 | 0.708 | 0.849 |
| 2.94 | -0.079 | 0.651 | 0.676 | 0.932 |
| 3.73 | -0.017 | 0.646 | 0.642 | 0.723 |
| 4.52 | 0.050 | 0.624 | 0.613 | 0.378 |
| 5.30 | 0.107 | 0.601 | 0.597 | 0.213 |
| 6.07 | 0.149 | 0.588 | 0.590 | 0.164 |

Hop 73 takes the ion from the site of atom 17 in cell [0 0 1] to that of atom 1. At the highest image its neighbours are Tl at 3.02, Tl at 3.15, Tl at 3.24, Sc at 3.39, Br at 3.46, Br at 3.68 Å.

| Path (Å) | x | y | z | Energy (eV) |
| --- | --- | --- | --- | --- |
| 0.00 | 0.885 | 0.710 | 1.123 | 0.420 |
| 1.12 | 0.866 | 0.715 | 1.112 | 0.456 |
| 2.25 | 0.813 | 0.723 | 1.090 | 0.738 |
| 3.39 | 0.692 | 0.737 | 1.075 | 1.397 |
| 4.30 | 0.603 | 0.752 | 1.049 | 1.135 |
| 5.21 | 0.555 | 0.775 | 1.012 | 0.970 |
| 6.12 | 0.515 | 0.797 | 0.975 | 0.757 |
| 7.02 | 0.489 | 0.810 | 0.947 | 0.607 |
| 7.91 | 0.481 | 0.812 | 0.939 | 0.584 |

Hop 74 takes the ion from the site of atom 32 in cell [1 0 0] to that of atom 9. At the highest image its neighbours are Tl at 3.00, Tl at 3.02, Tl at 3.06, Br at 3.56, Fe at 4.08, Cl at 4.29 Å. The tries that converged had saddles at 0.632, 0.632 and 0.630 eV.

| Path (Å) | x | y | z | Energy (eV) |
| --- | --- | --- | --- | --- |
| 0.00 | 1.311 | 0.353 | 0.258 | 0.137 |
| 0.82 | 1.246 | 0.351 | 0.263 | 0.172 |
| 1.63 | 1.183 | 0.354 | 0.278 | 0.281 |
| 2.46 | 1.111 | 0.362 | 0.309 | 0.501 |
| 3.30 | 1.034 | 0.379 | 0.344 | 0.630 |
| 3.99 | 0.970 | 0.394 | 0.373 | 0.553 |
| 4.69 | 0.920 | 0.393 | 0.402 | 0.364 |
| 5.39 | 0.872 | 0.401 | 0.422 | 0.161 |
| 6.11 | 0.840 | 0.411 | 0.428 | 0.119 |

Hop 75 takes the ion from the site of atom 32 in cell [1 0 0] to that of atom 12. At the highest image its neighbours are Tl at 3.01, Tl at 3.02, Tl at 3.04, Br at 3.57, Fe at 4.17, Br at 4.20 Å. The tries that converged had saddles at 0.573, 0.571 and 0.573 eV.

| Path (Å) | x | y | z | Energy (eV) |
| --- | --- | --- | --- | --- |
| 0.00 | 1.296 | 0.352 | 0.257 | 0.111 |
| 0.78 | 1.235 | 0.351 | 0.252 | 0.129 |
| 1.56 | 1.170 | 0.354 | 0.235 | 0.249 |
| 2.34 | 1.101 | 0.363 | 0.205 | 0.462 |
| 3.12 | 1.029 | 0.381 | 0.173 | 0.571 |
| 3.80 | 0.966 | 0.398 | 0.147 | 0.498 |
| 4.49 | 0.908 | 0.410 | 0.122 | 0.352 |
| 5.19 | 0.868 | 0.403 | 0.095 | 0.182 |
| 5.89 | 0.842 | 0.408 | 0.084 | 0.119 |

Hop 76 takes the ion from the site of atom 25 in cell [0 0 −1] to that of atom 18. At the highest image its neighbours are Tl at 2.98, Tl at 3.02, Tl at 3.12, Fe at 3.40, Br at 3.40, Br at 3.60 Å. The tries that converged had saddles at 1.036 and 1.036 eV.

| Path (Å) | x | y | z | Energy (eV) |
| --- | --- | --- | --- | --- |
| 0.00 | 0.107 | 0.286 | -0.106 | 0.018 |
| 0.89 | 0.125 | 0.280 | -0.097 | 0.065 |
| 1.79 | 0.178 | 0.270 | -0.087 | 0.410 |
| 2.69 | 0.272 | 0.257 | -0.078 | 0.820 |
| 3.58 | 0.363 | 0.241 | -0.051 | 1.036 |
| 4.55 | 0.454 | 0.225 | -0.019 | 0.664 |
| 5.50 | 0.497 | 0.203 | 0.020 | 0.365 |
| 6.45 | 0.520 | 0.192 | 0.054 | 0.167 |
| 7.39 | 0.530 | 0.189 | 0.073 | 0.106 |

Hop 77 takes the ion from the site of atom 14 in cell [0 1 0] to that of atom 1. At the highest image its neighbours are Tl at 3.00, Tl at 3.00, Tl at 3.21, Br at 3.59, Tl at 3.62, Br at 3.68 Å. The tries that converged had saddles at 1.017 and 1.018 eV.

| Path (Å) | x | y | z | Energy (eV) |
| --- | --- | --- | --- | --- |
| 0.00 | 0.752 | 1.098 | 0.890 | 0.424 |
| 0.97 | 0.720 | 1.087 | 0.892 | 0.514 |
| 1.93 | 0.669 | 1.049 | 0.882 | 0.747 |
| 2.90 | 0.610 | 1.008 | 0.881 | 0.919 |
| 3.87 | 0.553 | 0.952 | 0.885 | 1.017 |
| 4.80 | 0.516 | 0.896 | 0.898 | 0.870 |
| 5.73 | 0.485 | 0.847 | 0.921 | 0.355 |
| 6.66 | 0.484 | 0.822 | 0.934 | 0.112 |
| 7.59 | 0.482 | 0.811 | 0.940 | 0.048 |

Hop 78 takes the ion from the site of atom 18 in cell [0 1 0] to that of atom 11. At the highest image its neighbours are Tl at 2.94, Tl at 2.96, Tl at 3.07, Br at 3.47, Br at 3.71, Br at 3.75 Å.

| Path (Å) | x | y | z | Energy (eV) |
| --- | --- | --- | --- | --- |
| 0.00 | 0.536 | 1.189 | 0.072 | 0.537 |
| 0.79 | 0.528 | 1.178 | 0.075 | 0.586 |
| 1.57 | 0.502 | 1.148 | 0.091 | 0.857 |
| 2.34 | 0.471 | 1.103 | 0.101 | 1.096 |
| 3.10 | 0.436 | 1.055 | 0.106 | 1.214 |
| 4.00 | 0.386 | 0.999 | 0.114 | 1.019 |
| 4.90 | 0.335 | 0.948 | 0.116 | 0.498 |
| 5.78 | 0.286 | 0.915 | 0.121 | 0.071 |
| 6.65 | 0.256 | 0.904 | 0.127 | 0.019 |

Hop 79 takes the ion from the site of atom 30 in cell [0 0 0] to that of atom 27. At the highest image its neighbours are Tl at 3.05, Tl at 3.15, Br at 3.52, Tl at 3.69, Br at 3.74, Tl at 3.88 Å. The tries that converged had saddles at 0.641, 0.645 and 0.647 eV.

| Path (Å) | x | y | z | Energy (eV) |
| --- | --- | --- | --- | --- |
| 0.00 | 0.704 | 0.653 | 0.757 | 0.286 |
| 0.77 | 0.647 | 0.628 | 0.755 | 0.316 |
| 1.53 | 0.592 | 0.585 | 0.750 | 0.439 |
| 2.28 | 0.547 | 0.541 | 0.737 | 0.573 |
| 3.03 | 0.522 | 0.496 | 0.717 | 0.641 |
| 3.77 | 0.531 | 0.455 | 0.691 | 0.593 |
| 4.51 | 0.561 | 0.420 | 0.664 | 0.509 |
| 5.27 | 0.599 | 0.386 | 0.640 | 0.322 |
| 6.03 | 0.618 | 0.366 | 0.628 | 0.164 |

Hop 80 takes the ion from the site of atom 30 in cell [−1 0 0] to that of atom 13. At the highest image its neighbours are Tl at 3.02, Tl at 3.07, Tl at 3.11, Br at 3.56, Tl at 4.05, Sc at 4.07 Å. The tries that converged had saddles at 1.050 and 1.050 eV.

| Path (Å) | x | y | z | Energy (eV) |
| --- | --- | --- | --- | --- |
| 0.00 | -0.320 | 0.650 | 0.753 | 0.601 |
| 0.79 | -0.256 | 0.654 | 0.759 | 0.644 |
| 1.58 | -0.194 | 0.654 | 0.773 | 0.754 |
| 2.37 | -0.130 | 0.650 | 0.803 | 0.944 |
| 3.15 | -0.061 | 0.639 | 0.836 | 1.050 |
| 3.95 | 0.003 | 0.633 | 0.872 | 0.839 |
| 4.74 | 0.069 | 0.618 | 0.904 | 0.402 |
| 5.52 | 0.124 | 0.597 | 0.920 | 0.215 |
| 6.29 | 0.163 | 0.585 | 0.927 | 0.165 |

Hop 81 takes the ion from the site of atom 10 in cell [0 −1 0] to that of atom 4. At the highest image its neighbours are Tl at 2.96, Tl at 2.98, Tl at 3.16, Br at 3.59, Br at 3.68, Tl at 3.81 Å.

| Path (Å) | x | y | z | Energy (eV) |
| --- | --- | --- | --- | --- |
| 0.00 | 0.234 | -0.095 | 0.387 | 0.033 |
| 1.01 | 0.279 | -0.084 | 0.393 | 0.115 |
| 2.03 | 0.331 | -0.058 | 0.394 | 0.483 |
| 3.04 | 0.396 | -0.004 | 0.388 | 0.997 |
| 4.05 | 0.451 | 0.058 | 0.392 | 1.168 |
| 5.27 | 0.490 | 0.132 | 0.408 | 0.991 |
| 6.49 | 0.525 | 0.180 | 0.437 | 0.637 |
| 7.71 | 0.530 | 0.191 | 0.445 | 0.512 |
| 8.92 | 0.530 | 0.194 | 0.446 | 0.451 |

Hop 82 takes the ion from the site of atom 30 in cell [0 0 0] to that of atom 19. At the highest image its neighbours are Tl at 3.10, Tl at 3.13, Br at 3.47, Tl at 3.58, Br at 3.71, Tl at 3.83 Å. The tries that converged had saddles at 0.645, 0.646 and 0.643 eV.

| Path (Å) | x | y | z | Energy (eV) |
| --- | --- | --- | --- | --- |
| 0.00 | 0.706 | 0.654 | 0.751 | 0.243 |
| 0.78 | 0.644 | 0.626 | 0.754 | 0.287 |
| 1.57 | 0.587 | 0.582 | 0.761 | 0.429 |
| 2.34 | 0.540 | 0.537 | 0.775 | 0.578 |
| 3.11 | 0.515 | 0.491 | 0.796 | 0.643 |
| 3.84 | 0.527 | 0.451 | 0.822 | 0.598 |
| 4.58 | 0.558 | 0.416 | 0.848 | 0.519 |
| 5.31 | 0.595 | 0.383 | 0.872 | 0.347 |
| 6.04 | 0.615 | 0.363 | 0.887 | 0.165 |

Hop 83 takes the ion from the site of atom 25 in cell [0 0 0] to that of atom 20. At the highest image its neighbours are Tl at 2.96, Tl at 2.96, Br at 3.76, Br at 3.83, Tl at 3.87, Tl at 3.95 Å. The tries that converged had saddles at 0.693, 0.693 and 0.691 eV.

| Path (Å) | x | y | z | Energy (eV) |
| --- | --- | --- | --- | --- |
| 0.00 | 0.105 | 0.284 | 0.896 | 0.116 |
| 0.82 | 0.096 | 0.274 | 0.882 | 0.164 |
| 1.65 | 0.117 | 0.257 | 0.846 | 0.497 |
| 2.48 | 0.115 | 0.240 | 0.802 | 0.643 |
| 3.32 | 0.106 | 0.232 | 0.755 | 0.691 |
| 4.16 | 0.118 | 0.242 | 0.708 | 0.641 |
| 4.99 | 0.120 | 0.261 | 0.664 | 0.486 |
| 5.82 | 0.099 | 0.278 | 0.629 | 0.151 |
| 6.64 | 0.109 | 0.287 | 0.615 | 0.108 |

Hop 84 takes the ion from the site of atom 19 in cell [0 0 0] to that of atom 13. At the highest image its neighbours are Tl at 3.17, Tl at 3.25, Tl at 3.49, Tl at 3.52, Tl at 3.59, Br at 3.64 Å. The tries that converged had saddles at 1.009 and 1.018 eV.

| Path (Å) | x | y | z | Energy (eV) |
| --- | --- | --- | --- | --- |
| 0.00 | 0.618 | 0.363 | 0.887 | 0.605 |
| 0.84 | 0.587 | 0.379 | 0.878 | 0.753 |
| 1.68 | 0.532 | 0.414 | 0.856 | 0.937 |
| 2.50 | 0.465 | 0.446 | 0.838 | 0.989 |
| 3.33 | 0.398 | 0.477 | 0.836 | 1.009 |
| 4.20 | 0.332 | 0.514 | 0.860 | 0.975 |
| 5.07 | 0.272 | 0.548 | 0.890 | 0.794 |
| 5.96 | 0.211 | 0.576 | 0.919 | 0.322 |
| 6.84 | 0.164 | 0.585 | 0.929 | 0.246 |

Hop 85 takes the ion from the site of atom 24 in cell [0 0 0] to that of atom 12. At the highest image its neighbours are Tl at 3.19, Tl at 3.25, Tl at 3.46, Tl at 3.51, Br at 3.61, Tl at 3.67 Å. The tries that converged had saddles at 1.061 and 1.061 eV.

| Path (Å) | x | y | z | Energy (eV) |
| --- | --- | --- | --- | --- |
| 0.00 | 0.385 | 0.628 | 0.134 | 0.111 |
| 0.82 | 0.408 | 0.620 | 0.135 | 0.168 |
| 1.65 | 0.463 | 0.587 | 0.155 | 0.704 |
| 2.47 | 0.533 | 0.553 | 0.173 | 0.987 |
| 3.29 | 0.608 | 0.518 | 0.175 | 1.061 |
| 4.17 | 0.677 | 0.482 | 0.152 | 1.023 |
| 5.05 | 0.751 | 0.454 | 0.129 | 0.946 |
| 5.93 | 0.812 | 0.426 | 0.100 | 0.837 |
| 6.81 | 0.842 | 0.409 | 0.081 | 0.701 |

Hop 86 takes the ion from the site of atom 27 in cell [0 0 0] to that of atom 16. At the highest image its neighbours are Tl at 3.21, Tl at 3.22, Tl at 3.47, Tl at 3.48, Br at 3.64, Tl at 3.68 Å. The tries that converged had saddles at 1.062 and 1.062 eV.

| Path (Å) | x | y | z | Energy (eV) |
| --- | --- | --- | --- | --- |
| 0.00 | 0.624 | 0.366 | 0.627 | 0.593 |
| 0.86 | 0.591 | 0.382 | 0.635 | 0.747 |
| 1.71 | 0.533 | 0.417 | 0.656 | 0.947 |
| 2.55 | 0.462 | 0.449 | 0.674 | 1.016 |
| 3.39 | 0.391 | 0.483 | 0.675 | 1.062 |
| 4.21 | 0.328 | 0.518 | 0.652 | 1.021 |
| 5.05 | 0.268 | 0.550 | 0.624 | 0.826 |
| 5.90 | 0.205 | 0.578 | 0.597 | 0.374 |
| 6.75 | 0.155 | 0.587 | 0.587 | 0.281 |

Hop 87 takes the ion from the site of atom 31 in cell [−1 1 0] to that of atom 10. At the highest image its neighbours are Tl at 3.08, Tl at 3.16, Tl at 3.30, Cl at 3.60, Tl at 3.64, Br at 3.65 Å. The tries that converged had saddles at 0.871, 0.872 and 0.870 eV.

| Path (Å) | x | y | z | Energy (eV) |
| --- | --- | --- | --- | --- |
| 0.00 | -0.281 | 1.021 | 0.262 | 0.451 |
| 0.72 | -0.220 | 1.007 | 0.264 | 0.506 |
| 1.45 | -0.151 | 0.979 | 0.269 | 0.636 |
| 2.18 | -0.094 | 0.949 | 0.279 | 0.771 |
| 2.93 | -0.037 | 0.922 | 0.297 | 0.870 |
| 3.96 | 0.040 | 0.891 | 0.329 | 0.510 |
| 4.99 | 0.117 | 0.890 | 0.347 | 0.242 |
| 6.01 | 0.187 | 0.898 | 0.367 | 0.073 |
| 7.04 | 0.247 | 0.905 | 0.383 | 0.002 |

Hop 88 takes the ion from the site of atom 29 in cell [1 −1 0] to that of atom 15. At the highest image its neighbours are Tl at 3.08, Tl at 3.16, Tl at 3.24, Br at 3.55, Br at 3.61, Tl at 3.63 Å. The tries that converged had saddles at 0.571, 0.568 and 0.571 eV.

| Path (Å) | x | y | z | Energy (eV) |
| --- | --- | --- | --- | --- |
| 0.00 | 1.278 | -0.026 | 0.751 | 0.061 |
| 0.89 | 1.218 | -0.011 | 0.749 | 0.137 |
| 1.78 | 1.136 | 0.015 | 0.745 | 0.304 |
| 2.67 | 1.067 | 0.044 | 0.736 | 0.498 |
| 3.58 | 0.988 | 0.069 | 0.718 | 0.568 |
| 4.43 | 0.914 | 0.079 | 0.688 | 0.516 |
| 5.29 | 0.851 | 0.091 | 0.657 | 0.328 |
| 6.15 | 0.799 | 0.102 | 0.637 | 0.077 |
| 7.01 | 0.746 | 0.100 | 0.626 | 0.008 |

Hop 89 takes the ion from the site of atom 31 in cell [−1 1 0] to that of atom 11. At the highest image its neighbours are Tl at 3.05, Tl at 3.09, Tl at 3.44, Br at 3.58, Br at 3.61, Br at 3.76 Å. The tries that converged had saddles at 1.052 and 1.053 eV.

| Path (Å) | x | y | z | Energy (eV) |
| --- | --- | --- | --- | --- |
| 0.00 | -0.292 | 1.023 | 0.257 | 0.536 |
| 0.85 | -0.233 | 1.011 | 0.255 | 0.577 |
| 1.69 | -0.152 | 0.983 | 0.250 | 0.747 |
| 2.53 | -0.081 | 0.949 | 0.240 | 0.921 |
| 3.38 | -0.006 | 0.920 | 0.216 | 1.052 |
| 4.23 | 0.064 | 0.898 | 0.185 | 0.754 |
| 5.10 | 0.147 | 0.891 | 0.160 | 0.271 |
| 5.95 | 0.215 | 0.898 | 0.143 | 0.079 |
| 6.80 | 0.268 | 0.904 | 0.130 | 0.011 |

Hop 90 takes the ion from the site of atom 29 in cell [1 −1 0] to that of atom 14. At the highest image its neighbours are Tl at 3.12, Tl at 3.14, Tl at 3.19, Br at 3.53, Br at 3.56, Br at 3.64 Å. The tries that converged had saddles at 0.592, 0.593 and 0.592 eV.

| Path (Å) | x | y | z | Energy (eV) |
| --- | --- | --- | --- | --- |
| 0.00 | 1.293 | -0.026 | 0.757 | 0.042 |
| 0.93 | 1.253 | -0.020 | 0.756 | 0.099 |
| 1.85 | 1.191 | -0.004 | 0.758 | 0.237 |
| 2.76 | 1.110 | 0.027 | 0.764 | 0.401 |
| 3.65 | 1.036 | 0.057 | 0.776 | 0.523 |
| 4.54 | 0.960 | 0.076 | 0.800 | 0.592 |
| 5.64 | 0.866 | 0.084 | 0.840 | 0.462 |
| 6.74 | 0.803 | 0.102 | 0.874 | 0.127 |
| 7.84 | 0.738 | 0.099 | 0.887 | 0.010 |

Hop 91 takes the ion from the site of atom 30 in cell [0 0 0] to that of atom 16. At the highest image its neighbours are Tl at 2.99, Tl at 3.20, Tl at 3.23, Br at 3.48, Br at 3.98, Cl at 4.07 Å. The tries that converged had saddles at 1.008 and 1.009 eV.

| Path (Å) | x | y | z | Energy (eV) |
| --- | --- | --- | --- | --- |
| 0.00 | 0.709 | 0.656 | 0.754 | 0.596 |
| 0.90 | 0.651 | 0.642 | 0.752 | 0.612 |
| 1.79 | 0.564 | 0.605 | 0.749 | 0.759 |
| 2.68 | 0.470 | 0.571 | 0.736 | 0.945 |
| 3.56 | 0.377 | 0.554 | 0.707 | 1.008 |
| 4.40 | 0.310 | 0.557 | 0.667 | 0.935 |
| 5.24 | 0.254 | 0.573 | 0.628 | 0.638 |
| 6.08 | 0.185 | 0.585 | 0.596 | 0.197 |
| 6.93 | 0.151 | 0.586 | 0.588 | 0.165 |

Hop 92 takes the ion from the site of atom 27 in cell [−1 0 0] to that of atom 16. At the highest image its neighbours are Tl at 2.81, Tl at 2.97, Br at 3.37, Br at 3.38, Fe at 3.65, Br at 3.93 Å.

| Path (Å) | x | y | z | Energy (eV) |
| --- | --- | --- | --- | --- |
| 0.00 | -0.383 | 0.369 | 0.628 | 0.595 |
| 1.01 | -0.353 | 0.369 | 0.626 | 0.645 |
| 2.00 | -0.290 | 0.377 | 0.625 | 0.947 |
| 2.98 | -0.198 | 0.410 | 0.626 | 1.674 |
| 3.95 | -0.108 | 0.456 | 0.627 | 2.100 |
| 5.00 | -0.002 | 0.504 | 0.617 | 1.693 |
| 6.05 | 0.074 | 0.553 | 0.599 | 0.881 |
| 7.10 | 0.130 | 0.580 | 0.590 | 0.333 |
| 8.14 | 0.154 | 0.587 | 0.589 | 0.284 |

Hop 93 takes the ion from the site of atom 30 in cell [0 0 0] to that of atom 13. At the highest image its neighbours are Tl at 3.01, Tl at 3.19, Tl at 3.22, Br at 3.49, Br at 3.97, Br at 4.05 Å. The tries that converged had saddles at 1.019 and 1.021 eV.

| Path (Å) | x | y | z | Energy (eV) |
| --- | --- | --- | --- | --- |
| 0.00 | 0.708 | 0.656 | 0.754 | 0.606 |
| 0.88 | 0.652 | 0.643 | 0.755 | 0.622 |
| 1.78 | 0.568 | 0.606 | 0.760 | 0.771 |
| 2.68 | 0.475 | 0.571 | 0.773 | 0.947 |
| 3.60 | 0.381 | 0.553 | 0.804 | 1.019 |
| 4.43 | 0.314 | 0.555 | 0.843 | 0.963 |
| 5.28 | 0.256 | 0.570 | 0.883 | 0.705 |
| 6.12 | 0.196 | 0.585 | 0.917 | 0.217 |
| 6.97 | 0.158 | 0.584 | 0.928 | 0.164 |

Hop 94 takes the ion from the site of atom 32 in cell [0 0 0] to that of atom 9. At the highest image its neighbours are Tl at 3.00, Tl at 3.16, Tl at 3.17, Cl at 3.50, Br at 4.04, Br at 4.08 Å. The tries that converged had saddles at 0.506, 0.506 and 0.506 eV.

| Path (Å) | x | y | z | Energy (eV) |
| --- | --- | --- | --- | --- |
| 0.00 | 0.298 | 0.349 | 0.257 | 0.133 |
| 0.92 | 0.358 | 0.361 | 0.259 | 0.148 |
| 1.84 | 0.450 | 0.397 | 0.265 | 0.299 |
| 2.75 | 0.545 | 0.432 | 0.280 | 0.460 |
| 3.65 | 0.633 | 0.450 | 0.311 | 0.506 |
| 4.56 | 0.704 | 0.449 | 0.354 | 0.461 |
| 5.49 | 0.780 | 0.437 | 0.391 | 0.353 |
| 6.42 | 0.821 | 0.411 | 0.424 | 0.156 |
| 7.35 | 0.847 | 0.411 | 0.429 | 0.118 |

Hop 95 takes the ion from the site of atom 32 in cell [0 0 0] to that of atom 12. At the highest image its neighbours are Tl at 2.95, Tl at 3.15, Tl at 3.22, Br at 3.47, Br at 4.01, Br at 4.07 Å. The tries that converged had saddles at 0.563, 0.563 and 0.563 eV.

| Path (Å) | x | y | z | Energy (eV) |
| --- | --- | --- | --- | --- |
| 0.00 | 0.290 | 0.348 | 0.258 | 0.111 |
| 0.99 | 0.351 | 0.360 | 0.257 | 0.116 |
| 1.97 | 0.448 | 0.395 | 0.253 | 0.277 |
| 2.95 | 0.555 | 0.429 | 0.239 | 0.482 |
| 3.92 | 0.650 | 0.443 | 0.202 | 0.563 |
| 4.82 | 0.721 | 0.442 | 0.160 | 0.483 |
| 5.73 | 0.796 | 0.435 | 0.123 | 0.321 |
| 6.65 | 0.824 | 0.409 | 0.090 | 0.166 |
| 7.59 | 0.848 | 0.409 | 0.083 | 0.120 |

Hop 96 takes the ion from the site of atom 24 in cell [1 0 0] to that of atom 12. At the highest image its neighbours are Tl at 2.98, Tl at 3.03, Br at 3.35, Sc at 3.35, Br at 3.39, Tl at 3.42 Å.

| Path (Å) | x | y | z | Energy (eV) |
| --- | --- | --- | --- | --- |
| 0.00 | 1.389 | 0.626 | 0.135 | 0.108 |
| 0.94 | 1.362 | 0.624 | 0.135 | 0.137 |
| 1.86 | 1.288 | 0.611 | 0.132 | 0.457 |
| 2.77 | 1.194 | 0.588 | 0.123 | 1.053 |
| 3.66 | 1.092 | 0.562 | 0.109 | 1.509 |
| 4.55 | 1.001 | 0.522 | 0.104 | 1.771 |
| 5.69 | 0.921 | 0.469 | 0.108 | 1.280 |
| 6.84 | 0.866 | 0.419 | 0.086 | 0.804 |
| 8.00 | 0.842 | 0.408 | 0.082 | 0.705 |

Hop 97 takes the ion from the site of atom 19 in cell [−1 0 0] to that of atom 13. At the highest image its neighbours are Tl at 2.81, Tl at 2.94, Br at 3.33, Br at 3.40, Fe at 3.68, Br at 4.02 Å.

| Path (Å) | x | y | z | Energy (eV) |
| --- | --- | --- | --- | --- |
| 0.00 | -0.387 | 0.365 | 0.885 | 0.600 |
| 1.01 | -0.355 | 0.365 | 0.887 | 0.662 |
| 2.00 | -0.288 | 0.373 | 0.886 | 0.986 |
| 2.98 | -0.197 | 0.405 | 0.881 | 1.734 |
| 3.95 | -0.105 | 0.448 | 0.881 | 2.142 |
| 5.02 | 0.004 | 0.496 | 0.892 | 1.739 |
| 6.09 | 0.082 | 0.546 | 0.911 | 0.979 |
| 7.15 | 0.139 | 0.579 | 0.925 | 0.307 |
| 8.21 | 0.164 | 0.585 | 0.927 | 0.243 |

Hop 98 takes the ion from the site of atom 31 in cell [0 1 0] to that of atom 17. At the highest image its neighbours are Tl at 2.98, Tl at 3.00, Br at 3.56, Tl at 3.58, Cl at 3.62, Br at 3.77 Å.

| Path (Å) | x | y | z | Energy (eV) |
| --- | --- | --- | --- | --- |
| 0.00 | 0.708 | 1.027 | 0.261 | 0.584 |
| 0.97 | 0.762 | 1.008 | 0.258 | 0.654 |
| 1.93 | 0.840 | 0.964 | 0.251 | 0.842 |
| 2.87 | 0.874 | 0.910 | 0.238 | 1.037 |
| 3.81 | 0.888 | 0.851 | 0.219 | 1.145 |
| 4.68 | 0.911 | 0.805 | 0.191 | 0.908 |
| 5.55 | 0.926 | 0.765 | 0.159 | 0.306 |
| 6.42 | 0.902 | 0.728 | 0.134 | 0.044 |
| 7.28 | 0.892 | 0.710 | 0.123 | 0.005 |

Hop 99 takes the ion from the site of atom 29 in cell [0 −1 0] to that of atom 25. At the highest image its neighbours are Tl at 2.98, Tl at 3.01, Tl at 3.52, Br at 3.57, Br at 3.59, Br at 3.81 Å. The tries that converged had saddles at 0.734, 0.733 and 0.733 eV.

| Path (Å) | x | y | z | Energy (eV) |
| --- | --- | --- | --- | --- |
| 0.00 | 0.298 | -0.031 | 0.752 | 0.107 |
| 1.04 | 0.240 | -0.012 | 0.755 | 0.186 |
| 2.07 | 0.158 | 0.033 | 0.763 | 0.371 |
| 3.12 | 0.129 | 0.095 | 0.778 | 0.613 |
| 4.16 | 0.120 | 0.161 | 0.796 | 0.733 |
| 4.99 | 0.112 | 0.209 | 0.821 | 0.628 |
| 5.82 | 0.089 | 0.240 | 0.853 | 0.377 |
| 6.65 | 0.087 | 0.271 | 0.882 | 0.049 |
| 7.50 | 0.097 | 0.288 | 0.893 | 0.007 |

Hop 100 takes the ion from the site of atom 29 in cell [0 −1 0] to that of atom 20. At the highest image its neighbours are Tl at 2.98, Tl at 3.01, Br at 3.56, Br at 3.58, Tl at 3.62, Br at 3.86 Å. The tries that converged had saddles at 0.769, 0.771 and 0.769 eV.

| Path (Å) | x | y | z | Energy (eV) |
| --- | --- | --- | --- | --- |
| 0.00 | 0.295 | -0.031 | 0.755 | 0.112 |
| 1.08 | 0.251 | -0.016 | 0.753 | 0.180 |
| 2.17 | 0.162 | 0.026 | 0.747 | 0.346 |
| 3.26 | 0.127 | 0.091 | 0.734 | 0.609 |
| 4.36 | 0.119 | 0.161 | 0.714 | 0.769 |
| 5.19 | 0.112 | 0.209 | 0.690 | 0.660 |
| 6.03 | 0.088 | 0.241 | 0.658 | 0.380 |
| 6.87 | 0.090 | 0.273 | 0.629 | 0.051 |
| 7.73 | 0.102 | 0.291 | 0.618 | 0.007 |

Hop 101 takes the ion from the site of atom 23 in cell [1 1 1] to that of atom 3. At the highest image its neighbours are Tl at 2.86, Tl at 2.90, Br at 3.37, Tl at 3.40, Sc at 3.62, Br at 3.79 Å.

| Path (Å) | x | y | z | Energy (eV) |
| --- | --- | --- | --- | --- |
| 0.00 | 1.019 | 1.163 | 1.094 | 0.429 |
| 0.95 | 1.014 | 1.146 | 1.082 | 0.506 |
| 1.89 | 1.019 | 1.114 | 1.065 | 0.831 |
| 2.83 | 1.046 | 1.061 | 1.058 | 1.272 |
| 3.78 | 1.056 | 1.004 | 1.039 | 1.482 |
| 4.85 | 1.041 | 0.944 | 1.005 | 1.081 |
| 5.94 | 1.005 | 0.902 | 0.965 | 0.557 |
| 7.01 | 0.988 | 0.865 | 0.935 | 0.161 |
| 8.06 | 0.985 | 0.840 | 0.918 | 0.048 |

Hop 102 takes the ion from the site of atom 20 in cell [1 0 0] to that of atom 4. At the highest image its neighbours are Fe at 2.33, Tl at 3.35, Tl at 3.49, Tl at 3.56, Tl at 3.56, Br at 3.60 Å.

| Path (Å) | x | y | z | Energy (eV) |
| --- | --- | --- | --- | --- |
| 0.00 | 1.119 | 0.283 | 0.626 | 0.034 |
| 2.14 | 1.055 | 0.264 | 0.629 | 0.220 |
| 4.27 | 0.992 | 0.304 | 0.633 | 0.623 |
| 6.40 | 0.774 | 0.353 | 0.627 | 1.656 |
| 8.53 | 0.708 | 0.358 | 0.583 | 2.153 |
| 10.66 | 0.647 | 0.342 | 0.566 | 2.192 |
| 13.23 | 0.542 | 0.248 | 0.542 | 0.937 |
| 15.81 | 0.524 | 0.182 | 0.503 | 0.159 |
| 18.38 | 0.504 | 0.183 | 0.442 | 0.117 |

Hop 103 takes the ion from the site of atom 25 in cell [1 0 −1] to that of atom 18. At the highest image its neighbours are Fe at 2.43, Br at 2.74, Br at 3.19, Tl at 3.37, Br at 3.39, Tl at 3.56 Å.

| Path (Å) | x | y | z | Energy (eV) |
| --- | --- | --- | --- | --- |
| 0.00 | 1.117 | 0.281 | -0.115 | 0.018 |
| 1.35 | 1.092 | 0.268 | -0.116 | 0.263 |
| 2.71 | 1.034 | 0.237 | -0.117 | 1.084 |
| 4.06 | 0.932 | 0.182 | -0.102 | 2.114 |
| 5.44 | 0.821 | 0.150 | -0.056 | 2.354 |
| 6.96 | 0.659 | 0.162 | -0.006 | 1.839 |
| 8.49 | 0.557 | 0.182 | 0.047 | 0.654 |
| 10.01 | 0.518 | 0.188 | 0.076 | 0.266 |
| 11.53 | 0.509 | 0.182 | 0.075 | 0.106 |

Hop 104 takes the ion from the site of atom 27 in cell [−1 0 0] to that of atom 2. At the highest image its neighbours are Fe at 2.31, Br at 3.10, Br at 3.25, Br at 3.27, Br at 3.42, Tl at 3.66 Å.

| Path (Å) | x | y | z | Energy (eV) |
| --- | --- | --- | --- | --- |
| 0.00 | -0.395 | 0.375 | 0.636 | 0.043 |
| 1.83 | -0.370 | 0.393 | 0.633 | 0.366 |
| 3.67 | -0.351 | 0.394 | 0.630 | 0.901 |
| 5.52 | -0.289 | 0.329 | 0.584 | 1.554 |
| 7.37 | -0.166 | 0.263 | 0.512 | 2.551 |
| 9.19 | -0.014 | 0.231 | 0.451 | 1.900 |
| 11.00 | 0.020 | 0.179 | 0.418 | 1.523 |
| 12.81 | 0.027 | 0.170 | 0.410 | 0.408 |
| 14.61 | 0.024 | 0.151 | 0.414 | 0.281 |

A hop's forward barrier is its saddle less its start, and its backward one the saddle less its end. The last column is the furthest that any other atom ends from where it began, which is large when the hop rearranges its surroundings.

| Hop | Length (Å) | Start (eV) | Saddle (eV) | End (eV) | Forward (eV) | Back (eV) | Steps | Others move (Å) |
| --- | --- | --- | --- | --- | --- | --- | --- | --- |
| 1 | 3.47 | 0.017 | 0.320 | 0.049 | 0.303 | 0.271 | 57 | 0.75 |
| 2 | 3.48 | 0.039 | 0.302 | 0.034 | 0.262 | 0.268 | 69 | 0.76 |
| 3 | 3.50 | 0.048 | 0.048 | 0.020 | 0.000 | 0.028 | 37 | 0.51 |
| 4 | 3.50 | 0.033 | 0.063 | 0.063 | 0.030 | 0.000 | 39 | 0.45 |
| 5 | 3.51 | 0.108 | 0.296 | 0.240 | 0.188 | 0.056 | 45 | 0.62 |
| 6 | 3.52 | 0.137 | 0.341 | 0.282 | 0.204 | 0.059 | 41 | 0.72 |
| 7 | 3.53 | 0.072 | 0.115 | 0.115 | 0.044 | 0.000 | 45 | 1.13 |
| 8 | 3.53 | 0.047 | 0.225 | 0.107 | 0.178 | 0.118 | 48 | 0.53 |
| 9 | 3.54 | 0.047 | 0.106 | 0.106 | 0.059 | 0.000 | 43 | 0.97 |
| 10 | 3.54 | 0.039 | 0.210 | 0.116 | 0.171 | 0.094 | 61 | 0.51 |
| 11 | 3.55 | 0.110 | 0.187 | 0.048 | 0.077 | 0.138 | 47 | 0.56 |
| 12 | 3.55 | 0.039 | 0.169 | 0.137 | 0.130 | 0.032 | 37 | 0.53 |
| 13 | 3.56 | 0.423 | 0.764 | 0.426 | 0.342 | 0.339 | 56 | 0.61 |
| 14 | 3.59 | 0.421 | 0.526 | 0.526 | 0.105 | 0.000 | 44 | 0.47 |
| 15 | 3.59 | 0.420 | 1.219 | 0.426 | 0.798 | 0.792 | 43 | 0.54 |
| 16 | 3.60 | 0.241 | 0.290 | 0.109 | 0.049 | 0.181 | 60 | 0.52 |
| 17 | 3.60 | 0.114 | 0.329 | 0.281 | 0.215 | 0.048 | 59 | 0.53 |
| 18 | 3.62 | 0.111 | 0.380 | 0.019 | 0.269 | 0.361 | 55 | 0.91 |
| 19 | 3.64 | 0.033 | 0.395 | 0.133 | 0.361 | 0.262 | 56 | 0.91 |
| 20 | 3.64 | 0.602 | 0.867 | 0.699 | 0.265 | 0.168 | 47 | 0.75 |
| 21 | 3.65 | 0.431 | 0.715 | 0.584 | 0.284 | 0.131 | 63 | 0.51 |
| 22 | 3.65 | 0.429 | 0.625 | 0.602 | 0.197 | 0.023 | 48 | 0.48 |
| 23 | 3.66 | 0.047 | 0.475 | 0.243 | 0.429 | 0.232 | 49 | 0.98 |
| 24 | 3.67 | 0.537 | 0.591 | 0.581 | 0.054 | 0.009 | 58 | 0.89 |
| 25 | 3.67 | 0.018 | 0.580 | 0.041 | 0.562 | 0.539 | 66 | 0.60 |
| 26 | 3.68 | 0.064 | 0.511 | 0.281 | 0.447 | 0.230 | 54 | 1.22 |
| 27 | 3.68 | 0.039 | 0.599 | 0.033 | 0.560 | 0.565 | 56 | 0.73 |
| 28 | 3.71 | 0.582 | 1.283 | 0.699 | 0.701 | 0.583 | 62 | 0.40 |
| 29 | 3.72 | 0.584 | 0.798 | 0.706 | 0.215 | 0.092 | 56 | 0.50 |
| 30 | 3.72 | 0.420 | 0.832 | 0.603 | 0.412 | 0.229 | 57 | 0.79 |
| 31 | 3.72 | 0.034 | 0.509 | 0.066 | 0.475 | 0.443 | 56 | 1.19 |
| 32 | 3.74 | 0.036 | 0.455 | 0.286 | 0.420 | 0.170 | 61 | 0.72 |
| 33 | 3.76 | 0.047 | 0.576 | 0.051 | 0.528 | 0.525 | 54 | 0.90 |
| 34 | 3.77 | 0.041 | 0.385 | 0.012 | 0.344 | 0.373 | 61 | 0.48 |
| 35 | 3.77 | 0.116 | 0.589 | 0.285 | 0.473 | 0.304 | 59 | 0.40 |
| 36 | 3.77 | 0.019 | 0.464 | 0.241 | 0.446 | 0.224 | 49 | 0.68 |
| 37 | 3.77 | 0.240 | 0.566 | 0.107 | 0.326 | 0.460 | 50 | 0.41 |
| 38 | 3.80 | 0.538 | 0.959 | 0.708 | 0.422 | 0.251 | 49 | 0.84 |
| 39 | 3.80 | 0.137 | 0.559 | 0.115 | 0.422 | 0.444 | 52 | 0.66 |
| 40 | 3.82 | 0.427 | 0.703 | 0.005 | 0.276 | 0.698 | 43 | 0.54 |
| 41 | 3.82 | 0.042 | 0.858 | 0.451 | 0.816 | 0.407 | 80 | 2.60 |
| 42 | 3.83 | 0.111 | 0.557 | 0.108 | 0.446 | 0.449 | 54 | 0.70 |
| 43 | 3.85 | 0.432 | 0.784 | 0.047 | 0.352 | 0.737 | 60 | 0.89 |
| 44 | 3.86 | 0.426 | 0.989 | 0.537 | 0.563 | 0.452 | 47 | 0.83 |
| 45 | 3.87 | 0.050 | 0.418 | 0.009 | 0.368 | 0.409 | 58 | 0.48 |
| 46 | 3.88 | 0.526 | 0.876 | 0.044 | 0.350 | 0.833 | 55 | 0.93 |
| 47 | 3.89 | 0.423 | 0.781 | 0.005 | 0.358 | 0.776 | 53 | 0.57 |
| 48 | 3.90 | 0.421 | 0.850 | 0.164 | 0.429 | 0.686 | 51 | 0.53 |
| 49 | 3.91 | 0.017 | 0.401 | 0.010 | 0.384 | 0.390 | 46 | 0.66 |
| 50 | 3.92 | 0.035 | 0.397 | 0.010 | 0.361 | 0.387 | 55 | 0.66 |
| 51 | 3.95 | 0.034 | 0.532 | 0.120 | 0.498 | 0.412 | 63 | 0.64 |
| 52 | 3.96 | 0.421 | 0.969 | 0.705 | 0.548 | 0.264 | 66 | 0.61 |
| 53 | 3.98 | 0.605 | 1.129 | 0.582 | 0.524 | 0.547 | 49 | 0.64 |
| 54 | 3.98 | 0.019 | 0.562 | 0.120 | 0.543 | 0.442 | 54 | 0.64 |
| 55 | 4.00 | 0.594 | 0.854 | 0.116 | 0.260 | 0.737 | 205 | 0.55 |
| 56 | 4.01 | 0.133 | 1.061 | 0.595 | 0.928 | 0.466 | 65 | 0.56 |
| 57 | 4.04 | 0.602 | 0.897 | 0.110 | 0.295 | 0.788 | 238 | 0.58 |
| 58 | 4.04 | 0.112 | 1.082 | 0.601 | 0.971 | 0.481 | 55 | 0.54 |
| 59 | 4.08 | 0.537 | 0.873 | 0.009 | 0.336 | 0.864 | 63 | 0.74 |
| 60 | 4.08 | 0.247 | 0.599 | 0.286 | 0.352 | 0.314 | 45 | 0.42 |
| 61 | 4.09 | 0.451 | 1.323 | 0.536 | 0.872 | 0.787 | 57 | 2.59 |
| 62 | 4.09 | 0.110 | 0.709 | 0.582 | 0.599 | 0.127 | 231 | 0.48 |
| 63 | 4.13 | 0.429 | 0.913 | 0.164 | 0.484 | 0.749 | 54 | 0.47 |
| 64 | 4.15 | 0.050 | 0.595 | 0.120 | 0.545 | 0.474 | 50 | 0.40 |
| 65 | 4.15 | 0.039 | 0.587 | 0.118 | 0.548 | 0.469 | 51 | 0.42 |
| 66 | 4.15 | 0.450 | 0.906 | 0.010 | 0.456 | 0.896 | 71 | 2.56 |
| 67 | 4.16 | 0.047 | 0.451 | 0.010 | 0.403 | 0.441 | 50 | 0.86 |
| 68 | 4.19 | 0.065 | 0.439 | 0.005 | 0.374 | 0.434 | 52 | 1.14 |
| 69 | 4.20 | 0.045 | 0.548 | 0.063 | 0.503 | 0.485 | 56 | 1.20 |
| 70 | 4.21 | 0.033 | 0.991 | 0.117 | 0.958 | 0.874 | 51 | 0.78 |
| 71 | 4.23 | 0.701 | 0.986 | 0.118 | 0.286 | 0.868 | 46 | 0.42 |
| 72 | 4.24 | 0.595 | 0.932 | 0.164 | 0.337 | 0.768 | 50 | 0.57 |
| 73 | 4.25 | 0.420 | 1.397 | 0.584 | 0.977 | 0.813 | 93 | 0.67 |
| 74 | 4.29 | 0.137 | 0.630 | 0.119 | 0.493 | 0.511 | 57 | 0.56 |
| 75 | 4.30 | 0.111 | 0.571 | 0.119 | 0.460 | 0.452 | 58 | 0.48 |
| 76 | 4.30 | 0.018 | 1.036 | 0.106 | 1.019 | 0.930 | 54 | 0.79 |
| 77 | 4.31 | 0.424 | 1.017 | 0.048 | 0.593 | 0.969 | 88 | 0.90 |
| 78 | 4.32 | 0.537 | 1.214 | 0.019 | 0.677 | 1.195 | 68 | 0.88 |
| 79 | 4.35 | 0.286 | 0.641 | 0.164 | 0.356 | 0.477 | 49 | 0.41 |
| 80 | 4.37 | 0.601 | 1.050 | 0.165 | 0.449 | 0.885 | 50 | 0.55 |
| 81 | 4.37 | 0.033 | 1.168 | 0.451 | 1.135 | 0.717 | 108 | 2.60 |
| 82 | 4.43 | 0.243 | 0.643 | 0.165 | 0.400 | 0.478 | 50 | 0.41 |
| 83 | 4.44 | 0.116 | 0.691 | 0.108 | 0.575 | 0.583 | 61 | 0.45 |
| 84 | 4.46 | 0.605 | 1.009 | 0.246 | 0.404 | 0.763 | 49 | 0.54 |
| 85 | 4.48 | 0.111 | 1.061 | 0.701 | 0.950 | 0.360 | 49 | 0.47 |
| 86 | 4.52 | 0.593 | 1.062 | 0.281 | 0.469 | 0.781 | 48 | 0.59 |
| 87 | 4.57 | 0.451 | 0.870 | 0.002 | 0.419 | 0.868 | 83 | 2.61 |
| 88 | 4.68 | 0.061 | 0.568 | 0.008 | 0.507 | 0.560 | 78 | 1.28 |
| 89 | 4.72 | 0.536 | 1.052 | 0.011 | 0.516 | 1.041 | 56 | 0.90 |
| 90 | 4.76 | 0.042 | 0.592 | 0.010 | 0.550 | 0.582 | 139 | 1.03 |
| 91 | 4.76 | 0.596 | 1.008 | 0.165 | 0.412 | 0.843 | 58 | 0.58 |
| 92 | 4.78 | 0.595 | 2.100 | 0.284 | 1.505 | 1.816 | 73 | 0.55 |
| 93 | 4.78 | 0.606 | 1.019 | 0.164 | 0.414 | 0.855 | 46 | 0.57 |
| 94 | 4.80 | 0.133 | 0.506 | 0.118 | 0.373 | 0.388 | 56 | 0.69 |
| 95 | 4.83 | 0.111 | 0.563 | 0.120 | 0.452 | 0.443 | 62 | 0.49 |
| 96 | 4.85 | 0.108 | 1.771 | 0.705 | 1.664 | 1.067 | 90 | 0.46 |
| 97 | 4.87 | 0.600 | 2.142 | 0.243 | 1.542 | 1.898 | 67 | 0.59 |
| 98 | 4.87 | 0.584 | 1.145 | 0.005 | 0.560 | 1.139 | 64 | 0.38 |
| 99 | 4.94 | 0.107 | 0.733 | 0.007 | 0.626 | 0.726 | 61 | 0.41 |
| 100 | 4.96 | 0.112 | 0.769 | 0.007 | 0.657 | 0.762 | 61 | 0.52 |
| 101 | 4.98 | 0.429 | 1.482 | 0.048 | 1.052 | 1.434 | 65 | 0.40 |
| 102 | 5.06 | 0.034 | 2.192 | 0.117 | 2.158 | 2.075 | 195 | 1.07 |
| 103 | 5.06 | 0.018 | 2.354 | 0.106 | 2.335 | 2.247 | 80 | 0.94 |
| 104 | 5.07 | 0.043 | 2.551 | 0.281 | 2.508 | 2.269 | 137 | 0.76 |
| 105 | 5.07 | did not converge |  |  |  |  |  |  |

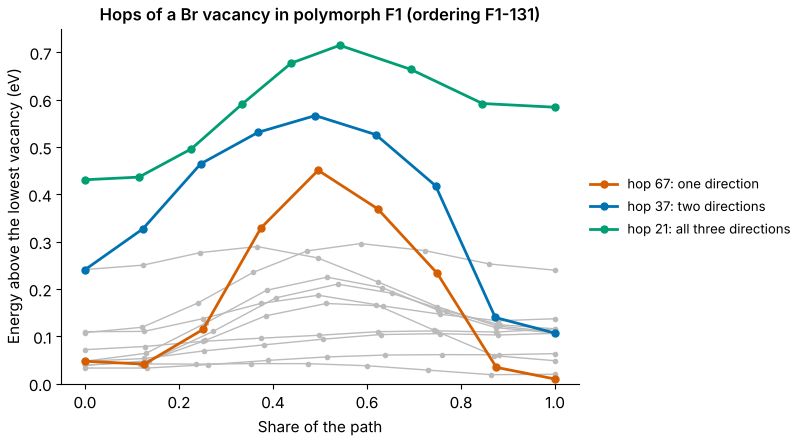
The energy along the ten lowest hops of a Br vacancy in polymorph F1 (ordering F1-131), and 3 more that open a way across, with a point for each image of the band. The coloured ones are those that first open a way across the crystal.

The ends also give a vacancy's energy on each kind of site. Where the lowest and highest differ, the vacancy can relax in more than one way.

| Atoms | Lowest end (eV) | Highest end (eV) |
| --- | --- | --- |
| 31 | 0.002 | 0.012 |
| 29 | 0.005 | 0.010 |
| 18 | 0.017 | 0.020 |
| 4 | 0.033 | 0.036 |
| 2 | 0.034 | 0.043 |
| 23 | 0.041 | 0.051 |
| 14 | 0.042 | 0.048 |
| 15 | 0.061 | 0.072 |
| 25 | 0.106 | 0.110 |
| 12 | 0.108 | 0.112 |
| 20 | 0.112 | 0.117 |
| 32 | 0.118 | 0.120 |
| 9 | 0.133 | 0.137 |
| 30 | 0.164 | 0.165 |
| 19 | 0.240 | 0.247 |
| 27 | 0.281 | 0.286 |
| 1 | 0.420 | 0.424 |
| 3 | 0.426 | 0.432 |
| 10 | 0.450 | 0.451 |
| 11 | 0.526 | 0.538 |
| 17 | 0.581 | 0.584 |
| 16 | 0.593 | 0.596 |
| 13 | 0.600 | 0.606 |
| 24 | 0.699 | 0.708 |

An easy hop may only rattle a vacancy between two sites. So the hops and their copies under the symmetry were added in order of their saddles, until they joined a site to its own image in another cell. That saddle, measured from the lowest vacancy, is the barrier to crossing the crystal.

| Crosses | Barrier (eV) | Set by hop |
| --- | --- | --- |
| along [0 0 1] | 0.451 | 67 |
| within the (0 1 0) planes | 0.566 | 37 |
| in all three directions | 0.715 | 21 |

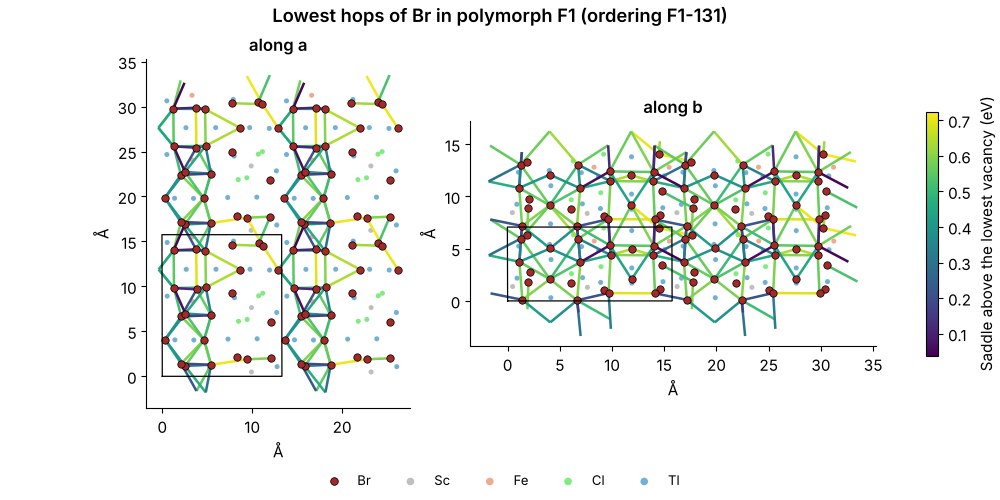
The Br sites of polymorph F1 (ordering F1-131) (outlined) and the hops between them whose saddles lie at most 0.71 eV above the lowest vacancy, drawn as straight lines and coloured by that height. They cross the crystal in all three directions. The black outline is the smallest cell (a, b, c = 7.07, 13.31, 15.75 Å; α, β, γ = 90°, 90°, 91°), whose axes needn't be the conventional cell's. Hops that overlap in projection may lie at different depths.

A vacancy's strain and charge reach its images, so the limiting hops were found again in 3×2×2 cells (576 sites, 21.2 Å wide). The largest of the changes in a hop's forward barrier, its backward barrier and its saddle's height above the band's lowest point is taken as the error, or 0.01 eV if it's less.

| Hop | The band's energies in the larger box (eV) | Forward and back there (eV) | In the first box (eV) |
| --- | --- | --- | --- |
| 21 | 0.000, 0.010, 0.069, 0.164, 0.256, 0.295, 0.247, 0.176, 0.167 | 0.295, 0.128 | 0.284, 0.131 |
| 37 | 0.000, 0.070, 0.207, 0.272, 0.314, 0.272, 0.154, -0.115, -0.136 | 0.314, 0.450 | 0.326, 0.460 |
| 67 | 0.000, 0.009, 0.091, 0.300, 0.411, 0.333, 0.207, 0.011, -0.031 | 0.411, 0.442 | 0.403, 0.441 |

A Br vacancy crosses the crystal along [0 0 1] over 0.45 ± 0.01 eV, within the (0 1 0) planes over 0.57 ± 0.01 eV and in all three directions over 0.71 ± 0.01 eV. The error is the change in the limiting hop's own barrier in a larger box,
  though a way in more directions may need an earlier row's hop too, and share its error. It leaves out any change in that hop's height above the lowest vacancy, and the potential's own error. Of the 105 bands, 1 did not converge and is left out, so an easier way may exist.

With no vacancies put in, no diffusion of Br through the framework was resolved in 40 ps at up to 600 K.

#### Diffusion of Cl with vacancies

A perfect crystal this small has no vacancies, so 1 of its 24 Cl ions was taken out, at random, and the cell was given a charge of +1. That stands for a doped sample whose dopants don't trap the vacancies. Each run had the lattice of the perfect crystal at its temperature, settled for 10 ps and was followed for 120 ps. D is a sixth of the slope of the mean squared displacement, between a tenth and four tenths of the run, with an error from resampling the ions. A hop is a move of over 1.8 Å in 2 ps. A run counts if under a tenth of the other atoms ended over 2 Å from where they began, and either D is over three times its error with ten ions beyond 2 Å, or over twice its error with five beyond 6 Å.

| Time (ps) | 430 K (Å²) | 470 K (Å²) | 520 K (Å²) | 560 K (Å²) | 600 K (Å²) |
| --- | --- | --- | --- | --- | --- |
| 0.1 | 0.160 | 0.177 | 0.203 | 0.209 | 0.229 |
| 0.2 | 0.238 | 0.277 | 0.312 | 0.329 | 0.351 |
| 0.3 | 0.281 | 0.334 | 0.369 | 0.406 | 0.427 |
| 0.6 | 0.341 | 0.405 | 0.451 | 0.505 | 0.546 |
| 1.1 | 0.353 | 0.454 | 0.492 | 0.567 | 0.609 |
| 2.0 | 0.311 | 0.432 | 0.443 | 0.535 | 0.551 |
| 3.7 | 0.315 | 0.485 | 0.437 | 0.537 | 0.553 |
| 6.6 | 0.327 | 0.510 | 0.439 | 0.578 | 0.536 |
| 12.0 | 0.328 | 0.611 | 0.439 | 0.586 | 0.552 |
| 18.0 | 0.322 | 0.663 | 0.432 | 0.584 | 0.559 |
| 24.0 | 0.334 | 0.684 | 0.477 | 0.614 | 0.551 |
| 30.0 | 0.309 | 0.719 | 0.456 | 0.602 | 0.552 |
| 36.0 | 0.313 | 0.693 | 0.403 | 0.553 | 0.541 |
| 42.0 | 0.290 | 0.860 | 0.438 | 0.583 | 0.490 |
| 48.0 | 0.333 | 0.853 | 0.401 | 0.651 | 0.556 |

| T (K) | Hops | Ions beyond 2 Å | Beyond 6 Å | Other atoms moved (%) | D (cm²/s) |
| --- | --- | --- | --- | --- | --- |
| 430 | 2 | 0 | 0 | 0 | not resolved |
| 470 | 7 | 1 | 0 | 1 | not resolved |
| 520 | 0 | 0 | 0 | 1 | not resolved |
| 560 | 3 | 1 | 0 | 3 | not resolved |
| 600 | 0 | 1 | 0 | 4 | not resolved |

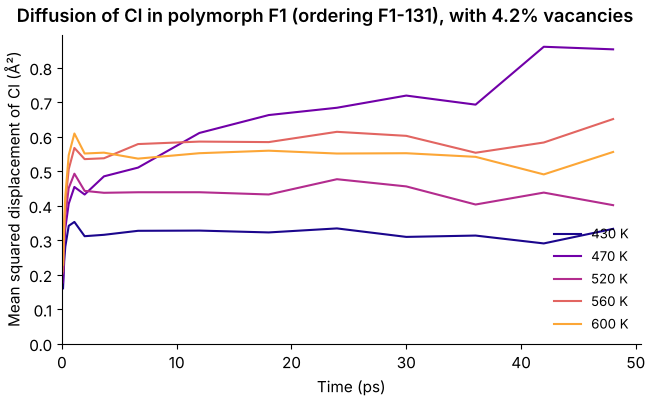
The mean squared displacement of Cl in polymorph F1 (ordering F1-131) with 4.2% of its sites empty.

With 1 vacancy on 24 Cl sites (4.2%), no run gave a diffusion coefficient. At 430, 470, 520, 560 and 600 K too little motion was seen in 120 ps. The number of vacancies was chosen and not calculated, and an undoped crystal would usually have far fewer and conduct less.

### Ordering F1-833

#### The cell

The hops below are between the numbered atoms of the cell as the potential relaxed it.

Relaxed again in the learned potential, the cell has 48 atoms, with a = 7.076, b = 13.325 and c = 15.730 Å, α = 89.8°, β = 89.8° and γ = 89.1°. Its volume is 30.895 Å³ per atom, 1.3% less than in r²SCAN+rVV10. This is the smallest cell with its shortest edges, and all directions below refer to it.

(This table is printed above, under “Molecular dynamics of ScTl8FeBr12Cl2, polymorph F1”.)

#### Hops of a Cl vacancy

Taking out one Cl ion leaves a cell of charge +1, by the nominal charges, and that was given to the potential. The box was 2×2×1 cells, with 192 sites and a width of 14.1 Å. All energies are differences at one charge. In P1 the cell's 4 Cl sites are of 4 kinds, with 5 distinct hops of up to 6.5 Å. All were calculated. A longer hop, or a way through another element's sites, can be easier, so the barriers below are upper bounds in that respect.

For each hop both ends were relaxed, and a band of seven images between them was relaxed with its highest image climbing to the saddle, until no nudged force was over 0.03 eV/Å. Each band follows, with the moving ion's fractional coordinates. Energies are measured from the lowest point of all the bands, which is the vacancy's lowest form and can lie between two sites. A band can settle on a ridge or fail to converge, so those that failed, and those within 0.25 eV of the highest crossing, were tried twice more from other starts. The lowest is kept.

Hop 1 takes the ion from the site of atom 2 in cell [0 0 0] to that of atom 1. At the highest image its neighbours are Sc at 2.35, Tl at 3.13, Tl at 3.17, Br at 3.44, Br at 3.49, Br at 3.52 Å. The tries that converged had saddles at 0.182, 0.185 and 0.181 eV.

| Path (Å) | x | y | z | Energy (eV) |
| --- | --- | --- | --- | --- |
| 0.00 | 0.110 | 0.716 | 0.589 | 0.000 |
| 0.54 | 0.110 | 0.732 | 0.572 | 0.023 |
| 1.07 | 0.106 | 0.749 | 0.549 | 0.087 |
| 1.60 | 0.096 | 0.765 | 0.522 | 0.155 |
| 2.12 | 0.081 | 0.781 | 0.494 | 0.181 |
| 2.53 | 0.068 | 0.794 | 0.474 | 0.162 |
| 2.94 | 0.053 | 0.806 | 0.454 | 0.124 |
| 3.37 | 0.040 | 0.815 | 0.437 | 0.095 |
| 3.80 | 0.033 | 0.820 | 0.427 | 0.088 |

Hop 2 takes the ion from the site of atom 4 in cell [−1 0 0] to that of atom 2. At the highest image its neighbours are Sc at 2.38, Tl at 3.07, Br at 3.45, Br at 3.51, Br at 3.79, Tl at 3.84 Å. The tries that converged had saddles at 0.265, 0.268 and 0.264 eV.

| Path (Å) | x | y | z | Energy (eV) |
| --- | --- | --- | --- | --- |
| 0.00 | -0.330 | 0.633 | 0.616 | 0.089 |
| 0.45 | -0.295 | 0.638 | 0.619 | 0.095 |
| 0.91 | -0.251 | 0.644 | 0.622 | 0.125 |
| 1.37 | -0.197 | 0.651 | 0.622 | 0.178 |
| 1.84 | -0.137 | 0.658 | 0.619 | 0.238 |
| 2.31 | -0.078 | 0.667 | 0.615 | 0.264 |
| 2.82 | -0.018 | 0.679 | 0.610 | 0.242 |
| 3.33 | 0.034 | 0.693 | 0.605 | 0.208 |
| 3.86 | 0.076 | 0.702 | 0.601 | 0.199 |

Hop 3 takes the ion from the site of atom 4 in cell [0 0 0] to that of atom 2. At the highest image its neighbours are Tl at 2.87, Tl at 3.01, Tl at 3.47, Tl at 3.72, Br at 3.73, Sc at 3.81 Å. The tries that converged had saddles at 1.008, 1.000 and 1.004 eV.

| Path (Å) | x | y | z | Energy (eV) |
| --- | --- | --- | --- | --- |
| 0.00 | 0.626 | 0.641 | 0.613 | 0.090 |
| 0.82 | 0.582 | 0.649 | 0.606 | 0.118 |
| 1.64 | 0.519 | 0.668 | 0.598 | 0.235 |
| 2.45 | 0.428 | 0.693 | 0.596 | 0.658 |
| 3.27 | 0.331 | 0.694 | 0.608 | 1.000 |
| 3.94 | 0.246 | 0.700 | 0.608 | 0.868 |
| 4.60 | 0.171 | 0.704 | 0.599 | 0.434 |
| 5.25 | 0.127 | 0.704 | 0.598 | 0.214 |
| 5.90 | 0.114 | 0.706 | 0.600 | 0.203 |

Hop 5 takes the ion from the site of atom 4 in cell [0 0 0] to that of atom 1. At the highest image its neighbours are Tl at 2.91, Tl at 2.94, Tl at 3.02, Cl at 3.27, Br at 3.54, Sc at 3.57 Å.

| Path (Å) | x | y | z | Energy (eV) |
| --- | --- | --- | --- | --- |
| 0.00 | 0.632 | 0.639 | 0.613 | 0.001 |
| 1.37 | 0.578 | 0.648 | 0.603 | 0.152 |
| 2.74 | 0.509 | 0.672 | 0.590 | 0.611 |
| 4.10 | 0.413 | 0.714 | 0.576 | 1.290 |
| 5.45 | 0.259 | 0.734 | 0.575 | 1.968 |
| 6.88 | 0.139 | 0.763 | 0.531 | 1.402 |
| 8.31 | 0.077 | 0.799 | 0.473 | 0.974 |
| 9.75 | 0.033 | 0.824 | 0.433 | 0.379 |
| 11.19 | 0.015 | 0.838 | 0.414 | 0.202 |

A hop's forward barrier is its saddle less its start, and its backward one the saddle less its end. The last column is the furthest that any other atom ends from where it began, which is large when the hop rearranges its surroundings.

| Hop | Length (Å) | Start (eV) | Saddle (eV) | End (eV) | Forward (eV) | Back (eV) | Steps | Others move (Å) |
| --- | --- | --- | --- | --- | --- | --- | --- | --- |
| 1 | 3.47 | 0.000 | 0.181 | 0.088 | 0.181 | 0.093 | 57 | 0.53 |
| 2 | 3.52 | 0.089 | 0.264 | 0.199 | 0.175 | 0.065 | 58 | 0.54 |
| 3 | 3.81 | 0.090 | 1.000 | 0.203 | 0.911 | 0.797 | 73 | 0.39 |
| 4 | 4.94 | did not converge |  |  |  |  |  |  |
| 5 | 6.01 | 0.001 | 1.968 | 0.202 | 1.968 | 1.766 | 73 | 0.39 |

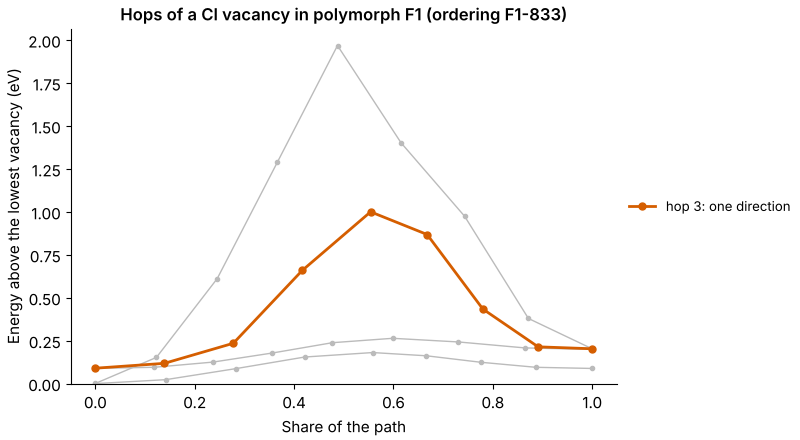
The energy along 4 hops of a Cl vacancy in polymorph F1 (ordering F1-833), with a point for each image of the band. The coloured ones are those that first open a way across the crystal.

The ends also give a vacancy's energy on each kind of site. Where the lowest and highest differ, the vacancy can relax in more than one way.

| Atoms | Lowest end (eV) | Highest end (eV) |
| --- | --- | --- |
| 1 | 0.000 | 0.001 |
| 2 | 0.088 | 0.090 |
| 4 | 0.199 | 0.203 |

An easy hop may only rattle a vacancy between two sites. So the hops and their copies under the symmetry were added in order of their saddles, until they joined a site to its own image in another cell. That saddle, measured from the lowest vacancy, is the barrier to crossing the crystal.

| Crosses | Barrier (eV) | Set by hop |
| --- | --- | --- |
| along [1 0 0] | 1.000 | 3 |

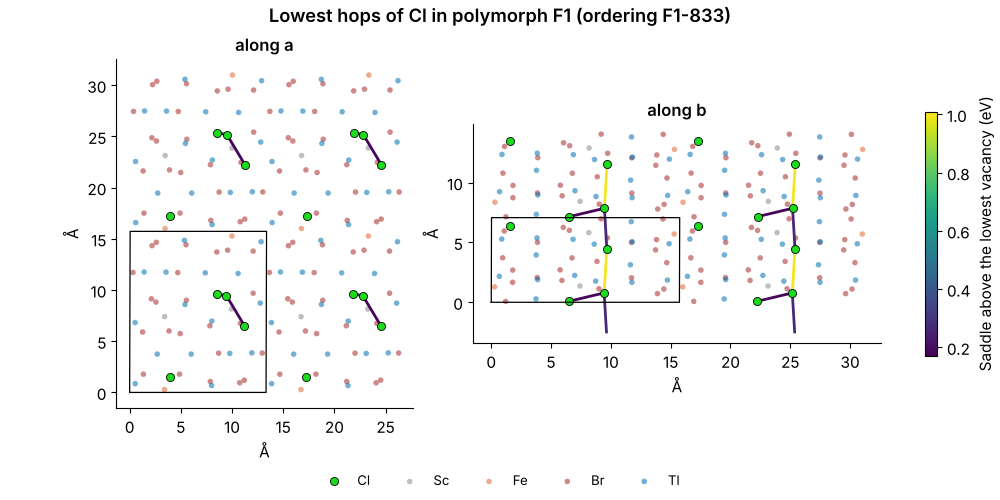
The Cl sites of polymorph F1 (ordering F1-833) (outlined) and the hops between them whose saddles lie at most 1.00 eV above the lowest vacancy, drawn as straight lines and coloured by that height. They cross the crystal along [1 0 0]. The black outline is the smallest cell (a, b, c = 7.08, 13.33, 15.73 Å; α, β, γ = 90°, 90°, 89°), whose axes needn't be the conventional cell's. Hops that overlap in projection may lie at different depths.

A vacancy's strain and charge reach its images, so the limiting hop was found again in 3×2×2 cells (576 sites, 21.2 Å wide). The largest of the changes in a hop's forward barrier, its backward barrier and its saddle's height above the band's lowest point is taken as the error, or 0.01 eV if it's less.

| Hop | The band's energies in the larger box (eV) | Forward and back there (eV) | In the first box (eV) |
| --- | --- | --- | --- |
| 3 | 0.000, 0.033, 0.156, 0.550, 0.889, 0.748, 0.308, 0.130, 0.112 | 0.889, 0.778 | 0.911, 0.797 |

A Cl vacancy crosses the crystal along [1 0 0] over 1.00 ± 0.02 eV. The error is the change in the limiting hop's own barrier in a larger box,
  though a way in more directions may need an earlier row's hop too, and share its error. It leaves out any change in that hop's height above the lowest vacancy, and the potential's own error. No chain of the hops tried crosses it in another direction. Of the 5 bands, 1 did not converge and is left out, so an easier way may exist.

With no vacancies put in, no diffusion of Cl through the framework was resolved in 40 ps at up to 625 K.

#### Hops of a Tl vacancy

Taking out one Tl ion leaves a cell of charge -1, by the nominal charges, and that was given to the potential. The box was 2×2×1 cells, with 192 sites and a width of 14.1 Å. All energies are differences at one charge. In P1 the cell's 16 Tl sites are of 16 kinds, with 91 distinct hops of up to 6.5 Å. The shortest, and any others needed to join the sites, were calculated, 68 in all. A longer hop, or a way through another element's sites, can be easier, so the barriers below are upper bounds in that respect.

For each hop both ends were relaxed, and a band of seven images between them was relaxed with its highest image climbing to the saddle, until no nudged force was over 0.03 eV/Å. Each band follows, with the moving ion's fractional coordinates. Energies are measured from the lowest point of all the bands, which is the vacancy's lowest form and can lie between two sites. A band can settle on a ridge or fail to converge, so those that failed, and those within 0.25 eV of the highest crossing, were tried twice more from other starts. The lowest is kept.

Hop 1 takes the ion from the site of atom 47 in cell [0 0 0] to that of atom 38. At the highest image its neighbours are Br at 3.06, Cl at 3.10, Br at 3.25, Br at 3.27, Br at 3.42, Fe at 4.04 Å. The tries that converged had saddles at 0.167, 0.168 and 0.164 eV.

| Path (Å) | x | y | z | Energy (eV) |
| --- | --- | --- | --- | --- |
| 0.00 | 0.584 | 0.193 | 0.219 | 0.103 |
| 0.76 | 0.609 | 0.185 | 0.194 | 0.131 |
| 1.52 | 0.634 | 0.166 | 0.154 | 0.164 |
| 2.07 | 0.658 | 0.152 | 0.129 | 0.132 |
| 2.63 | 0.686 | 0.135 | 0.107 | 0.086 |
| 3.18 | 0.710 | 0.112 | 0.091 | 0.053 |
| 3.75 | 0.731 | 0.084 | 0.078 | 0.014 |
| 4.34 | 0.742 | 0.056 | 0.066 | 0.000 |
| 4.94 | 0.738 | 0.059 | 0.066 | 0.005 |

Hop 2 takes the ion from the site of atom 45 in cell [0 0 0] to that of atom 34. At the highest image its neighbours are Br at 3.06, Cl at 3.09, Cl at 3.23, Br at 3.25, Br at 3.37, Sc at 4.02 Å. The tries that converged had saddles at 0.239, 0.243 and 0.237 eV.

| Path (Å) | x | y | z | Energy (eV) |
| --- | --- | --- | --- | --- |
| 0.00 | 0.425 | 0.802 | 0.722 | 0.140 |
| 0.56 | 0.409 | 0.808 | 0.705 | 0.154 |
| 1.13 | 0.392 | 0.820 | 0.677 | 0.206 |
| 1.71 | 0.369 | 0.835 | 0.649 | 0.237 |
| 2.26 | 0.344 | 0.851 | 0.626 | 0.218 |
| 2.82 | 0.313 | 0.871 | 0.604 | 0.165 |
| 3.39 | 0.286 | 0.898 | 0.587 | 0.098 |
| 3.96 | 0.266 | 0.927 | 0.573 | 0.037 |
| 4.54 | 0.262 | 0.939 | 0.567 | 0.036 |

Hop 3 takes the ion from the site of atom 47 in cell [0 0 0] to that of atom 39. At the highest image its neighbours are Br at 3.03, Br at 3.14, Br at 3.21, Br at 3.30, Br at 3.43, Sc at 4.00 Å. The tries that converged had saddles at 0.349, 0.336 and 0.341 eV.

| Path (Å) | x | y | z | Energy (eV) |
| --- | --- | --- | --- | --- |
| 0.00 | 0.568 | 0.191 | 0.253 | 0.171 |
| 0.65 | 0.574 | 0.184 | 0.266 | 0.184 |
| 1.30 | 0.592 | 0.170 | 0.297 | 0.281 |
| 1.96 | 0.616 | 0.154 | 0.332 | 0.336 |
| 2.61 | 0.647 | 0.136 | 0.362 | 0.289 |
| 3.25 | 0.682 | 0.113 | 0.387 | 0.187 |
| 3.88 | 0.709 | 0.084 | 0.406 | 0.080 |
| 4.50 | 0.725 | 0.058 | 0.419 | 0.003 |
| 5.12 | 0.731 | 0.051 | 0.425 | 0.005 |

Hop 4 takes the ion from the site of atom 46 in cell [0 0 0] to that of atom 41. At the highest image its neighbours are Br at 3.17, Br at 3.18, Br at 3.20, Br at 3.20, Br at 4.32, Br at 4.36 Å. The tries that converged had saddles at 0.441, 0.441 and 0.442 eV.

| Path (Å) | x | y | z | Energy (eV) |
| --- | --- | --- | --- | --- |
| 0.00 | 0.289 | 0.250 | 0.747 | 0.146 |
| 0.53 | 0.318 | 0.237 | 0.748 | 0.162 |
| 1.06 | 0.368 | 0.217 | 0.748 | 0.253 |
| 1.58 | 0.425 | 0.195 | 0.749 | 0.385 |
| 2.10 | 0.484 | 0.173 | 0.749 | 0.441 |
| 2.59 | 0.540 | 0.154 | 0.749 | 0.377 |
| 3.07 | 0.592 | 0.137 | 0.749 | 0.284 |
| 3.55 | 0.639 | 0.123 | 0.749 | 0.234 |
| 4.04 | 0.665 | 0.116 | 0.748 | 0.237 |

Hop 5 takes the ion from the site of atom 40 in cell [0 0 0] to that of atom 33. At the highest image its neighbours are Cl at 3.03, Br at 3.15, Br at 3.21, Br at 3.24, Br at 3.84, Cl at 3.95 Å. The tries that converged had saddles at 0.636, 0.634 and 0.633 eV.

| Path (Å) | x | y | z | Energy (eV) |
| --- | --- | --- | --- | --- |
| 0.00 | 0.338 | 0.592 | 0.449 | 0.270 |
| 0.58 | 0.369 | 0.581 | 0.456 | 0.297 |
| 1.16 | 0.412 | 0.563 | 0.470 | 0.399 |
| 1.74 | 0.456 | 0.538 | 0.485 | 0.540 |
| 2.32 | 0.501 | 0.507 | 0.498 | 0.633 |
| 2.91 | 0.546 | 0.475 | 0.512 | 0.557 |
| 3.50 | 0.591 | 0.448 | 0.526 | 0.403 |
| 4.07 | 0.636 | 0.427 | 0.536 | 0.300 |
| 4.63 | 0.668 | 0.413 | 0.541 | 0.280 |

Hop 6 takes the ion from the site of atom 45 in cell [0 0 0] to that of atom 35. At the highest image its neighbours are Br at 3.03, Br at 3.16, Br at 3.19, Br at 3.23, Br at 3.37, Fe at 3.95 Å. The tries that converged had saddles at 0.344, 0.341 and 0.350 eV.

| Path (Å) | x | y | z | Energy (eV) |
| --- | --- | --- | --- | --- |
| 0.00 | 0.433 | 0.803 | 0.753 | 0.161 |
| 0.66 | 0.426 | 0.812 | 0.769 | 0.186 |
| 1.32 | 0.408 | 0.827 | 0.802 | 0.296 |
| 1.98 | 0.383 | 0.843 | 0.836 | 0.341 |
| 2.61 | 0.352 | 0.859 | 0.864 | 0.289 |
| 3.24 | 0.321 | 0.879 | 0.888 | 0.203 |
| 3.86 | 0.295 | 0.907 | 0.906 | 0.121 |
| 4.48 | 0.276 | 0.937 | 0.920 | 0.044 |
| 5.11 | 0.273 | 0.948 | 0.927 | 0.037 |

Hop 7 takes the ion from the site of atom 48 in cell [0 0 0] to that of atom 43. At the highest image its neighbours are Br at 3.16, Br at 3.16, Br at 3.18, Br at 3.18, Br at 4.37, Cl at 4.42 Å. The tries that converged had saddles at 0.461, 0.460 and 0.460 eV.

| Path (Å) | x | y | z | Energy (eV) |
| --- | --- | --- | --- | --- |
| 0.00 | 0.711 | 0.745 | 0.243 | 0.136 |
| 0.53 | 0.676 | 0.756 | 0.244 | 0.159 |
| 1.04 | 0.632 | 0.775 | 0.246 | 0.252 |
| 1.53 | 0.580 | 0.797 | 0.246 | 0.384 |
| 2.02 | 0.525 | 0.819 | 0.247 | 0.460 |
| 2.50 | 0.471 | 0.839 | 0.246 | 0.412 |
| 3.00 | 0.418 | 0.857 | 0.246 | 0.303 |
| 3.50 | 0.368 | 0.871 | 0.245 | 0.224 |
| 4.01 | 0.328 | 0.881 | 0.245 | 0.211 |

Hop 8 takes the ion from the site of atom 38 in cell [0 1 1] to that of atom 35. At the highest image its neighbours are Br at 3.09, Br at 3.11, Br at 3.23, Br at 3.24, Br at 3.56, Br at 3.85 Å. The tries that converged had saddles at 0.372, 0.374 and 0.378 eV.

| Path (Å) | x | y | z | Energy (eV) |
| --- | --- | --- | --- | --- |
| 0.00 | 0.699 | 1.031 | 1.044 | 0.159 |
| 0.72 | 0.685 | 1.028 | 1.041 | 0.152 |
| 1.45 | 0.643 | 1.020 | 1.033 | 0.193 |
| 2.18 | 0.576 | 1.011 | 1.020 | 0.295 |
| 2.91 | 0.495 | 0.999 | 1.003 | 0.372 |
| 3.68 | 0.416 | 0.988 | 0.976 | 0.271 |
| 4.44 | 0.349 | 0.979 | 0.958 | 0.147 |
| 5.19 | 0.307 | 0.971 | 0.947 | 0.098 |
| 5.95 | 0.296 | 0.968 | 0.945 | 0.104 |

Hop 9 takes the ion from the site of atom 37 in cell [0 0 1] to that of atom 36. At the highest image its neighbours are Br at 3.10, Br at 3.11, Br at 3.20, Br at 3.23, Br at 3.74, Br at 3.96 Å. The tries that converged had saddles at 0.719, 0.723 and 0.715 eV.

| Path (Å) | x | y | z | Energy (eV) |
| --- | --- | --- | --- | --- |
| 0.00 | 0.321 | 0.594 | 1.038 | 0.304 |
| 0.62 | 0.353 | 0.582 | 1.032 | 0.336 |
| 1.23 | 0.398 | 0.563 | 1.020 | 0.453 |
| 1.84 | 0.444 | 0.538 | 1.005 | 0.610 |
| 2.46 | 0.491 | 0.505 | 0.990 | 0.715 |
| 3.08 | 0.538 | 0.470 | 0.976 | 0.622 |
| 3.73 | 0.590 | 0.440 | 0.962 | 0.425 |
| 4.38 | 0.641 | 0.419 | 0.953 | 0.291 |
| 5.03 | 0.677 | 0.406 | 0.948 | 0.255 |

Hop 10 takes the ion from the site of atom 44 in cell [0 0 0] to that of atom 37. At the highest image its neighbours are Br at 3.04, Br at 3.09, Br at 3.10, Cl at 3.30, Br at 3.61, Fe at 3.98 Å. The tries that converged had saddles at 0.586, 0.585 and 0.586 eV.

| Path (Å) | x | y | z | Energy (eV) |
| --- | --- | --- | --- | --- |
| 0.00 | 0.054 | 0.462 | 0.227 | 0.254 |
| 0.62 | 0.072 | 0.467 | 0.218 | 0.269 |
| 1.24 | 0.101 | 0.478 | 0.197 | 0.374 |
| 1.86 | 0.128 | 0.493 | 0.168 | 0.524 |
| 2.46 | 0.157 | 0.510 | 0.139 | 0.585 |
| 3.23 | 0.199 | 0.542 | 0.105 | 0.460 |
| 3.98 | 0.244 | 0.573 | 0.078 | 0.237 |
| 4.73 | 0.278 | 0.590 | 0.059 | 0.132 |
| 5.47 | 0.297 | 0.596 | 0.051 | 0.126 |

Hop 11 takes the ion from the site of atom 39 in cell [0 1 0] to that of atom 34. At the highest image its neighbours are Br at 3.09, Br at 3.11, Br at 3.23, Br at 3.26, Br at 3.52, Br at 3.72 Å. The tries that converged had saddles at 0.465, 0.467 and 0.453 eV.

| Path (Å) | x | y | z | Energy (eV) |
| --- | --- | --- | --- | --- |
| 0.00 | 0.710 | 1.033 | 0.443 | 0.143 |
| 0.74 | 0.697 | 1.028 | 0.447 | 0.142 |
| 1.48 | 0.652 | 1.020 | 0.458 | 0.210 |
| 2.23 | 0.589 | 1.013 | 0.479 | 0.350 |
| 2.97 | 0.516 | 1.003 | 0.509 | 0.453 |
| 3.70 | 0.434 | 0.990 | 0.524 | 0.377 |
| 4.44 | 0.359 | 0.978 | 0.534 | 0.241 |
| 5.18 | 0.310 | 0.968 | 0.541 | 0.174 |
| 5.93 | 0.288 | 0.963 | 0.545 | 0.170 |

Hop 12 takes the ion from the site of atom 42 in cell [0 0 0] to that of atom 33. At the highest image its neighbours are Br at 3.01, Cl at 3.01, Br at 3.13, Cl at 3.37, Br at 3.72, Sc at 4.01 Å. The tries that converged had saddles at 0.553, 0.547 and 0.546 eV.

| Path (Å) | x | y | z | Energy (eV) |
| --- | --- | --- | --- | --- |
| 0.00 | 0.933 | 0.541 | 0.729 | 0.275 |
| 0.61 | 0.919 | 0.537 | 0.722 | 0.276 |
| 1.22 | 0.894 | 0.528 | 0.704 | 0.346 |
| 1.84 | 0.867 | 0.513 | 0.676 | 0.478 |
| 2.46 | 0.839 | 0.496 | 0.646 | 0.546 |
| 3.24 | 0.797 | 0.464 | 0.611 | 0.434 |
| 4.01 | 0.749 | 0.432 | 0.582 | 0.200 |
| 4.78 | 0.712 | 0.414 | 0.563 | 0.092 |
| 5.53 | 0.699 | 0.409 | 0.556 | 0.093 |

Hop 13 takes the ion from the site of atom 39 in cell [−1 1 0] to that of atom 34. At the highest image its neighbours are Cl at 2.99, Br at 3.10, Br at 3.16, Br at 3.16, Sc at 3.95, Sc at 4.00 Å. The tries that converged had saddles at 0.681, 0.680 and 0.682 eV.

| Path (Å) | x | y | z | Energy (eV) |
| --- | --- | --- | --- | --- |
| 0.00 | -0.218 | 1.035 | 0.439 | 0.139 |
| 0.66 | -0.182 | 1.029 | 0.443 | 0.158 |
| 1.33 | -0.129 | 1.020 | 0.451 | 0.266 |
| 2.01 | -0.061 | 1.008 | 0.467 | 0.499 |
| 2.70 | 0.013 | 0.996 | 0.491 | 0.680 |
| 3.33 | 0.077 | 0.985 | 0.514 | 0.537 |
| 3.97 | 0.137 | 0.974 | 0.533 | 0.306 |
| 4.62 | 0.184 | 0.965 | 0.544 | 0.192 |
| 5.28 | 0.218 | 0.959 | 0.549 | 0.170 |

Hop 14 takes the ion from the site of atom 42 in cell [0 0 0] to that of atom 36. At the highest image its neighbours are Br at 3.01, Br at 3.08, Br at 3.09, Br at 3.37, Br at 3.64, Fe at 4.04 Å. The tries that converged had saddles at 0.618, 0.619 and 0.619 eV.

| Path (Å) | x | y | z | Energy (eV) |
| --- | --- | --- | --- | --- |
| 0.00 | 0.940 | 0.539 | 0.754 | 0.303 |
| 0.57 | 0.927 | 0.534 | 0.763 | 0.314 |
| 1.15 | 0.906 | 0.522 | 0.785 | 0.402 |
| 1.73 | 0.882 | 0.510 | 0.813 | 0.542 |
| 2.33 | 0.855 | 0.495 | 0.843 | 0.618 |
| 3.08 | 0.817 | 0.467 | 0.877 | 0.524 |
| 3.84 | 0.770 | 0.433 | 0.905 | 0.282 |
| 4.60 | 0.724 | 0.411 | 0.927 | 0.114 |
| 5.36 | 0.701 | 0.403 | 0.937 | 0.091 |

Hop 15 takes the ion from the site of atom 38 in cell [−1 1 1] to that of atom 35. At the highest image its neighbours are Br at 3.04, Br at 3.05, Br at 3.12, Br at 3.14, Fe at 3.96, Fe at 3.99 Å. The tries that converged had saddles at 0.702, 0.701 and 0.702 eV.

| Path (Å) | x | y | z | Energy (eV) |
| --- | --- | --- | --- | --- |
| 0.00 | -0.223 | 1.037 | 1.049 | 0.158 |
| 0.62 | -0.187 | 1.031 | 1.044 | 0.183 |
| 1.24 | -0.139 | 1.022 | 1.035 | 0.299 |
| 1.87 | -0.077 | 1.011 | 1.018 | 0.535 |
| 2.50 | -0.011 | 1.001 | 0.995 | 0.701 |
| 3.17 | 0.059 | 0.990 | 0.971 | 0.530 |
| 3.83 | 0.125 | 0.979 | 0.953 | 0.268 |
| 4.51 | 0.182 | 0.969 | 0.944 | 0.133 |
| 5.20 | 0.232 | 0.963 | 0.941 | 0.103 |

Hop 16 takes the ion from the site of atom 48 in cell [−1 0 0] to that of atom 43. At the highest image its neighbours are Cl at 3.00, Br at 3.13, Br at 3.20, Br at 3.26, Br at 4.00, Br at 4.22 Å. The tries that converged had saddles at 0.468, 0.469 and 0.471 eV.

| Path (Å) | x | y | z | Energy (eV) |
| --- | --- | --- | --- | --- |
| 0.00 | -0.186 | 0.745 | 0.246 | 0.137 |
| 0.70 | -0.141 | 0.751 | 0.247 | 0.149 |
| 1.39 | -0.076 | 0.761 | 0.250 | 0.231 |
| 2.08 | -0.003 | 0.781 | 0.253 | 0.369 |
| 2.77 | 0.070 | 0.812 | 0.254 | 0.468 |
| 3.29 | 0.119 | 0.838 | 0.253 | 0.415 |
| 3.82 | 0.161 | 0.862 | 0.252 | 0.308 |
| 4.34 | 0.198 | 0.878 | 0.250 | 0.234 |
| 4.84 | 0.231 | 0.884 | 0.248 | 0.210 |

Hop 17 takes the ion from the site of atom 48 in cell [−1 0 0] to that of atom 44. At the highest image its neighbours are Br at 3.09, Br at 3.10, Br at 3.30, Br at 3.31, Br at 4.55, Br at 4.56 Å. The tries that converged had saddles at 0.528, 0.527 and 0.528 eV.

| Path (Å) | x | y | z | Energy (eV) |
| --- | --- | --- | --- | --- |
| 0.00 | -0.225 | 0.724 | 0.242 | 0.122 |
| 0.69 | -0.212 | 0.719 | 0.242 | 0.116 |
| 1.38 | -0.202 | 0.687 | 0.240 | 0.199 |
| 2.07 | -0.198 | 0.641 | 0.241 | 0.408 |
| 2.75 | -0.194 | 0.591 | 0.241 | 0.527 |
| 3.58 | -0.163 | 0.536 | 0.241 | 0.439 |
| 4.41 | -0.082 | 0.504 | 0.240 | 0.350 |
| 5.24 | -0.007 | 0.481 | 0.239 | 0.238 |
| 6.07 | 0.030 | 0.468 | 0.239 | 0.210 |

Hop 18 takes the ion from the site of atom 46 in cell [1 0 0] to that of atom 41. At the highest image its neighbours are Br at 3.09, Br at 3.10, Br at 3.20, Br at 3.32, Br at 4.09, Br at 4.20 Å. The tries that converged had saddles at 0.589, 0.591 and 0.588 eV.

| Path (Å) | x | y | z | Energy (eV) |
| --- | --- | --- | --- | --- |
| 0.00 | 1.202 | 0.257 | 0.746 | 0.145 |
| 0.73 | 1.149 | 0.251 | 0.747 | 0.177 |
| 1.46 | 1.082 | 0.243 | 0.747 | 0.281 |
| 2.19 | 1.004 | 0.225 | 0.747 | 0.453 |
| 2.95 | 0.922 | 0.194 | 0.747 | 0.588 |
| 3.53 | 0.865 | 0.166 | 0.746 | 0.518 |
| 4.11 | 0.814 | 0.141 | 0.746 | 0.354 |
| 4.69 | 0.774 | 0.119 | 0.747 | 0.246 |
| 5.27 | 0.739 | 0.113 | 0.747 | 0.236 |

Hop 19 takes the ion from the site of atom 46 in cell [1 0 0] to that of atom 42. At the highest image its neighbours are Br at 3.07, Br at 3.10, Br at 3.26, Br at 3.32, Br at 4.52, Br at 4.54 Å. The tries that converged had saddles at 0.514, 0.515 and 0.515 eV.

| Path (Å) | x | y | z | Energy (eV) |
| --- | --- | --- | --- | --- |
| 0.00 | 1.219 | 0.272 | 0.747 | 0.087 |
| 0.71 | 1.204 | 0.279 | 0.747 | 0.082 |
| 1.41 | 1.189 | 0.311 | 0.747 | 0.169 |
| 2.10 | 1.183 | 0.359 | 0.746 | 0.384 |
| 2.79 | 1.178 | 0.409 | 0.747 | 0.514 |
| 3.67 | 1.158 | 0.467 | 0.747 | 0.421 |
| 4.54 | 1.073 | 0.499 | 0.748 | 0.352 |
| 5.42 | 1.002 | 0.520 | 0.746 | 0.262 |
| 6.31 | 0.965 | 0.534 | 0.744 | 0.235 |

Hop 20 takes the ion from the site of atom 44 in cell [0 0 0] to that of atom 40. At the highest image its neighbours are Br at 3.00, Br at 3.07, Br at 3.10, Br at 3.44, Br at 3.72, Sc at 4.10 Å. The tries that converged had saddles at 0.684, 0.678 and 0.682 eV.

| Path (Å) | x | y | z | Energy (eV) |
| --- | --- | --- | --- | --- |
| 0.00 | 0.053 | 0.460 | 0.250 | 0.279 |
| 0.85 | 0.079 | 0.470 | 0.264 | 0.320 |
| 1.69 | 0.114 | 0.488 | 0.299 | 0.524 |
| 2.54 | 0.151 | 0.510 | 0.340 | 0.678 |
| 3.17 | 0.184 | 0.534 | 0.370 | 0.598 |
| 3.82 | 0.222 | 0.562 | 0.394 | 0.387 |
| 4.47 | 0.262 | 0.583 | 0.415 | 0.195 |
| 5.13 | 0.290 | 0.594 | 0.430 | 0.120 |
| 5.79 | 0.305 | 0.597 | 0.435 | 0.124 |

Hop 21 takes the ion from the site of atom 45 in cell [0 −1 0] to that of atom 41. At the highest image its neighbours are Br at 3.00, Br at 3.00, Br at 3.02, Tl at 3.74, Tl at 3.76, Br at 4.19 Å. The tries that converged had saddles at 0.873, 0.870 and 0.871 eV.

| Path (Å) | x | y | z | Energy (eV) |
| --- | --- | --- | --- | --- |
| 0.00 | 0.454 | -0.200 | 0.739 | 0.146 |
| 0.72 | 0.481 | -0.182 | 0.741 | 0.183 |
| 1.44 | 0.515 | -0.149 | 0.743 | 0.342 |
| 2.16 | 0.538 | -0.104 | 0.744 | 0.658 |
| 2.90 | 0.557 | -0.052 | 0.743 | 0.870 |
| 3.67 | 0.582 | 0.001 | 0.743 | 0.651 |
| 4.43 | 0.619 | 0.045 | 0.745 | 0.317 |
| 5.20 | 0.668 | 0.078 | 0.747 | 0.095 |
| 5.98 | 0.713 | 0.093 | 0.747 | 0.037 |

Hop 22 takes the ion from the site of atom 47 in cell [0 1 0] to that of atom 43. At the highest image its neighbours are Br at 3.00, Br at 3.00, Br at 3.06, Tl at 3.66, Tl at 3.82, Br at 4.18 Å. The tries that converged had saddles at 0.786, 0.787 and 0.787 eV.

| Path (Å) | x | y | z | Energy (eV) |
| --- | --- | --- | --- | --- |
| 0.00 | 0.546 | 1.193 | 0.239 | 0.138 |
| 0.69 | 0.524 | 1.178 | 0.240 | 0.160 |
| 1.40 | 0.490 | 1.146 | 0.240 | 0.294 |
| 2.12 | 0.466 | 1.101 | 0.238 | 0.586 |
| 2.85 | 0.447 | 1.049 | 0.237 | 0.786 |
| 3.66 | 0.419 | 0.994 | 0.236 | 0.563 |
| 4.48 | 0.378 | 0.947 | 0.238 | 0.234 |
| 5.30 | 0.322 | 0.914 | 0.241 | 0.040 |
| 6.14 | 0.272 | 0.903 | 0.245 | 0.002 |

Hop 23 takes the ion from the site of atom 45 in cell [1 0 0] to that of atom 42. At the highest image its neighbours are Cl at 2.94, Cl at 3.04, Br at 3.05, Br at 3.12, Br at 4.44, Br at 4.50 Å. The tries that converged had saddles at 0.484, 0.484 and 0.484 eV.

| Path (Å) | x | y | z | Energy (eV) |
| --- | --- | --- | --- | --- |
| 0.00 | 1.420 | 0.784 | 0.737 | 0.089 |
| 0.72 | 1.387 | 0.765 | 0.735 | 0.112 |
| 1.43 | 1.348 | 0.723 | 0.735 | 0.316 |
| 2.15 | 1.322 | 0.673 | 0.735 | 0.484 |
| 3.08 | 1.293 | 0.610 | 0.736 | 0.271 |
| 4.03 | 1.287 | 0.565 | 0.740 | 0.136 |
| 4.99 | 1.172 | 0.558 | 0.745 | 0.211 |
| 5.94 | 1.043 | 0.555 | 0.745 | 0.115 |
| 6.89 | 0.960 | 0.559 | 0.741 | 0.037 |

Hop 24 takes the ion from the site of atom 41 in cell [0 1 0] to that of atom 35. At the highest image its neighbours are Br at 2.94, Br at 3.04, Br at 3.11, Tl at 3.78, Tl at 3.79, Br at 3.97 Å.

| Path (Å) | x | y | z | Energy (eV) |
| --- | --- | --- | --- | --- |
| 0.00 | 0.706 | 1.100 | 0.750 | 0.159 |
| 0.83 | 0.658 | 1.094 | 0.761 | 0.214 |
| 1.68 | 0.603 | 1.077 | 0.783 | 0.438 |
| 2.53 | 0.549 | 1.056 | 0.813 | 0.767 |
| 3.37 | 0.496 | 1.029 | 0.849 | 0.986 |
| 4.21 | 0.436 | 1.004 | 0.886 | 0.774 |
| 5.05 | 0.369 | 0.989 | 0.915 | 0.423 |
| 5.88 | 0.308 | 0.974 | 0.932 | 0.196 |
| 6.71 | 0.271 | 0.964 | 0.936 | 0.145 |

Hop 25 takes the ion from the site of atom 47 in cell [−1 0 0] to that of atom 44. At the highest image its neighbours are Cl at 2.92, Br at 3.02, Br at 3.11, Br at 3.18, Br at 4.42, Br at 4.57 Å. The tries that converged had saddles at 0.561, 0.561 and 0.559 eV.

| Path (Å) | x | y | z | Energy (eV) |
| --- | --- | --- | --- | --- |
| 0.00 | -0.420 | 0.209 | 0.237 | 0.122 |
| 0.77 | -0.373 | 0.227 | 0.235 | 0.150 |
| 1.54 | -0.326 | 0.268 | 0.234 | 0.355 |
| 2.32 | -0.296 | 0.322 | 0.234 | 0.559 |
| 3.23 | -0.266 | 0.384 | 0.234 | 0.331 |
| 4.13 | -0.253 | 0.430 | 0.235 | 0.156 |
| 5.02 | -0.158 | 0.440 | 0.237 | 0.188 |
| 5.90 | -0.039 | 0.444 | 0.238 | 0.072 |
| 6.77 | 0.034 | 0.444 | 0.238 | 0.004 |

Hop 26 takes the ion from the site of atom 45 in cell [0 0 0] to that of atom 42. At the highest image its neighbours are Cl at 3.03, Br at 3.06, Br at 3.12, Br at 3.13, Br at 3.55, Br at 3.74 Å. The tries that converged had saddles at 0.387, 0.388 and 0.388 eV.

| Path (Å) | x | y | z | Energy (eV) |
| --- | --- | --- | --- | --- |
| 0.00 | 0.457 | 0.788 | 0.739 | 0.083 |
| 0.87 | 0.479 | 0.787 | 0.740 | 0.096 |
| 1.75 | 0.561 | 0.790 | 0.743 | 0.245 |
| 2.64 | 0.668 | 0.784 | 0.745 | 0.387 |
| 3.69 | 0.791 | 0.757 | 0.743 | 0.286 |
| 4.73 | 0.841 | 0.727 | 0.741 | 0.283 |
| 5.77 | 0.871 | 0.653 | 0.739 | 0.338 |
| 6.82 | 0.902 | 0.588 | 0.740 | 0.066 |
| 7.87 | 0.927 | 0.564 | 0.741 | 0.035 |

Hop 27 takes the ion from the site of atom 48 in cell [0 0 0] to that of atom 40. At the highest image its neighbours are Br at 2.96, Br at 3.07, Br at 3.16, Br at 3.24, Tl at 4.22, Sc at 4.24 Å. The tries that converged had saddles at 0.773, 0.774 and 0.774 eV.

| Path (Å) | x | y | z | Energy (eV) |
| --- | --- | --- | --- | --- |
| 0.00 | 0.743 | 0.729 | 0.248 | 0.280 |
| 0.75 | 0.692 | 0.708 | 0.255 | 0.315 |
| 1.50 | 0.649 | 0.670 | 0.266 | 0.481 |
| 2.25 | 0.608 | 0.627 | 0.281 | 0.628 |
| 3.00 | 0.560 | 0.595 | 0.308 | 0.710 |
| 3.74 | 0.510 | 0.591 | 0.342 | 0.773 |
| 4.58 | 0.446 | 0.593 | 0.381 | 0.594 |
| 5.42 | 0.372 | 0.598 | 0.416 | 0.298 |
| 6.26 | 0.319 | 0.603 | 0.438 | 0.210 |

Hop 28 takes the ion from the site of atom 46 in cell [0 0 0] to that of atom 36. At the highest image its neighbours are Br at 2.96, Br at 3.08, Br at 3.12, Br at 3.26, Fe at 4.23, Tl at 4.29 Å. The tries that converged had saddles at 0.826, 0.826 and 0.825 eV.

| Path (Å) | x | y | z | Energy (eV) |
| --- | --- | --- | --- | --- |
| 0.00 | 0.250 | 0.268 | 0.751 | 0.303 |
| 0.75 | 0.300 | 0.287 | 0.760 | 0.347 |
| 1.50 | 0.342 | 0.328 | 0.767 | 0.527 |
| 2.26 | 0.380 | 0.372 | 0.779 | 0.692 |
| 3.01 | 0.426 | 0.411 | 0.800 | 0.761 |
| 3.77 | 0.476 | 0.414 | 0.835 | 0.825 |
| 4.68 | 0.541 | 0.410 | 0.878 | 0.684 |
| 5.60 | 0.621 | 0.403 | 0.916 | 0.353 |
| 6.52 | 0.689 | 0.397 | 0.941 | 0.235 |

Hop 29 takes the ion from the site of atom 48 in cell [0 0 0] to that of atom 37. At the highest image its neighbours are Br at 2.96, Br at 3.05, Br at 3.14, Br at 3.23, Fe at 4.19, Tl at 4.23 Å. The tries that converged had saddles at 0.759, 0.758 and 0.757 eV.

| Path (Å) | x | y | z | Energy (eV) |
| --- | --- | --- | --- | --- |
| 0.00 | 0.744 | 0.728 | 0.236 | 0.254 |
| 0.76 | 0.696 | 0.707 | 0.228 | 0.295 |
| 1.53 | 0.654 | 0.665 | 0.220 | 0.473 |
| 2.30 | 0.614 | 0.619 | 0.208 | 0.613 |
| 3.09 | 0.563 | 0.584 | 0.183 | 0.671 |
| 3.90 | 0.510 | 0.584 | 0.146 | 0.757 |
| 4.77 | 0.446 | 0.590 | 0.105 | 0.614 |
| 5.65 | 0.369 | 0.597 | 0.069 | 0.305 |
| 6.53 | 0.309 | 0.602 | 0.045 | 0.209 |

Hop 30 takes the ion from the site of atom 46 in cell [0 0 0] to that of atom 33. At the highest image its neighbours are Br at 2.95, Br at 3.10, Br at 3.16, Cl at 3.18, Tl at 4.22, Tl at 4.23 Å. The tries that converged had saddles at 0.772, 0.774 and 0.774 eV.

| Path (Å) | x | y | z | Energy (eV) |
| --- | --- | --- | --- | --- |
| 0.00 | 0.253 | 0.268 | 0.741 | 0.272 |
| 0.79 | 0.305 | 0.291 | 0.733 | 0.329 |
| 1.57 | 0.348 | 0.334 | 0.724 | 0.517 |
| 2.35 | 0.387 | 0.381 | 0.712 | 0.663 |
| 3.14 | 0.432 | 0.422 | 0.690 | 0.712 |
| 3.93 | 0.483 | 0.425 | 0.654 | 0.772 |
| 4.79 | 0.546 | 0.420 | 0.613 | 0.649 |
| 5.67 | 0.619 | 0.412 | 0.575 | 0.347 |
| 6.56 | 0.684 | 0.402 | 0.550 | 0.235 |

Hop 31 takes the ion from the site of atom 41 in cell [0 0 −1] to that of atom 38. At the highest image its neighbours are Br at 2.98, Br at 3.08, Br at 3.11, Br at 3.20, Br at 3.43, Tl at 3.54 Å.

| Path (Å) | x | y | z | Energy (eV) |
| --- | --- | --- | --- | --- |
| 0.00 | 0.724 | 0.099 | -0.249 | 0.104 |
| 0.99 | 0.726 | 0.092 | -0.242 | 0.175 |
| 1.99 | 0.705 | 0.080 | -0.221 | 0.423 |
| 2.99 | 0.677 | 0.054 | -0.180 | 0.842 |
| 3.99 | 0.653 | 0.022 | -0.130 | 1.051 |
| 5.21 | 0.654 | 0.013 | -0.071 | 0.927 |
| 6.42 | 0.686 | 0.014 | -0.007 | 0.550 |
| 7.64 | 0.717 | 0.025 | 0.036 | 0.229 |
| 8.86 | 0.750 | 0.041 | 0.054 | 0.146 |

Hop 32 takes the ion from the site of atom 43 in cell [0 −1 0] to that of atom 39. At the highest image its neighbours are Br at 2.97, Br at 3.00, Br at 3.11, Tl at 3.66, Tl at 3.78, Br at 3.85 Å.

| Path (Å) | x | y | z | Energy (eV) |
| --- | --- | --- | --- | --- |
| 0.00 | 0.283 | -0.104 | 0.248 | 0.169 |
| 0.88 | 0.335 | -0.098 | 0.257 | 0.220 |
| 1.76 | 0.390 | -0.086 | 0.280 | 0.444 |
| 2.63 | 0.440 | -0.061 | 0.310 | 0.816 |
| 3.50 | 0.489 | -0.029 | 0.347 | 1.056 |
| 4.40 | 0.556 | -0.004 | 0.383 | 0.849 |
| 5.30 | 0.630 | 0.011 | 0.411 | 0.468 |
| 6.20 | 0.698 | 0.026 | 0.429 | 0.196 |
| 7.10 | 0.739 | 0.036 | 0.434 | 0.136 |

Hop 33 takes the ion from the site of atom 47 in cell [0 0 0] to that of atom 44. At the highest image its neighbours are Br at 3.05, Br at 3.08, Br at 3.10, Br at 3.14, Br at 3.59, Cl at 3.74 Å. The tries that converged had saddles at 0.441, 0.441 and 0.441 eV.

| Path (Å) | x | y | z | Energy (eV) |
| --- | --- | --- | --- | --- |
| 0.00 | 0.546 | 0.205 | 0.239 | 0.124 |
| 0.99 | 0.521 | 0.206 | 0.241 | 0.128 |
| 1.98 | 0.431 | 0.202 | 0.243 | 0.303 |
| 2.95 | 0.313 | 0.211 | 0.243 | 0.441 |
| 4.02 | 0.187 | 0.238 | 0.241 | 0.302 |
| 5.08 | 0.133 | 0.280 | 0.239 | 0.314 |
| 6.14 | 0.102 | 0.356 | 0.238 | 0.326 |
| 7.20 | 0.076 | 0.423 | 0.238 | 0.023 |
| 8.26 | 0.061 | 0.440 | 0.239 | 0.005 |

Hop 34 takes the ion from the site of atom 43 in cell [0 0 0] to that of atom 34. At the highest image its neighbours are Cl at 3.00, Br at 3.01, Br at 3.06, Br at 3.20, Br at 3.60, Tl at 3.69 Å.

| Path (Å) | x | y | z | Energy (eV) |
| --- | --- | --- | --- | --- |
| 0.00 | 0.266 | 0.897 | 0.251 | 0.141 |
| 0.93 | 0.270 | 0.901 | 0.260 | 0.229 |
| 1.88 | 0.288 | 0.911 | 0.285 | 0.479 |
| 2.85 | 0.309 | 0.936 | 0.322 | 0.904 |
| 3.84 | 0.327 | 0.969 | 0.369 | 1.149 |
| 5.02 | 0.321 | 0.982 | 0.430 | 0.998 |
| 6.19 | 0.294 | 0.978 | 0.491 | 0.595 |
| 7.37 | 0.273 | 0.968 | 0.532 | 0.245 |
| 8.55 | 0.249 | 0.954 | 0.553 | 0.135 |

Hop 35 takes the ion from the site of atom 41 in cell [0 1 0] to that of atom 34. At the highest image its neighbours are Br at 3.01, Br at 3.06, Br at 3.11, Br at 3.37, Tl at 3.58, Tl at 3.60 Å. The tries that converged had saddles at 0.891, 0.888 and 0.890 eV.

| Path (Å) | x | y | z | Energy (eV) |
| --- | --- | --- | --- | --- |
| 0.00 | 0.709 | 1.100 | 0.745 | 0.142 |
| 0.90 | 0.682 | 1.094 | 0.738 | 0.200 |
| 1.81 | 0.650 | 1.073 | 0.716 | 0.419 |
| 2.70 | 0.608 | 1.044 | 0.681 | 0.751 |
| 3.61 | 0.557 | 1.016 | 0.638 | 0.888 |
| 4.58 | 0.482 | 1.003 | 0.607 | 0.796 |
| 5.55 | 0.396 | 0.992 | 0.581 | 0.495 |
| 6.52 | 0.314 | 0.974 | 0.562 | 0.221 |
| 7.50 | 0.254 | 0.959 | 0.556 | 0.146 |

Hop 36 takes the ion from the site of atom 43 in cell [0 −1 0] to that of atom 38. At the highest image its neighbours are Br at 3.01, Br at 3.05, Br at 3.12, Br at 3.37, Tl at 3.57, Tl at 3.58 Å. The tries that converged had saddles at 0.862, 0.860 and 0.860 eV.

| Path (Å) | x | y | z | Energy (eV) |
| --- | --- | --- | --- | --- |
| 0.00 | 0.279 | -0.102 | 0.243 | 0.104 |
| 0.87 | 0.318 | -0.093 | 0.232 | 0.157 |
| 1.76 | 0.356 | -0.072 | 0.209 | 0.378 |
| 2.65 | 0.394 | -0.043 | 0.175 | 0.707 |
| 3.56 | 0.446 | -0.013 | 0.133 | 0.860 |
| 4.49 | 0.518 | 0.000 | 0.104 | 0.768 |
| 5.42 | 0.603 | 0.009 | 0.078 | 0.464 |
| 6.37 | 0.686 | 0.024 | 0.059 | 0.198 |
| 7.31 | 0.742 | 0.037 | 0.055 | 0.136 |

Hop 37 takes the ion from the site of atom 43 in cell [0 0 1] to that of atom 35. At the highest image its neighbours are Br at 3.01, Br at 3.08, Br at 3.09, Br at 3.32, Br at 3.33, Tl at 3.51 Å.

| Path (Å) | x | y | z | Energy (eV) |
| --- | --- | --- | --- | --- |
| 0.00 | 0.263 | 0.898 | 1.243 | 0.160 |
| 0.99 | 0.272 | 0.906 | 1.234 | 0.234 |
| 2.00 | 0.298 | 0.922 | 1.207 | 0.465 |
| 3.02 | 0.327 | 0.951 | 1.164 | 0.854 |
| 4.05 | 0.350 | 0.983 | 1.110 | 1.001 |
| 5.14 | 0.344 | 0.987 | 1.054 | 0.904 |
| 6.23 | 0.315 | 0.983 | 0.995 | 0.527 |
| 7.33 | 0.288 | 0.974 | 0.955 | 0.221 |
| 8.43 | 0.261 | 0.961 | 0.935 | 0.135 |

Hop 38 takes the ion from the site of atom 43 in cell [0 0 0] to that of atom 40. At the highest image its neighbours are Br at 2.98, Br at 3.04, Cl at 3.09, Br at 3.31, Tl at 3.83, Tl at 3.98 Å. The tries that converged had saddles at 0.829, 0.829 and 0.828 eV.

| Path (Å) | x | y | z | Energy (eV) |
| --- | --- | --- | --- | --- |
| 0.00 | 0.267 | 0.890 | 0.248 | 0.278 |
| 1.11 | 0.285 | 0.853 | 0.258 | 0.331 |
| 2.21 | 0.251 | 0.797 | 0.271 | 0.576 |
| 3.31 | 0.211 | 0.736 | 0.296 | 0.736 |
| 4.38 | 0.228 | 0.686 | 0.335 | 0.828 |
| 5.30 | 0.257 | 0.651 | 0.378 | 0.650 |
| 6.20 | 0.290 | 0.623 | 0.414 | 0.358 |
| 7.09 | 0.314 | 0.607 | 0.435 | 0.189 |
| 7.97 | 0.315 | 0.604 | 0.441 | 0.136 |

Hop 39 takes the ion from the site of atom 46 in cell [0 1 0] to that of atom 35. At the highest image its neighbours are Br at 2.88, Br at 3.06, Br at 3.12, Br at 3.48, Tl at 3.55, Tl at 3.95 Å.

| Path (Å) | x | y | z | Energy (eV) |
| --- | --- | --- | --- | --- |
| 0.00 | 0.235 | 1.261 | 0.750 | 0.160 |
| 1.18 | 0.263 | 1.231 | 0.756 | 0.305 |
| 2.36 | 0.306 | 1.179 | 0.768 | 0.587 |
| 3.55 | 0.357 | 1.115 | 0.795 | 0.940 |
| 4.73 | 0.374 | 1.053 | 0.842 | 1.165 |
| 5.67 | 0.341 | 1.017 | 0.886 | 0.938 |
| 6.63 | 0.304 | 0.988 | 0.920 | 0.562 |
| 7.59 | 0.286 | 0.975 | 0.933 | 0.342 |
| 8.56 | 0.265 | 0.963 | 0.936 | 0.234 |

Hop 40 takes the ion from the site of atom 41 in cell [0 0 0] to that of atom 36. At the highest image its neighbours are Br at 3.01, Br at 3.03, Br at 3.14, Br at 3.31, Tl at 3.79, Tl at 4.00 Å. The tries that converged had saddles at 0.860, 0.858 and 0.858 eV.

| Path (Å) | x | y | z | Energy (eV) |
| --- | --- | --- | --- | --- |
| 0.00 | 0.717 | 0.106 | 0.748 | 0.303 |
| 1.17 | 0.689 | 0.142 | 0.754 | 0.351 |
| 2.33 | 0.708 | 0.201 | 0.764 | 0.597 |
| 3.48 | 0.759 | 0.261 | 0.785 | 0.804 |
| 4.61 | 0.763 | 0.315 | 0.829 | 0.858 |
| 5.62 | 0.738 | 0.351 | 0.878 | 0.651 |
| 6.63 | 0.706 | 0.382 | 0.920 | 0.331 |
| 7.63 | 0.687 | 0.397 | 0.939 | 0.181 |
| 8.62 | 0.691 | 0.398 | 0.943 | 0.147 |

Hop 41 takes the ion from the site of atom 41 in cell [0 0 0] to that of atom 39. At the highest image its neighbours are Br at 3.02, Br at 3.09, Br at 3.09, Br at 3.25, Br at 3.37, Tl at 3.54 Å.

| Path (Å) | x | y | z | Energy (eV) |
| --- | --- | --- | --- | --- |
| 0.00 | 0.722 | 0.099 | 0.744 | 0.170 |
| 1.00 | 0.726 | 0.092 | 0.737 | 0.237 |
| 2.01 | 0.704 | 0.078 | 0.717 | 0.463 |
| 3.04 | 0.672 | 0.049 | 0.676 | 0.874 |
| 4.08 | 0.646 | 0.017 | 0.623 | 1.056 |
| 5.28 | 0.643 | 0.013 | 0.570 | 0.952 |
| 6.49 | 0.680 | 0.017 | 0.504 | 0.616 |
| 7.71 | 0.717 | 0.027 | 0.455 | 0.236 |
| 8.94 | 0.745 | 0.038 | 0.435 | 0.146 |

Hop 42 takes the ion from the site of atom 48 in cell [0 −1 0] to that of atom 38. At the highest image its neighbours are Br at 2.88, Br at 3.05, Br at 3.08, Tl at 3.55, Br at 3.57, Tl at 3.78 Å.

| Path (Å) | x | y | z | Energy (eV) |
| --- | --- | --- | --- | --- |
| 0.00 | 0.762 | -0.264 | 0.239 | 0.102 |
| 1.21 | 0.737 | -0.243 | 0.235 | 0.186 |
| 2.41 | 0.693 | -0.187 | 0.225 | 0.476 |
| 3.62 | 0.638 | -0.120 | 0.202 | 0.839 |
| 4.82 | 0.617 | -0.055 | 0.155 | 1.052 |
| 5.83 | 0.650 | -0.019 | 0.106 | 0.819 |
| 6.84 | 0.694 | 0.012 | 0.070 | 0.469 |
| 7.86 | 0.719 | 0.026 | 0.057 | 0.301 |
| 8.88 | 0.747 | 0.037 | 0.055 | 0.209 |

Hop 43 takes the ion from the site of atom 40 in cell [0 0 0] to that of atom 34. At the highest image its neighbours are Cl at 2.91, Cl at 2.94, Br at 2.95, Cl at 3.11, Tl at 3.37, Br at 3.79 Å.

| Path (Å) | x | y | z | Energy (eV) |
| --- | --- | --- | --- | --- |
| 0.00 | 0.314 | 0.605 | 0.444 | 0.142 |
| 1.02 | 0.293 | 0.619 | 0.457 | 0.201 |
| 2.01 | 0.278 | 0.648 | 0.488 | 0.536 |
| 2.99 | 0.281 | 0.690 | 0.522 | 1.076 |
| 3.95 | 0.305 | 0.748 | 0.550 | 1.447 |
| 4.97 | 0.308 | 0.813 | 0.561 | 1.158 |
| 5.98 | 0.287 | 0.872 | 0.562 | 0.704 |
| 6.99 | 0.263 | 0.922 | 0.555 | 0.359 |
| 7.99 | 0.255 | 0.947 | 0.552 | 0.279 |

Hop 44 takes the ion from the site of atom 48 in cell [0 −1 0] to that of atom 39. At the highest image its neighbours are Br at 2.90, Cl at 3.01, Br at 3.10, Br at 3.49, Tl at 3.64, Tl at 3.85 Å.

| Path (Å) | x | y | z | Energy (eV) |
| --- | --- | --- | --- | --- |
| 0.00 | 0.768 | -0.262 | 0.246 | 0.171 |
| 1.29 | 0.750 | -0.238 | 0.252 | 0.254 |
| 2.56 | 0.704 | -0.187 | 0.271 | 0.548 |
| 3.81 | 0.647 | -0.121 | 0.298 | 0.950 |
| 5.06 | 0.628 | -0.054 | 0.345 | 1.188 |
| 6.07 | 0.664 | -0.013 | 0.391 | 0.897 |
| 7.09 | 0.703 | 0.016 | 0.423 | 0.489 |
| 8.10 | 0.725 | 0.029 | 0.432 | 0.305 |
| 9.08 | 0.743 | 0.036 | 0.434 | 0.207 |

Hop 45 takes the ion from the site of atom 43 in cell [0 0 0] to that of atom 37. At the highest image its neighbours are Br at 2.97, Br at 3.03, Br at 3.15, Br at 3.32, Tl at 3.76, Tl at 3.89 Å. The tries that converged had saddles at 0.909, 0.908 and 0.904 eV.

| Path (Å) | x | y | z | Energy (eV) |
| --- | --- | --- | --- | --- |
| 0.00 | 0.267 | 0.892 | 0.246 | 0.256 |
| 1.13 | 0.293 | 0.857 | 0.242 | 0.310 |
| 2.25 | 0.270 | 0.802 | 0.231 | 0.569 |
| 3.37 | 0.224 | 0.742 | 0.207 | 0.814 |
| 4.49 | 0.224 | 0.689 | 0.163 | 0.904 |
| 5.49 | 0.249 | 0.654 | 0.116 | 0.737 |
| 6.48 | 0.282 | 0.623 | 0.074 | 0.402 |
| 7.47 | 0.307 | 0.605 | 0.050 | 0.198 |
| 8.46 | 0.307 | 0.601 | 0.044 | 0.136 |

Hop 46 takes the ion from the site of atom 38 in cell [0 0 1] to that of atom 36. At the highest image its neighbours are Cl at 2.88, Br at 2.93, Br at 2.99, Br at 3.17, Tl at 3.36, Fe at 3.76 Å.

| Path (Å) | x | y | z | Energy (eV) |
| --- | --- | --- | --- | --- |
| 0.00 | 0.747 | 0.047 | 1.054 | 0.307 |
| 1.02 | 0.730 | 0.077 | 1.056 | 0.391 |
| 2.03 | 0.706 | 0.130 | 1.063 | 0.712 |
| 3.04 | 0.690 | 0.187 | 1.061 | 1.143 |
| 4.05 | 0.701 | 0.249 | 1.049 | 1.429 |
| 5.04 | 0.726 | 0.309 | 1.021 | 1.024 |
| 6.02 | 0.728 | 0.353 | 0.988 | 0.485 |
| 7.01 | 0.715 | 0.382 | 0.959 | 0.164 |
| 7.99 | 0.695 | 0.395 | 0.946 | 0.104 |

Hop 47 takes the ion from the site of atom 37 in cell [0 0 1] to that of atom 35. At the highest image its neighbours are Br at 2.94, Br at 2.99, Br at 3.01, Br at 3.18, Tl at 3.41, Br at 3.55 Å.

| Path (Å) | x | y | z | Energy (eV) |
| --- | --- | --- | --- | --- |
| 0.00 | 0.304 | 0.604 | 1.041 | 0.160 |
| 1.03 | 0.284 | 0.618 | 1.026 | 0.231 |
| 2.06 | 0.271 | 0.649 | 0.996 | 0.577 |
| 3.10 | 0.274 | 0.696 | 0.966 | 1.111 |
| 4.16 | 0.301 | 0.760 | 0.940 | 1.472 |
| 5.19 | 0.317 | 0.824 | 0.926 | 1.213 |
| 6.23 | 0.305 | 0.883 | 0.927 | 0.754 |
| 7.29 | 0.283 | 0.934 | 0.935 | 0.355 |
| 8.35 | 0.265 | 0.954 | 0.937 | 0.257 |

Hop 48 takes the ion from the site of atom 43 in cell [1 −1 0] to that of atom 39. At the highest image its neighbours are Br at 3.01, Br at 3.06, Cl at 3.10, Br at 3.42, Br at 3.63, Tl at 3.90 Å. The tries that converged had saddles at 0.708, 0.707 and 0.706 eV.

| Path (Å) | x | y | z | Energy (eV) |
| --- | --- | --- | --- | --- |
| 0.00 | 1.264 | -0.101 | 0.248 | 0.170 |
| 0.98 | 1.186 | -0.086 | 0.251 | 0.221 |
| 1.97 | 1.104 | -0.053 | 0.257 | 0.371 |
| 2.96 | 1.034 | -0.009 | 0.272 | 0.590 |
| 3.98 | 0.971 | 0.033 | 0.309 | 0.706 |
| 4.81 | 0.916 | 0.036 | 0.353 | 0.602 |
| 5.65 | 0.854 | 0.034 | 0.390 | 0.353 |
| 6.49 | 0.790 | 0.034 | 0.417 | 0.177 |
| 7.33 | 0.750 | 0.036 | 0.431 | 0.136 |

Hop 49 takes the ion from the site of atom 41 in cell [0 0 0] to that of atom 33. At the highest image its neighbours are Br at 2.98, Br at 3.04, Br at 3.17, Br at 3.34, Tl at 3.71, Tl at 3.94 Å. The tries that converged had saddles at 0.853, 0.853 and 0.855 eV.

| Path (Å) | x | y | z | Energy (eV) |
| --- | --- | --- | --- | --- |
| 0.00 | 0.716 | 0.107 | 0.746 | 0.274 |
| 1.15 | 0.692 | 0.143 | 0.741 | 0.321 |
| 2.31 | 0.715 | 0.202 | 0.730 | 0.580 |
| 3.47 | 0.769 | 0.263 | 0.707 | 0.791 |
| 4.62 | 0.774 | 0.319 | 0.662 | 0.853 |
| 5.61 | 0.745 | 0.353 | 0.614 | 0.664 |
| 6.60 | 0.709 | 0.383 | 0.573 | 0.347 |
| 7.60 | 0.686 | 0.399 | 0.553 | 0.185 |
| 8.61 | 0.686 | 0.402 | 0.548 | 0.145 |

Hop 50 takes the ion from the site of atom 46 in cell [0 1 0] to that of atom 34. At the highest image its neighbours are Br at 2.87, Br at 3.05, Br at 3.10, Tl at 3.51, Br at 3.54, Tl at 3.79 Å.

| Path (Å) | x | y | z | Energy (eV) |
| --- | --- | --- | --- | --- |
| 0.00 | 0.234 | 1.259 | 0.744 | 0.148 |
| 1.18 | 0.258 | 1.233 | 0.740 | 0.280 |
| 2.36 | 0.296 | 1.180 | 0.731 | 0.556 |
| 3.54 | 0.350 | 1.115 | 0.707 | 0.908 |
| 4.75 | 0.376 | 1.053 | 0.659 | 1.154 |
| 5.73 | 0.349 | 1.016 | 0.612 | 0.944 |
| 6.72 | 0.308 | 0.986 | 0.576 | 0.577 |
| 7.71 | 0.278 | 0.970 | 0.560 | 0.348 |
| 8.70 | 0.251 | 0.958 | 0.555 | 0.235 |

Hop 51 takes the ion from the site of atom 43 in cell [1 −1 0] to that of atom 38. At the highest image its neighbours are Br at 2.99, Br at 3.06, Cl at 3.18, Br at 3.26, Tl at 3.58, Br at 3.81 Å. The tries that converged had saddles at 0.690, 0.690 and 0.690 eV.

| Path (Å) | x | y | z | Energy (eV) |
| --- | --- | --- | --- | --- |
| 0.00 | 1.266 | -0.103 | 0.244 | 0.103 |
| 1.11 | 1.170 | -0.078 | 0.242 | 0.185 |
| 2.21 | 1.083 | -0.034 | 0.237 | 0.394 |
| 3.30 | 1.019 | 0.027 | 0.229 | 0.617 |
| 4.40 | 0.975 | 0.096 | 0.218 | 0.609 |
| 5.49 | 0.936 | 0.071 | 0.168 | 0.690 |
| 6.56 | 0.869 | 0.064 | 0.114 | 0.461 |
| 7.62 | 0.801 | 0.048 | 0.074 | 0.202 |
| 8.67 | 0.753 | 0.040 | 0.056 | 0.136 |

Hop 52 takes the ion from the site of atom 39 in cell [0 0 0] to that of atom 33. At the highest image its neighbours are Br at 2.96, Br at 3.01, Br at 3.02, Br at 3.19, Tl at 3.39, Br at 3.61 Å.

| Path (Å) | x | y | z | Energy (eV) |
| --- | --- | --- | --- | --- |
| 0.00 | 0.741 | 0.045 | 0.436 | 0.273 |
| 1.13 | 0.723 | 0.059 | 0.434 | 0.345 |
| 2.24 | 0.701 | 0.110 | 0.426 | 0.753 |
| 3.34 | 0.686 | 0.174 | 0.422 | 1.256 |
| 4.44 | 0.700 | 0.243 | 0.434 | 1.553 |
| 5.53 | 0.730 | 0.310 | 0.462 | 1.136 |
| 6.62 | 0.730 | 0.354 | 0.496 | 0.594 |
| 7.73 | 0.712 | 0.385 | 0.530 | 0.236 |
| 8.86 | 0.690 | 0.399 | 0.545 | 0.170 |

Hop 53 takes the ion from the site of atom 41 in cell [−1 1 0] to that of atom 35. At the highest image its neighbours are Br at 3.00, Br at 3.03, Br at 3.18, Br at 3.32, Br at 3.68, Tl at 3.83 Å. The tries that converged had saddles at 0.710, 0.712 and 0.710 eV.

| Path (Å) | x | y | z | Energy (eV) |
| --- | --- | --- | --- | --- |
| 0.00 | -0.283 | 1.101 | 0.749 | 0.158 |
| 0.91 | -0.208 | 1.078 | 0.752 | 0.236 |
| 1.81 | -0.123 | 1.051 | 0.756 | 0.393 |
| 2.71 | -0.058 | 1.015 | 0.763 | 0.544 |
| 3.61 | -0.008 | 0.967 | 0.778 | 0.643 |
| 4.51 | 0.041 | 0.952 | 0.817 | 0.710 |
| 5.61 | 0.113 | 0.955 | 0.872 | 0.513 |
| 6.73 | 0.196 | 0.961 | 0.914 | 0.217 |
| 7.84 | 0.258 | 0.961 | 0.933 | 0.145 |

Hop 54 takes the ion from the site of atom 41 in cell [−1 1 0] to that of atom 34. At the highest image its neighbours are Br at 3.01, Br at 3.02, Br at 3.19, Cl at 3.22, Tl at 3.59, Br at 3.85 Å. The tries that converged had saddles at 0.746, 0.748 and 0.746 eV.

| Path (Å) | x | y | z | Energy (eV) |
| --- | --- | --- | --- | --- |
| 0.00 | -0.282 | 1.101 | 0.746 | 0.142 |
| 1.01 | -0.198 | 1.073 | 0.743 | 0.243 |
| 2.03 | -0.105 | 1.038 | 0.741 | 0.437 |
| 3.05 | -0.036 | 0.989 | 0.735 | 0.605 |
| 4.07 | 0.012 | 0.928 | 0.719 | 0.654 |
| 5.10 | 0.065 | 0.933 | 0.671 | 0.746 |
| 6.15 | 0.130 | 0.941 | 0.617 | 0.506 |
| 7.19 | 0.197 | 0.952 | 0.575 | 0.209 |
| 8.24 | 0.241 | 0.956 | 0.557 | 0.145 |

Hop 55 takes the ion from the site of atom 46 in cell [1 0 0] to that of atom 36. At the highest image its neighbours are Br at 3.01, Br at 3.12, Br at 3.13, Br at 3.27, Tl at 3.46, Tl at 3.70 Å.

| Path (Å) | x | y | z | Energy (eV) |
| --- | --- | --- | --- | --- |
| 0.00 | 1.234 | 0.264 | 0.749 | 0.306 |
| 1.06 | 1.131 | 0.270 | 0.752 | 0.406 |
| 2.12 | 1.029 | 0.287 | 0.759 | 0.683 |
| 3.20 | 0.926 | 0.301 | 0.778 | 0.964 |
| 4.29 | 0.825 | 0.313 | 0.817 | 1.097 |
| 5.20 | 0.783 | 0.341 | 0.859 | 0.989 |
| 6.11 | 0.749 | 0.369 | 0.901 | 0.634 |
| 7.04 | 0.717 | 0.389 | 0.930 | 0.345 |
| 7.97 | 0.691 | 0.398 | 0.946 | 0.235 |

Hop 56 takes the ion from the site of atom 48 in cell [−1 0 0] to that of atom 37. At the highest image its neighbours are Br at 2.96, Br at 3.14, Br at 3.15, Br at 3.23, Tl at 3.45, Tl at 3.66 Å.

| Path (Å) | x | y | z | Energy (eV) |
| --- | --- | --- | --- | --- |
| 0.00 | -0.240 | 0.734 | 0.240 | 0.254 |
| 1.08 | -0.136 | 0.731 | 0.239 | 0.354 |
| 2.17 | -0.036 | 0.716 | 0.230 | 0.648 |
| 3.28 | 0.066 | 0.700 | 0.209 | 0.969 |
| 4.39 | 0.170 | 0.689 | 0.169 | 1.113 |
| 5.32 | 0.210 | 0.660 | 0.126 | 1.004 |
| 6.24 | 0.245 | 0.631 | 0.086 | 0.631 |
| 7.18 | 0.274 | 0.613 | 0.058 | 0.320 |
| 8.11 | 0.307 | 0.603 | 0.041 | 0.208 |

Hop 57 takes the ion from the site of atom 44 in cell [1 0 1] to that of atom 36. At the highest image its neighbours are Cl at 2.86, Br at 3.03, Br at 3.20, Br at 3.22, Fe at 3.85, Tl at 3.92 Å.

| Path (Å) | x | y | z | Energy (eV) |
| --- | --- | --- | --- | --- |
| 0.00 | 1.037 | 0.447 | 1.235 | 0.305 |
| 1.08 | 1.002 | 0.441 | 1.226 | 0.355 |
| 2.16 | 0.918 | 0.425 | 1.201 | 0.609 |
| 3.24 | 0.827 | 0.413 | 1.165 | 0.925 |
| 4.33 | 0.792 | 0.403 | 1.107 | 1.117 |
| 5.39 | 0.747 | 0.398 | 1.052 | 0.878 |
| 6.45 | 0.720 | 0.401 | 1.002 | 0.471 |
| 7.50 | 0.706 | 0.400 | 0.962 | 0.186 |
| 8.55 | 0.694 | 0.398 | 0.945 | 0.123 |

Hop 58 takes the ion from the site of atom 46 in cell [1 0 0] to that of atom 33. At the highest image its neighbours are Br at 2.99, Br at 3.16, Br at 3.17, Br at 3.18, Tl at 3.58, Tl at 3.64 Å.

| Path (Å) | x | y | z | Energy (eV) |
| --- | --- | --- | --- | --- |
| 0.00 | 1.233 | 0.264 | 0.746 | 0.272 |
| 1.11 | 1.126 | 0.271 | 0.740 | 0.386 |
| 2.22 | 1.019 | 0.289 | 0.730 | 0.688 |
| 3.35 | 0.913 | 0.304 | 0.706 | 0.979 |
| 4.48 | 0.812 | 0.320 | 0.663 | 1.078 |
| 5.37 | 0.776 | 0.349 | 0.621 | 0.934 |
| 6.25 | 0.741 | 0.377 | 0.583 | 0.586 |
| 7.13 | 0.709 | 0.394 | 0.558 | 0.330 |
| 8.00 | 0.687 | 0.403 | 0.545 | 0.237 |

Hop 59 takes the ion from the site of atom 48 in cell [−1 0 0] to that of atom 40. At the highest image its neighbours are Br at 2.96, Cl at 3.11, Br at 3.16, Br at 3.16, Tl at 3.44, Tl at 3.76 Å.

| Path (Å) | x | y | z | Energy (eV) |
| --- | --- | --- | --- | --- |
| 0.00 | -0.240 | 0.733 | 0.243 | 0.278 |
| 1.10 | -0.133 | 0.731 | 0.250 | 0.371 |
| 2.20 | -0.029 | 0.718 | 0.260 | 0.662 |
| 3.33 | 0.079 | 0.704 | 0.282 | 0.965 |
| 4.46 | 0.188 | 0.691 | 0.321 | 1.058 |
| 5.37 | 0.226 | 0.659 | 0.362 | 0.955 |
| 6.27 | 0.261 | 0.628 | 0.400 | 0.608 |
| 7.16 | 0.292 | 0.610 | 0.427 | 0.319 |
| 8.03 | 0.318 | 0.601 | 0.444 | 0.209 |

Hop 60 takes the ion from the site of atom 37 in cell [1 0 1] to that of atom 36. At the highest image its neighbours are Br at 2.96, Br at 2.97, Cl at 3.07, Br at 3.18, Br at 3.57, Br at 3.59 Å.

| Path (Å) | x | y | z | Energy (eV) |
| --- | --- | --- | --- | --- |
| 0.00 | 1.303 | 0.599 | 1.042 | 0.303 |
| 1.06 | 1.274 | 0.593 | 1.041 | 0.348 |
| 2.14 | 1.203 | 0.569 | 1.037 | 0.653 |
| 3.22 | 1.106 | 0.530 | 1.023 | 1.177 |
| 4.31 | 0.995 | 0.501 | 0.996 | 1.497 |
| 5.41 | 0.887 | 0.473 | 0.965 | 1.164 |
| 6.51 | 0.790 | 0.432 | 0.951 | 0.613 |
| 7.61 | 0.719 | 0.406 | 0.946 | 0.296 |
| 8.71 | 0.694 | 0.400 | 0.945 | 0.255 |

Hop 61 takes the ion from the site of atom 42 in cell [−1 0 −1] to that of atom 37. At the highest image its neighbours are Br at 2.96, Br at 3.02, Br at 3.22, Br at 3.23, Fe at 3.91, Tl at 3.97 Å.

| Path (Å) | x | y | z | Energy (eV) |
| --- | --- | --- | --- | --- |
| 0.00 | -0.043 | 0.555 | -0.254 | 0.254 |
| 1.13 | -0.012 | 0.557 | -0.246 | 0.295 |
| 2.26 | 0.081 | 0.566 | -0.223 | 0.558 |
| 3.38 | 0.176 | 0.580 | -0.186 | 0.899 |
| 4.51 | 0.200 | 0.595 | -0.125 | 1.103 |
| 5.64 | 0.248 | 0.600 | -0.066 | 0.840 |
| 6.77 | 0.276 | 0.597 | -0.015 | 0.421 |
| 7.89 | 0.290 | 0.599 | 0.026 | 0.143 |
| 9.00 | 0.304 | 0.600 | 0.042 | 0.085 |

Hop 62 takes the ion from the site of atom 45 in cell [0 0 0] to that of atom 40. At the highest image its neighbours are Cl at 2.89, Cl at 2.91, Br at 3.06, Cl at 3.43, Tl at 3.46, Br at 3.83 Å.

| Path (Å) | x | y | z | Energy (eV) |
| --- | --- | --- | --- | --- |
| 0.00 | 0.440 | 0.790 | 0.737 | 0.280 |
| 1.14 | 0.433 | 0.783 | 0.724 | 0.338 |
| 2.26 | 0.411 | 0.774 | 0.687 | 0.686 |
| 3.36 | 0.378 | 0.762 | 0.631 | 1.139 |
| 4.46 | 0.329 | 0.723 | 0.584 | 1.351 |
| 5.56 | 0.291 | 0.666 | 0.545 | 0.955 |
| 6.67 | 0.287 | 0.631 | 0.501 | 0.439 |
| 7.79 | 0.298 | 0.611 | 0.460 | 0.089 |
| 8.91 | 0.316 | 0.602 | 0.444 | 0.032 |

Hop 63 takes the ion from the site of atom 47 in cell [0 0 1] to that of atom 36. At the highest image its neighbours are Cl at 2.86, Br at 2.99, Br at 3.04, Br at 3.33, Tl at 3.39, Fe at 3.86 Å.

| Path (Å) | x | y | z | Energy (eV) |
| --- | --- | --- | --- | --- |
| 0.00 | 0.558 | 0.203 | 1.236 | 0.303 |
| 1.14 | 0.577 | 0.211 | 1.224 | 0.355 |
| 2.29 | 0.605 | 0.213 | 1.181 | 0.670 |
| 3.44 | 0.637 | 0.222 | 1.125 | 1.083 |
| 4.60 | 0.684 | 0.265 | 1.079 | 1.366 |
| 5.75 | 0.719 | 0.326 | 1.038 | 0.940 |
| 6.90 | 0.724 | 0.363 | 0.993 | 0.367 |
| 8.03 | 0.709 | 0.386 | 0.958 | 0.046 |
| 9.15 | 0.688 | 0.397 | 0.945 | 0.005 |

Hop 64 takes the ion from the site of atom 42 in cell [−1 0 0] to that of atom 40. At the highest image its neighbours are Cl at 2.85, Cl at 3.01, Br at 3.02, Tl at 3.73, Br at 3.96, Tl at 3.98 Å.

| Path (Å) | x | y | z | Energy (eV) |
| --- | --- | --- | --- | --- |
| 0.00 | -0.043 | 0.555 | 0.738 | 0.277 |
| 1.31 | 0.101 | 0.548 | 0.736 | 0.479 |
| 2.62 | 0.273 | 0.549 | 0.728 | 0.537 |
| 3.92 | 0.276 | 0.570 | 0.688 | 0.794 |
| 5.22 | 0.288 | 0.588 | 0.623 | 1.158 |
| 6.25 | 0.295 | 0.595 | 0.560 | 0.844 |
| 7.26 | 0.304 | 0.594 | 0.509 | 0.453 |
| 8.27 | 0.309 | 0.597 | 0.467 | 0.174 |
| 9.27 | 0.316 | 0.600 | 0.444 | 0.090 |

Hop 65 takes the ion from the site of atom 40 in cell [1 0 0] to that of atom 33. At the highest image its neighbours are Br at 2.97, Br at 2.98, Cl at 3.11, Br at 3.23, Cl at 3.58, Br at 3.58 Å.

| Path (Å) | x | y | z | Energy (eV) |
| --- | --- | --- | --- | --- |
| 0.00 | 1.314 | 0.600 | 0.444 | 0.275 |
| 1.14 | 1.289 | 0.596 | 0.444 | 0.308 |
| 2.28 | 1.218 | 0.572 | 0.448 | 0.610 |
| 3.40 | 1.118 | 0.531 | 0.464 | 1.210 |
| 4.52 | 1.008 | 0.502 | 0.496 | 1.574 |
| 5.64 | 0.892 | 0.473 | 0.526 | 1.203 |
| 6.76 | 0.789 | 0.434 | 0.541 | 0.633 |
| 7.89 | 0.714 | 0.409 | 0.545 | 0.323 |
| 9.00 | 0.691 | 0.405 | 0.545 | 0.278 |

Hop 66 takes the ion from the site of atom 44 in cell [1 0 0] to that of atom 33. At the highest image its neighbours are Br at 2.99, Br at 3.05, Br at 3.22, Br at 3.27, Sc at 3.96, Br at 4.04 Å.

| Path (Å) | x | y | z | Energy (eV) |
| --- | --- | --- | --- | --- |
| 0.00 | 1.036 | 0.447 | 0.242 | 0.273 |
| 1.07 | 1.001 | 0.443 | 0.248 | 0.330 |
| 2.16 | 0.900 | 0.433 | 0.269 | 0.643 |
| 3.26 | 0.819 | 0.424 | 0.306 | 1.007 |
| 4.38 | 0.804 | 0.414 | 0.365 | 1.234 |
| 5.56 | 0.753 | 0.409 | 0.427 | 0.965 |
| 6.76 | 0.721 | 0.411 | 0.482 | 0.506 |
| 7.96 | 0.705 | 0.406 | 0.527 | 0.191 |
| 9.17 | 0.690 | 0.404 | 0.545 | 0.118 |

Hop 67 takes the ion from the site of atom 45 in cell [0 0 −1] to that of atom 37. At the highest image its neighbours are Br at 2.97, Br at 2.98, Br at 3.03, Br at 3.31, Tl at 3.36, Br at 3.73 Å.

| Path (Å) | x | y | z | Energy (eV) |
| --- | --- | --- | --- | --- |
| 0.00 | 0.443 | 0.791 | -0.260 | 0.258 |
| 1.18 | 0.446 | 0.790 | -0.245 | 0.333 |
| 2.38 | 0.421 | 0.792 | -0.201 | 0.790 |
| 3.58 | 0.375 | 0.785 | -0.141 | 1.260 |
| 4.79 | 0.317 | 0.742 | -0.090 | 1.496 |
| 5.88 | 0.278 | 0.682 | -0.056 | 1.080 |
| 6.99 | 0.274 | 0.641 | -0.018 | 0.500 |
| 8.11 | 0.288 | 0.616 | 0.021 | 0.112 |
| 9.23 | 0.308 | 0.604 | 0.042 | 0.031 |

Hop 68 takes the ion from the site of atom 47 in cell [0 0 0] to that of atom 33. At the highest image its neighbours are Br at 2.97, Br at 3.00, Br at 3.07, Tl at 3.35, Br at 3.41, Br at 3.70 Å.

| Path (Å) | x | y | z | Energy (eV) |
| --- | --- | --- | --- | --- |
| 0.00 | 0.561 | 0.203 | 0.239 | 0.272 |
| 1.25 | 0.550 | 0.204 | 0.250 | 0.339 |
| 2.49 | 0.573 | 0.209 | 0.289 | 0.774 |
| 3.71 | 0.620 | 0.215 | 0.351 | 1.300 |
| 4.93 | 0.677 | 0.258 | 0.404 | 1.530 |
| 6.13 | 0.720 | 0.323 | 0.443 | 1.061 |
| 7.33 | 0.724 | 0.363 | 0.488 | 0.428 |
| 8.52 | 0.706 | 0.390 | 0.528 | 0.047 |
| 9.70 | 0.685 | 0.402 | 0.545 | 0.005 |

A hop's forward barrier is its saddle less its start, and its backward one the saddle less its end. The last column is the furthest that any other atom ends from where it began, which is large when the hop rearranges its surroundings.

| Hop | Length (Å) | Start (eV) | Saddle (eV) | End (eV) | Forward (eV) | Back (eV) | Steps | Others move (Å) |
| --- | --- | --- | --- | --- | --- | --- | --- | --- |
| 1 | 3.82 | 0.103 | 0.164 | 0.005 | 0.061 | 0.160 | 54 | 0.29 |
| 2 | 3.85 | 0.140 | 0.237 | 0.036 | 0.096 | 0.200 | 37 | 0.25 |
| 3 | 3.98 | 0.171 | 0.336 | 0.005 | 0.165 | 0.331 | 55 | 0.35 |
| 4 | 3.99 | 0.146 | 0.441 | 0.237 | 0.294 | 0.204 | 47 | 0.27 |
| 5 | 4.02 | 0.270 | 0.633 | 0.280 | 0.363 | 0.353 | 54 | 0.29 |
| 6 | 4.02 | 0.161 | 0.341 | 0.037 | 0.180 | 0.304 | 51 | 0.38 |
| 7 | 4.06 | 0.136 | 0.460 | 0.211 | 0.324 | 0.248 | 43 | 0.27 |
| 8 | 4.07 | 0.159 | 0.372 | 0.104 | 0.213 | 0.269 | 54 | 0.33 |
| 9 | 4.11 | 0.304 | 0.715 | 0.255 | 0.412 | 0.460 | 45 | 0.25 |
| 10 | 4.13 | 0.254 | 0.585 | 0.126 | 0.331 | 0.459 | 56 | 0.21 |
| 11 | 4.14 | 0.143 | 0.453 | 0.170 | 0.310 | 0.283 | 51 | 0.30 |
| 12 | 4.14 | 0.275 | 0.546 | 0.093 | 0.271 | 0.453 | 59 | 0.17 |
| 13 | 4.19 | 0.139 | 0.680 | 0.170 | 0.541 | 0.510 | 62 | 0.32 |
| 14 | 4.21 | 0.303 | 0.618 | 0.091 | 0.314 | 0.527 | 51 | 0.17 |
| 15 | 4.22 | 0.158 | 0.701 | 0.103 | 0.543 | 0.598 | 48 | 0.39 |
| 16 | 4.22 | 0.137 | 0.468 | 0.210 | 0.331 | 0.258 | 54 | 0.63 |
| 17 | 4.23 | 0.122 | 0.527 | 0.210 | 0.406 | 0.317 | 71 | 0.41 |
| 18 | 4.29 | 0.145 | 0.588 | 0.236 | 0.443 | 0.353 | 58 | 0.50 |
| 19 | 4.30 | 0.087 | 0.514 | 0.235 | 0.427 | 0.280 | 87 | 0.40 |
| 20 | 4.30 | 0.279 | 0.678 | 0.124 | 0.399 | 0.554 | 60 | 0.21 |
| 21 | 4.60 | 0.146 | 0.870 | 0.037 | 0.724 | 0.833 | 51 | 0.40 |
| 22 | 4.61 | 0.138 | 0.786 | 0.002 | 0.648 | 0.784 | 51 | 0.50 |
| 23 | 4.76 | 0.089 | 0.484 | 0.037 | 0.395 | 0.447 | 67 | 0.28 |
| 24 | 4.77 | 0.159 | 0.986 | 0.145 | 0.827 | 0.841 | 42 | 0.44 |
| 25 | 4.79 | 0.122 | 0.559 | 0.004 | 0.436 | 0.555 | 68 | 0.28 |
| 26 | 4.79 | 0.083 | 0.387 | 0.035 | 0.304 | 0.352 | 80 | 0.25 |
| 27 | 4.80 | 0.280 | 0.773 | 0.210 | 0.492 | 0.563 | 58 | 0.44 |
| 28 | 4.85 | 0.303 | 0.825 | 0.235 | 0.522 | 0.590 | 50 | 0.41 |
| 29 | 4.86 | 0.254 | 0.757 | 0.209 | 0.503 | 0.548 | 51 | 0.49 |
| 30 | 4.87 | 0.272 | 0.772 | 0.235 | 0.500 | 0.537 | 46 | 0.40 |
| 31 | 4.90 | 0.104 | 1.051 | 0.146 | 0.947 | 0.905 | 60 | 0.38 |
| 32 | 4.90 | 0.169 | 1.056 | 0.136 | 0.886 | 0.920 | 48 | 0.45 |
| 33 | 4.91 | 0.124 | 0.441 | 0.005 | 0.317 | 0.436 | 73 | 0.28 |
| 34 | 4.93 | 0.141 | 1.149 | 0.135 | 1.008 | 1.014 | 62 | 0.51 |
| 35 | 4.93 | 0.142 | 0.888 | 0.146 | 0.746 | 0.742 | 54 | 0.41 |
| 36 | 4.94 | 0.104 | 0.860 | 0.136 | 0.756 | 0.724 | 49 | 0.49 |
| 37 | 4.95 | 0.160 | 1.001 | 0.135 | 0.841 | 0.866 | 54 | 0.52 |
| 38 | 4.99 | 0.278 | 0.828 | 0.136 | 0.550 | 0.693 | 68 | 0.49 |
| 39 | 5.01 | 0.160 | 1.165 | 0.234 | 1.005 | 0.930 | 58 | 0.44 |
| 40 | 5.01 | 0.303 | 0.858 | 0.147 | 0.555 | 0.711 | 74 | 0.38 |
| 41 | 5.02 | 0.170 | 1.056 | 0.146 | 0.886 | 0.910 | 62 | 0.39 |
| 42 | 5.04 | 0.102 | 1.052 | 0.209 | 0.950 | 0.842 | 59 | 0.43 |
| 43 | 5.06 | 0.142 | 1.447 | 0.279 | 1.305 | 1.167 | 80 | 0.35 |
| 44 | 5.07 | 0.171 | 1.188 | 0.207 | 1.018 | 0.981 | 56 | 0.45 |
| 45 | 5.07 | 0.256 | 0.904 | 0.136 | 0.648 | 0.769 | 70 | 0.49 |
| 46 | 5.07 | 0.307 | 1.429 | 0.104 | 1.122 | 1.326 | 66 | 0.36 |
| 47 | 5.08 | 0.160 | 1.472 | 0.257 | 1.312 | 1.215 | 75 | 0.31 |
| 48 | 5.09 | 0.170 | 0.706 | 0.136 | 0.536 | 0.570 | 63 | 0.48 |
| 49 | 5.10 | 0.274 | 0.853 | 0.145 | 0.579 | 0.708 | 55 | 0.36 |
| 50 | 5.11 | 0.148 | 1.154 | 0.235 | 1.006 | 0.920 | 70 | 0.40 |
| 51 | 5.13 | 0.103 | 0.690 | 0.136 | 0.587 | 0.554 | 61 | 0.49 |
| 52 | 5.19 | 0.273 | 1.553 | 0.170 | 1.280 | 1.383 | 67 | 0.31 |
| 53 | 5.21 | 0.158 | 0.710 | 0.145 | 0.552 | 0.565 | 49 | 0.47 |
| 54 | 5.21 | 0.142 | 0.746 | 0.145 | 0.604 | 0.601 | 56 | 0.43 |
| 55 | 5.23 | 0.306 | 1.097 | 0.235 | 0.791 | 0.862 | 59 | 0.43 |
| 56 | 5.26 | 0.254 | 1.113 | 0.208 | 0.860 | 0.905 | 51 | 0.50 |
| 57 | 5.30 | 0.305 | 1.117 | 0.123 | 0.812 | 0.993 | 87 | 0.26 |
| 58 | 5.32 | 0.272 | 1.078 | 0.237 | 0.805 | 0.841 | 48 | 0.41 |
| 59 | 5.34 | 0.278 | 1.058 | 0.209 | 0.779 | 0.849 | 54 | 0.51 |
| 60 | 5.39 | 0.303 | 1.497 | 0.255 | 1.194 | 1.242 | 49 | 0.28 |
| 61 | 5.39 | 0.254 | 1.103 | 0.085 | 0.849 | 1.018 | 107 | 0.27 |
| 62 | 5.39 | 0.280 | 1.351 | 0.032 | 1.071 | 1.320 | 74 | 0.26 |
| 63 | 5.39 | 0.303 | 1.366 | 0.005 | 1.063 | 1.362 | 68 | 0.26 |
| 64 | 5.41 | 0.277 | 1.158 | 0.090 | 0.881 | 1.068 | 76 | 0.24 |
| 65 | 5.46 | 0.275 | 1.574 | 0.278 | 1.299 | 1.296 | 60 | 0.28 |
| 66 | 5.49 | 0.273 | 1.234 | 0.118 | 0.961 | 1.117 | 81 | 0.27 |
| 67 | 5.50 | 0.258 | 1.496 | 0.031 | 1.238 | 1.465 | 55 | 0.28 |
| 68 | 5.63 | 0.272 | 1.530 | 0.005 | 1.258 | 1.525 | 64 | 0.29 |

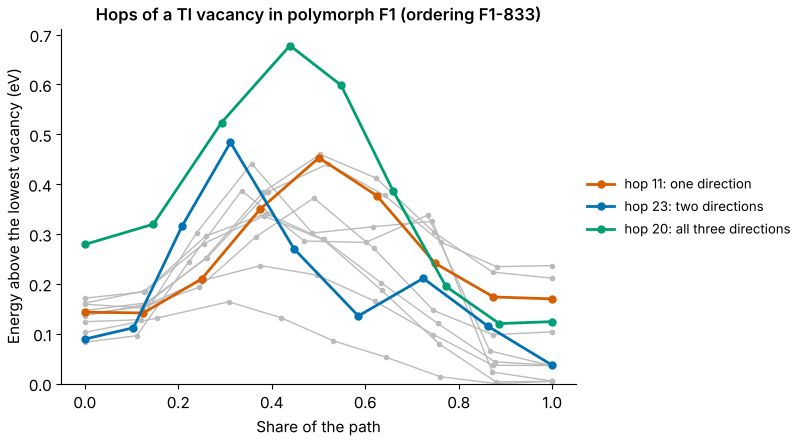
The energy along the ten lowest hops of a Tl vacancy in polymorph F1 (ordering F1-833), and 2 more that open a way across, with a point for each image of the band. The coloured ones are those that first open a way across the crystal.

The ends also give a vacancy's energy on each kind of site. Where the lowest and highest differ, the vacancy can relax in more than one way.

| Atoms | Lowest end (eV) | Highest end (eV) |
| --- | --- | --- |
| 47 | 0.002 | 0.005 |
| 45 | 0.031 | 0.037 |
| 42 | 0.083 | 0.093 |
| 38 | 0.102 | 0.104 |
| 44 | 0.118 | 0.126 |
| 43 | 0.135 | 0.138 |
| 34 | 0.139 | 0.148 |
| 41 | 0.145 | 0.147 |
| 35 | 0.158 | 0.161 |
| 39 | 0.169 | 0.171 |
| 48 | 0.207 | 0.211 |
| 46 | 0.234 | 0.237 |
| 37 | 0.254 | 0.258 |
| 33 | 0.270 | 0.275 |
| 40 | 0.277 | 0.280 |
| 36 | 0.303 | 0.307 |

An easy hop may only rattle a vacancy between two sites. So the hops and their copies under the symmetry were added in order of their saddles, until they joined a site to its own image in another cell. That saddle, measured from the lowest vacancy, is the barrier to crossing the crystal.

| Crosses | Barrier (eV) | Set by hop |
| --- | --- | --- |
| along [0 0 1] | 0.453 | 11 |
| within the (0 1 0) planes | 0.484 | 23 |
| in all three directions | 0.678 | 20 |

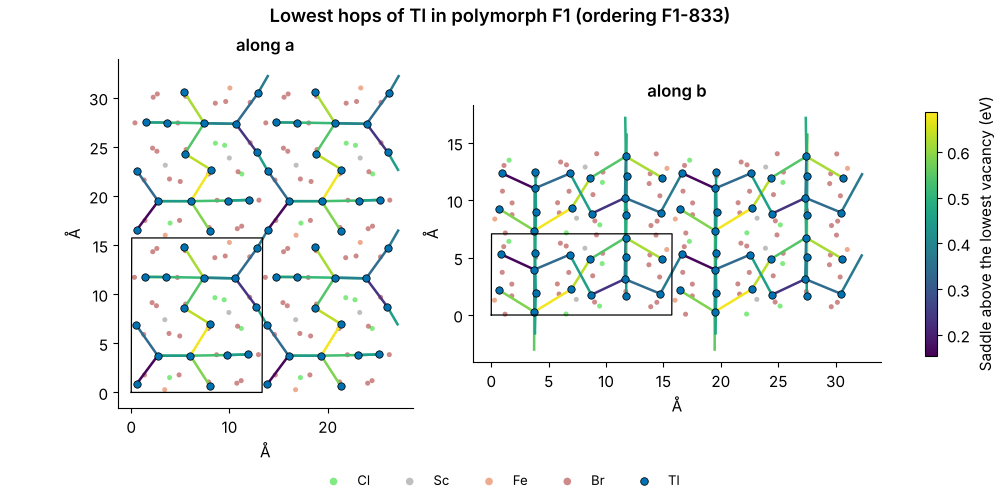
The Tl sites of polymorph F1 (ordering F1-833) (outlined) and the hops between them whose saddles lie at most 0.68 eV above the lowest vacancy, drawn as straight lines and coloured by that height. They cross the crystal in all three directions. The black outline is the smallest cell (a, b, c = 7.08, 13.33, 15.73 Å; α, β, γ = 90°, 90°, 89°), whose axes needn't be the conventional cell's. Hops that overlap in projection may lie at different depths.

A vacancy's strain and charge reach its images, so the limiting hops were found again in 3×2×2 cells (576 sites, 21.2 Å wide). The largest of the changes in a hop's forward barrier, its backward barrier and its saddle's height above the band's lowest point is taken as the error, or 0.01 eV if it's less.

| Hop | The band's energies in the larger box (eV) | Forward and back there (eV) | In the first box (eV) |
| --- | --- | --- | --- |
| 11 | 0.000, 0.006, 0.084, 0.230, 0.327, 0.256, 0.122, 0.040, 0.024 | 0.327, 0.303 | 0.310, 0.283 |
| 20 | 0.000, 0.012, 0.124, 0.303, 0.396, 0.277, 0.022, -0.134, -0.159 | 0.396, 0.555 | 0.399, 0.554 |
| 23 | 0.000, 0.025, 0.212, 0.368, 0.169, 0.051, 0.121, 0.036, -0.059 | 0.368, 0.427 | 0.395, 0.447 |

A Tl vacancy crosses the crystal along [0 0 1] over 0.45 ± 0.02 eV, within the (0 1 0) planes over 0.48 ± 0.03 eV and in all three directions over 0.68 ± 0.01 eV. The error is the change in the limiting hop's own barrier in a larger box,
  though a way in more directions may need an earlier row's hop too, and share its error. It leaves out any change in that hop's height above the lowest vacancy, and the potential's own error.

With no vacancies put in, no diffusion of Tl through the framework was resolved in 40 ps at up to 625 K.

#### Hops of a Br vacancy

Taking out one Br ion leaves a cell of charge +1, by the nominal charges, and that was given to the potential. The box was 2×2×1 cells, with 192 sites and a width of 14.1 Å. All energies are differences at one charge. In P1 the cell's 24 Br sites are of 24 kinds, with 229 distinct hops of up to 6.5 Å. The shortest, and any others needed to join the sites, were calculated, 97 in all. A longer hop, or a way through another element's sites, can be easier, so the barriers below are upper bounds in that respect.

For each hop both ends were relaxed, and a band of seven images between them was relaxed with its highest image climbing to the saddle, until no nudged force was over 0.03 eV/Å. Each band follows, with the moving ion's fractional coordinates. Energies are measured from the lowest point of all the bands, which is the vacancy's lowest form and can lie between two sites. A band can settle on a ridge or fail to converge, so those that failed, and those within 0.25 eV of the highest crossing, were tried twice more from other starts. The lowest is kept.

In hop 3 the ends merged: once they were relaxed, no atom differed by 0.5 Å between them. There is then no real hop, since the two sites share one split vacancy, and such a pair counts as joined.

Hop 1 takes the ion from the site of atom 25 in cell [−1 0 0] to that of atom 22. At the highest image its neighbours are Fe at 2.40, Tl at 3.21, Tl at 3.26, Br at 3.38, Br at 3.39, Br at 3.40 Å. The tries that converged had saddles at 0.327, 0.327 and 0.322 eV.

| Path (Å) | x | y | z | Energy (eV) |
| --- | --- | --- | --- | --- |
| 0.00 | 0.010 | 0.162 | 0.916 | 0.063 |
| 0.60 | 0.028 | 0.160 | 0.916 | 0.080 |
| 1.20 | 0.072 | 0.159 | 0.915 | 0.151 |
| 1.80 | 0.139 | 0.160 | 0.915 | 0.259 |
| 2.40 | 0.218 | 0.164 | 0.916 | 0.322 |
| 2.94 | 0.288 | 0.171 | 0.918 | 0.272 |
| 3.48 | 0.354 | 0.179 | 0.922 | 0.156 |
| 4.02 | 0.409 | 0.185 | 0.926 | 0.077 |
| 4.58 | 0.427 | 0.187 | 0.928 | 0.079 |

Hop 2 takes the ion from the site of atom 11 in cell [1 0 0] to that of atom 9. At the highest image its neighbours are Fe at 2.41, Tl at 3.21, Tl at 3.28, Br at 3.37, Br at 3.37, Br at 3.37 Å. The tries that converged had saddles at 0.325, 0.325 and 0.322 eV.

| Path (Å) | x | y | z | Energy (eV) |
| --- | --- | --- | --- | --- |
| 0.00 | 0.987 | 0.839 | 0.072 | 0.026 |
| 0.58 | 0.961 | 0.842 | 0.070 | 0.049 |
| 1.16 | 0.914 | 0.845 | 0.069 | 0.135 |
| 1.74 | 0.847 | 0.844 | 0.069 | 0.259 |
| 2.31 | 0.772 | 0.839 | 0.069 | 0.322 |
| 2.82 | 0.705 | 0.833 | 0.067 | 0.273 |
| 3.34 | 0.642 | 0.825 | 0.065 | 0.163 |
| 3.86 | 0.590 | 0.816 | 0.062 | 0.082 |
| 4.40 | 0.565 | 0.812 | 0.061 | 0.074 |

Hop 4 takes the ion from the site of atom 26 in cell [0 0 −1] to that of atom 17. At the highest image its neighbours are Fe at 2.39, Tl at 3.23, Tl at 3.39, Br at 3.49, Br at 3.51, Tl at 3.84 Å. The tries that converged had saddles at 0.345, 0.342 and 0.344 eV.

| Path (Å) | x | y | z | Energy (eV) |
| --- | --- | --- | --- | --- |
| 0.00 | 0.644 | 0.631 | -0.110 | 0.160 |
| 0.44 | 0.661 | 0.627 | -0.097 | 0.173 |
| 0.88 | 0.685 | 0.619 | -0.077 | 0.229 |
| 1.29 | 0.711 | 0.612 | -0.057 | 0.290 |
| 1.70 | 0.735 | 0.607 | -0.036 | 0.330 |
| 2.10 | 0.757 | 0.604 | -0.015 | 0.342 |
| 2.56 | 0.777 | 0.602 | 0.009 | 0.326 |
| 3.02 | 0.793 | 0.601 | 0.031 | 0.300 |
| 3.47 | 0.807 | 0.599 | 0.049 | 0.291 |

Hop 5 takes the ion from the site of atom 22 in cell [0 0 −1] to that of atom 18. At the highest image its neighbours are Fe at 2.43, Tl at 3.27, Tl at 3.33, Br at 3.45, Br at 3.48, Tl at 3.62 Å. The tries that converged had saddles at 0.098, 0.098 and 0.098 eV.

| Path (Å) | x | y | z | Energy (eV) |
| --- | --- | --- | --- | --- |
| 0.00 | 0.440 | 0.166 | 0.005 | 0.098 |
| 0.25 | 0.430 | 0.160 | 0.016 | 0.095 |
| 0.51 | 0.417 | 0.152 | 0.028 | 0.095 |
| 0.76 | 0.401 | 0.144 | 0.039 | 0.094 |
| 1.01 | 0.384 | 0.136 | 0.049 | 0.090 |
| 1.27 | 0.366 | 0.129 | 0.059 | 0.081 |
| 1.52 | 0.347 | 0.122 | 0.069 | 0.071 |
| 1.78 | 0.328 | 0.116 | 0.078 | 0.063 |
| 2.05 | 0.310 | 0.112 | 0.086 | 0.062 |

Hop 6 takes the ion from the site of atom 23 in cell [0 0 1] to that of atom 16. At the highest image its neighbours are Fe at 2.40, Tl at 3.22, Cl at 3.39, Tl at 3.43, Br at 3.46, Tl at 3.77 Å. The tries that converged had saddles at 0.365, 0.367 and 0.362 eV.

| Path (Å) | x | y | z | Energy (eV) |
| --- | --- | --- | --- | --- |
| 0.00 | 0.352 | 0.369 | 1.098 | 0.143 |
| 0.44 | 0.334 | 0.374 | 1.084 | 0.164 |
| 0.89 | 0.307 | 0.382 | 1.065 | 0.228 |
| 1.33 | 0.280 | 0.389 | 1.043 | 0.299 |
| 1.76 | 0.254 | 0.395 | 1.020 | 0.348 |
| 2.20 | 0.232 | 0.398 | 0.997 | 0.362 |
| 2.67 | 0.214 | 0.399 | 0.972 | 0.345 |
| 3.15 | 0.200 | 0.400 | 0.950 | 0.317 |
| 3.61 | 0.188 | 0.402 | 0.933 | 0.306 |

Hop 7 takes the ion from the site of atom 21 in cell [0 0 −1] to that of atom 11. At the highest image its neighbours are Fe at 2.37, Tl at 3.22, Tl at 3.25, Br at 3.48, Br at 3.51, Br at 3.51 Å. The tries that converged had saddles at 0.237, 0.238 and 0.240 eV.

| Path (Å) | x | y | z | Energy (eV) |
| --- | --- | --- | --- | --- |
| 0.00 | 0.100 | 0.725 | -0.102 | 0.068 |
| 0.51 | 0.095 | 0.736 | -0.089 | 0.083 |
| 1.02 | 0.091 | 0.751 | -0.067 | 0.142 |
| 1.53 | 0.082 | 0.767 | -0.042 | 0.209 |
| 2.04 | 0.070 | 0.782 | -0.015 | 0.237 |
| 2.51 | 0.056 | 0.797 | 0.008 | 0.217 |
| 2.98 | 0.041 | 0.811 | 0.031 | 0.177 |
| 3.46 | 0.029 | 0.819 | 0.050 | 0.155 |
| 3.95 | 0.027 | 0.820 | 0.061 | 0.157 |

Hop 8 takes the ion from the site of atom 17 in cell [−1 0 0] to that of atom 11. At the highest image its neighbours are Fe at 2.44, Tl at 3.15, Tl at 3.29, Br at 3.41, Br at 3.45, Br at 3.73 Å. The tries that converged had saddles at 0.219, 0.221 and 0.220 eV.

| Path (Å) | x | y | z | Energy (eV) |
| --- | --- | --- | --- | --- |
| 0.00 | -0.143 | 0.603 | 0.065 | 0.074 |
| 0.49 | -0.120 | 0.617 | 0.068 | 0.090 |
| 0.98 | -0.092 | 0.639 | 0.074 | 0.144 |
| 1.46 | -0.063 | 0.666 | 0.079 | 0.198 |
| 1.94 | -0.036 | 0.696 | 0.083 | 0.219 |
| 2.41 | -0.014 | 0.726 | 0.084 | 0.205 |
| 2.88 | 0.002 | 0.757 | 0.083 | 0.178 |
| 3.35 | 0.009 | 0.784 | 0.079 | 0.159 |
| 3.83 | 0.012 | 0.805 | 0.076 | 0.159 |

Hop 9 takes the ion from the site of atom 21 in cell [1 0 0] to that of atom 15. At the highest image its neighbours are Fe at 2.44, Tl at 3.45, Br at 3.47, Br at 3.51, Tl at 3.66, Br at 3.88 Å. The tries that converged had saddles at 0.171, 0.172 and 0.173 eV.

| Path (Å) | x | y | z | Energy (eV) |
| --- | --- | --- | --- | --- |
| 0.00 | 1.076 | 0.741 | 0.871 | 0.071 |
| 0.46 | 1.045 | 0.758 | 0.863 | 0.086 |
| 0.93 | 1.009 | 0.777 | 0.856 | 0.110 |
| 1.39 | 0.969 | 0.798 | 0.853 | 0.136 |
| 1.86 | 0.929 | 0.819 | 0.854 | 0.159 |
| 2.32 | 0.889 | 0.840 | 0.858 | 0.171 |
| 2.77 | 0.852 | 0.859 | 0.865 | 0.168 |
| 3.22 | 0.813 | 0.875 | 0.871 | 0.159 |
| 3.68 | 0.773 | 0.887 | 0.876 | 0.155 |

Hop 10 takes the ion from the site of atom 25 in cell [−1 0 0] to that of atom 16. At the highest image its neighbours are Fe at 2.44, Tl at 3.13, Tl at 3.29, Cl at 3.36, Br at 3.41, Br at 3.72 Å. The tries that converged had saddles at 0.226, 0.230 and 0.225 eV.

| Path (Å) | x | y | z | Energy (eV) |
| --- | --- | --- | --- | --- |
| 0.00 | -0.017 | 0.191 | 0.913 | 0.148 |
| 0.53 | -0.014 | 0.209 | 0.911 | 0.144 |
| 1.06 | -0.007 | 0.239 | 0.907 | 0.170 |
| 1.59 | 0.009 | 0.274 | 0.905 | 0.205 |
| 2.11 | 0.034 | 0.309 | 0.906 | 0.225 |
| 2.59 | 0.061 | 0.338 | 0.909 | 0.205 |
| 3.08 | 0.091 | 0.365 | 0.913 | 0.148 |
| 3.57 | 0.121 | 0.387 | 0.917 | 0.092 |
| 4.07 | 0.144 | 0.400 | 0.919 | 0.073 |

Hop 11 takes the ion from the site of atom 12 in cell [1 0 0] to that of atom 10. At the highest image its neighbours are Sc at 2.54, Tl at 3.18, Tl at 3.28, Br at 3.41, Br at 3.47, Br at 3.47 Å. The tries that converged had saddles at 0.772, 0.773 and 0.767 eV.

| Path (Å) | x | y | z | Energy (eV) |
| --- | --- | --- | --- | --- |
| 0.00 | 1.443 | 0.183 | 0.564 | 0.436 |
| 0.58 | 1.424 | 0.181 | 0.567 | 0.446 |
| 1.15 | 1.369 | 0.172 | 0.572 | 0.548 |
| 1.70 | 1.301 | 0.164 | 0.576 | 0.698 |
| 2.24 | 1.230 | 0.158 | 0.577 | 0.767 |
| 2.84 | 1.150 | 0.154 | 0.577 | 0.683 |
| 3.45 | 1.080 | 0.153 | 0.575 | 0.537 |
| 4.06 | 1.032 | 0.156 | 0.574 | 0.457 |
| 4.69 | 1.015 | 0.158 | 0.577 | 0.446 |

Hop 12 takes the ion from the site of atom 19 in cell [0 0 0] to that of atom 12. At the highest image its neighbours are Sc at 2.54, Tl at 3.28, Tl at 3.36, Tl at 3.57, Br at 3.57, Br at 3.67 Å. The tries that converged had saddles at 0.546, 0.550 and 0.547 eV.

| Path (Å) | x | y | z | Energy (eV) |
| --- | --- | --- | --- | --- |
| 0.00 | 0.321 | 0.104 | 0.397 | 0.445 |
| 0.38 | 0.340 | 0.107 | 0.404 | 0.444 |
| 0.76 | 0.364 | 0.113 | 0.416 | 0.460 |
| 1.12 | 0.388 | 0.122 | 0.429 | 0.488 |
| 1.47 | 0.412 | 0.132 | 0.444 | 0.514 |
| 1.82 | 0.433 | 0.142 | 0.459 | 0.531 |
| 2.17 | 0.449 | 0.151 | 0.476 | 0.538 |
| 2.51 | 0.460 | 0.159 | 0.494 | 0.540 |
| 2.86 | 0.466 | 0.164 | 0.508 | 0.546 |

Hop 13 takes the ion from the site of atom 12 in cell [0 0 0] to that of atom 10. At the highest image its neighbours are Tl at 3.01, Tl at 3.04, Tl at 3.12, Br at 3.61, Br at 3.73, Br at 3.86 Å.

| Path (Å) | x | y | z | Energy (eV) |
| --- | --- | --- | --- | --- |
| 0.00 | 0.497 | 0.190 | 0.562 | 0.432 |
| 0.59 | 0.519 | 0.191 | 0.560 | 0.461 |
| 1.16 | 0.580 | 0.187 | 0.561 | 0.776 |
| 1.72 | 0.647 | 0.183 | 0.566 | 1.101 |
| 2.28 | 0.720 | 0.183 | 0.567 | 1.221 |
| 2.91 | 0.799 | 0.185 | 0.565 | 1.029 |
| 3.54 | 0.880 | 0.182 | 0.566 | 0.600 |
| 4.17 | 0.939 | 0.171 | 0.575 | 0.456 |
| 4.80 | 0.965 | 0.165 | 0.581 | 0.445 |

Hop 14 takes the ion from the site of atom 26 in cell [−1 0 0] to that of atom 21. At the highest image its neighbours are Fe at 2.42, Tl at 3.15, Br at 3.41, Br at 3.49, Tl at 3.68, Br at 3.92 Å. The tries that converged had saddles at 0.347, 0.344 and 0.341 eV.

| Path (Å) | x | y | z | Energy (eV) |
| --- | --- | --- | --- | --- |
| 0.00 | -0.348 | 0.634 | 0.873 | 0.156 |
| 0.49 | -0.306 | 0.639 | 0.870 | 0.170 |
| 0.99 | -0.256 | 0.646 | 0.868 | 0.211 |
| 1.50 | -0.198 | 0.656 | 0.868 | 0.267 |
| 2.01 | -0.134 | 0.666 | 0.870 | 0.320 |
| 2.53 | -0.070 | 0.676 | 0.874 | 0.341 |
| 3.00 | -0.017 | 0.688 | 0.876 | 0.326 |
| 3.48 | 0.030 | 0.701 | 0.879 | 0.300 |
| 3.96 | 0.066 | 0.713 | 0.880 | 0.291 |

Hop 15 takes the ion from the site of atom 17 in cell [0 0 0] to that of atom 9. At the highest image its neighbours are Fe at 2.43, Tl at 3.10, Tl at 3.25, Br at 3.34, Br at 3.44, Br at 3.83 Å. The tries that converged had saddles at 0.379, 0.378 and 0.378 eV.

| Path (Å) | x | y | z | Energy (eV) |
| --- | --- | --- | --- | --- |
| 0.00 | 0.810 | 0.600 | 0.066 | 0.025 |
| 0.51 | 0.786 | 0.610 | 0.067 | 0.045 |
| 1.02 | 0.747 | 0.626 | 0.069 | 0.121 |
| 1.53 | 0.703 | 0.650 | 0.071 | 0.235 |
| 2.03 | 0.662 | 0.677 | 0.073 | 0.337 |
| 2.53 | 0.625 | 0.706 | 0.072 | 0.378 |
| 3.24 | 0.580 | 0.747 | 0.068 | 0.321 |
| 3.93 | 0.549 | 0.782 | 0.061 | 0.210 |
| 4.62 | 0.534 | 0.806 | 0.054 | 0.159 |

Hop 16 takes the ion from the site of atom 27 in cell [0 0 0] to that of atom 14. At the highest image its neighbours are Sc at 2.56, Tl at 3.23, Tl at 3.29, Cl at 3.47, Cl at 3.49, Tl at 3.65 Å. The tries that converged had saddles at 0.562, 0.548 and 0.548 eV.

| Path (Å) | x | y | z | Energy (eV) |
| --- | --- | --- | --- | --- |
| 0.00 | 0.556 | 0.839 | 0.506 | 0.548 |
| 0.28 | 0.569 | 0.847 | 0.519 | 0.544 |
| 0.56 | 0.585 | 0.856 | 0.532 | 0.536 |
| 0.85 | 0.604 | 0.866 | 0.545 | 0.522 |
| 1.15 | 0.624 | 0.875 | 0.557 | 0.498 |
| 1.44 | 0.644 | 0.883 | 0.568 | 0.471 |
| 1.73 | 0.664 | 0.889 | 0.579 | 0.448 |
| 2.02 | 0.684 | 0.894 | 0.588 | 0.434 |
| 2.31 | 0.701 | 0.897 | 0.594 | 0.434 |

Hop 17 takes the ion from the site of atom 22 in cell [0 0 0] to that of atom 16. At the highest image its neighbours are Fe at 2.43, Tl at 3.12, Tl at 3.22, Br at 3.34, Br at 3.41, Br at 3.89 Å. The tries that converged had saddles at 0.406, 0.406 and 0.407 eV.

| Path (Å) | x | y | z | Energy (eV) |
| --- | --- | --- | --- | --- |
| 0.00 | 0.458 | 0.192 | 0.940 | 0.147 |
| 0.77 | 0.442 | 0.215 | 0.930 | 0.195 |
| 1.54 | 0.407 | 0.255 | 0.920 | 0.333 |
| 2.30 | 0.357 | 0.299 | 0.916 | 0.406 |
| 2.82 | 0.317 | 0.330 | 0.916 | 0.356 |
| 3.33 | 0.275 | 0.357 | 0.917 | 0.244 |
| 3.83 | 0.233 | 0.379 | 0.919 | 0.134 |
| 4.31 | 0.198 | 0.393 | 0.921 | 0.073 |
| 4.79 | 0.177 | 0.402 | 0.922 | 0.065 |

Hop 18 takes the ion from the site of atom 13 in cell [1 0 0] to that of atom 10. At the highest image its neighbours are Sc at 2.56, Tl at 3.16, Tl at 3.28, Br at 3.51, Br at 3.57, Br at 3.70 Å. The tries that converged had saddles at 0.635, 0.634 and 0.636 eV.

| Path (Å) | x | y | z | Energy (eV) |
| --- | --- | --- | --- | --- |
| 0.00 | 1.141 | 0.400 | 0.569 | 0.436 |
| 0.44 | 1.124 | 0.390 | 0.572 | 0.445 |
| 0.89 | 1.097 | 0.372 | 0.577 | 0.493 |
| 1.35 | 1.067 | 0.347 | 0.583 | 0.562 |
| 1.82 | 1.039 | 0.318 | 0.587 | 0.617 |
| 2.29 | 1.014 | 0.287 | 0.590 | 0.634 |
| 2.76 | 0.997 | 0.256 | 0.589 | 0.629 |
| 3.21 | 0.988 | 0.229 | 0.587 | 0.620 |
| 3.66 | 0.983 | 0.206 | 0.583 | 0.620 |

Hop 19 takes the ion from the site of atom 24 in cell [0 0 0] to that of atom 10. At the highest image its neighbours are Sc at 2.49, Tl at 3.23, Tl at 3.26, Br at 3.43, Br at 3.59, Br at 3.61 Å. The tries that converged had saddles at 0.709, 0.709 and 0.710 eV.

| Path (Å) | x | y | z | Energy (eV) |
| --- | --- | --- | --- | --- |
| 0.00 | 0.884 | 0.281 | 0.393 | 0.437 |
| 0.48 | 0.888 | 0.274 | 0.402 | 0.446 |
| 0.96 | 0.891 | 0.262 | 0.421 | 0.504 |
| 1.44 | 0.897 | 0.249 | 0.443 | 0.592 |
| 1.90 | 0.907 | 0.234 | 0.466 | 0.673 |
| 2.36 | 0.920 | 0.220 | 0.490 | 0.709 |
| 3.04 | 0.943 | 0.198 | 0.524 | 0.662 |
| 3.72 | 0.962 | 0.183 | 0.553 | 0.595 |
| 4.39 | 0.969 | 0.176 | 0.570 | 0.576 |

Hop 20 takes the ion from the site of atom 28 in cell [0 0 0] to that of atom 13. At the highest image its neighbours are Sc at 2.51, Tl at 3.17, Tl at 3.32, Br at 3.62, Br at 3.62, Br at 3.95 Å. The tries that converged had saddles at 0.905, 0.907 and 0.904 eV.

| Path (Å) | x | y | z | Energy (eV) |
| --- | --- | --- | --- | --- |
| 0.00 | 0.369 | 0.374 | 0.377 | 0.622 |
| 0.56 | 0.353 | 0.381 | 0.394 | 0.657 |
| 1.12 | 0.327 | 0.391 | 0.419 | 0.761 |
| 1.67 | 0.296 | 0.399 | 0.447 | 0.869 |
| 2.21 | 0.264 | 0.405 | 0.477 | 0.904 |
| 2.71 | 0.237 | 0.408 | 0.503 | 0.863 |
| 3.21 | 0.213 | 0.409 | 0.528 | 0.791 |
| 3.71 | 0.195 | 0.408 | 0.549 | 0.738 |
| 4.22 | 0.182 | 0.409 | 0.560 | 0.734 |

Hop 21 takes the ion from the site of atom 24 in cell [−1 0 0] to that of atom 19. At the highest image its neighbours are Sc at 2.58, Tl at 3.48, Tl at 3.55, Br at 3.60, Br at 3.66, Tl at 3.96 Å. The tries that converged had saddles at 0.583, 0.583 and 0.584 eV.

| Path (Å) | x | y | z | Energy (eV) |
| --- | --- | --- | --- | --- |
| 0.00 | -0.083 | 0.258 | 0.368 | 0.551 |
| 0.45 | -0.053 | 0.242 | 0.358 | 0.548 |
| 0.90 | -0.016 | 0.223 | 0.348 | 0.559 |
| 1.34 | 0.021 | 0.205 | 0.342 | 0.570 |
| 1.76 | 0.058 | 0.187 | 0.341 | 0.578 |
| 2.19 | 0.091 | 0.167 | 0.346 | 0.583 |
| 2.70 | 0.129 | 0.145 | 0.355 | 0.579 |
| 3.21 | 0.168 | 0.126 | 0.365 | 0.572 |
| 3.72 | 0.205 | 0.113 | 0.371 | 0.576 |

Hop 22 takes the ion from the site of atom 26 in cell [0 0 0] to that of atom 15. At the highest image its neighbours are Fe at 2.42, Tl at 3.08, Br at 3.39, Br at 3.45, Tl at 3.80, Tl at 3.94 Å. The tries that converged had saddles at 0.500, 0.501 and 0.498 eV.

| Path (Å) | x | y | z | Energy (eV) |
| --- | --- | --- | --- | --- |
| 0.00 | 0.636 | 0.626 | 0.864 | 0.024 |
| 0.95 | 0.641 | 0.621 | 0.865 | 0.060 |
| 1.91 | 0.638 | 0.632 | 0.868 | 0.089 |
| 2.88 | 0.639 | 0.666 | 0.867 | 0.199 |
| 3.85 | 0.650 | 0.721 | 0.859 | 0.402 |
| 4.82 | 0.671 | 0.788 | 0.856 | 0.498 |
| 5.57 | 0.687 | 0.836 | 0.861 | 0.427 |
| 6.30 | 0.707 | 0.875 | 0.870 | 0.325 |
| 7.02 | 0.727 | 0.899 | 0.880 | 0.291 |

Hop 23 takes the ion from the site of atom 11 in cell [0 0 0] to that of atom 9. At the highest image its neighbours are Tl at 2.97, Tl at 3.01, Tl at 3.06, Br at 3.64, Br at 3.71, Br at 3.81 Å. The tries that converged had saddles at 0.599, 0.598 and 0.598 eV.

| Path (Å) | x | y | z | Energy (eV) |
| --- | --- | --- | --- | --- |
| 0.00 | 0.025 | 0.833 | 0.077 | 0.024 |
| 0.58 | 0.049 | 0.827 | 0.073 | 0.045 |
| 1.17 | 0.111 | 0.822 | 0.074 | 0.286 |
| 1.76 | 0.184 | 0.823 | 0.077 | 0.524 |
| 2.34 | 0.261 | 0.823 | 0.075 | 0.598 |
| 3.06 | 0.353 | 0.825 | 0.073 | 0.477 |
| 3.76 | 0.437 | 0.825 | 0.073 | 0.282 |
| 4.47 | 0.498 | 0.811 | 0.061 | 0.102 |
| 5.18 | 0.518 | 0.807 | 0.061 | 0.074 |

Hop 24 takes the ion from the site of atom 25 in cell [0 0 0] to that of atom 22. At the highest image its neighbours are Tl at 2.98, Tl at 3.00, Tl at 3.05, Cl at 3.55, Br at 3.72, Br at 3.85 Å. The tries that converged had saddles at 0.628, 0.628 and 0.628 eV.

| Path (Å) | x | y | z | Energy (eV) |
| --- | --- | --- | --- | --- |
| 0.00 | 0.968 | 0.167 | 0.912 | 0.063 |
| 0.58 | 0.950 | 0.171 | 0.916 | 0.072 |
| 1.17 | 0.894 | 0.180 | 0.921 | 0.226 |
| 1.78 | 0.820 | 0.180 | 0.918 | 0.531 |
| 2.39 | 0.739 | 0.180 | 0.919 | 0.628 |
| 3.02 | 0.656 | 0.178 | 0.920 | 0.523 |
| 3.66 | 0.578 | 0.177 | 0.919 | 0.323 |
| 4.31 | 0.511 | 0.186 | 0.928 | 0.152 |
| 4.98 | 0.479 | 0.192 | 0.932 | 0.074 |

Hop 25 takes the ion from the site of atom 23 in cell [0 0 0] to that of atom 18. At the highest image its neighbours are Fe at 2.43, Tl at 3.08, Cl at 3.25, Br at 3.48, Tl at 3.62, Br at 4.03 Å. The tries that converged had saddles at 0.523, 0.525 and 0.528 eV.

| Path (Å) | x | y | z | Energy (eV) |
| --- | --- | --- | --- | --- |
| 0.00 | 0.361 | 0.383 | 0.119 | 0.099 |
| 0.72 | 0.359 | 0.368 | 0.116 | 0.128 |
| 1.42 | 0.352 | 0.343 | 0.118 | 0.210 |
| 2.13 | 0.338 | 0.306 | 0.125 | 0.356 |
| 2.83 | 0.314 | 0.262 | 0.134 | 0.484 |
| 3.53 | 0.287 | 0.215 | 0.139 | 0.523 |
| 4.28 | 0.274 | 0.167 | 0.132 | 0.463 |
| 5.04 | 0.262 | 0.126 | 0.120 | 0.350 |
| 5.82 | 0.236 | 0.102 | 0.112 | 0.310 |

Hop 26 takes the ion from the site of atom 28 in cell [0 0 0] to that of atom 24. At the highest image its neighbours are Tl at 3.00, Tl at 3.17, Tl at 3.60, Tl at 3.63, Br at 3.86, Sc at 3.90 Å.

| Path (Å) | x | y | z | Energy (eV) |
| --- | --- | --- | --- | --- |
| 0.00 | 0.405 | 0.363 | 0.368 | 0.576 |
| 0.61 | 0.434 | 0.357 | 0.372 | 0.585 |
| 1.23 | 0.479 | 0.343 | 0.379 | 0.642 |
| 1.85 | 0.536 | 0.322 | 0.384 | 0.777 |
| 2.47 | 0.612 | 0.309 | 0.382 | 1.122 |
| 3.10 | 0.687 | 0.307 | 0.375 | 1.287 |
| 3.80 | 0.773 | 0.300 | 0.380 | 1.121 |
| 4.49 | 0.844 | 0.296 | 0.385 | 0.772 |
| 5.16 | 0.873 | 0.293 | 0.382 | 0.725 |

Hop 27 takes the ion from the site of atom 28 in cell [1 0 0] to that of atom 24. At the highest image its neighbours are Sc at 2.54, Tl at 3.12, Br at 3.51, Br at 3.65, Br at 3.86, Tl at 3.95 Å. The tries that converged had saddles at 0.827, 0.828 and 0.823 eV.

| Path (Å) | x | y | z | Energy (eV) |
| --- | --- | --- | --- | --- |
| 0.00 | 1.356 | 0.373 | 0.364 | 0.574 |
| 0.54 | 1.319 | 0.367 | 0.362 | 0.592 |
| 1.08 | 1.270 | 0.360 | 0.359 | 0.641 |
| 1.62 | 1.212 | 0.350 | 0.358 | 0.711 |
| 2.16 | 1.146 | 0.339 | 0.360 | 0.787 |
| 2.70 | 1.079 | 0.327 | 0.364 | 0.823 |
| 3.25 | 1.015 | 0.315 | 0.370 | 0.792 |
| 3.80 | 0.961 | 0.303 | 0.375 | 0.742 |
| 4.36 | 0.923 | 0.294 | 0.379 | 0.724 |

Hop 28 takes the ion from the site of atom 23 in cell [0 0 1] to that of atom 22. At the highest image its neighbours are Fe at 2.39, Tl at 3.14, Tl at 3.32, Br at 3.37, Cl at 3.42, Br at 3.46 Å. The tries that converged had saddles at 0.421, 0.424 and 0.423 eV.

| Path (Å) | x | y | z | Energy (eV) |
| --- | --- | --- | --- | --- |
| 0.00 | 0.366 | 0.370 | 1.121 | 0.064 |
| 0.76 | 0.389 | 0.356 | 1.106 | 0.115 |
| 1.51 | 0.426 | 0.331 | 1.083 | 0.250 |
| 2.26 | 0.458 | 0.297 | 1.058 | 0.376 |
| 3.00 | 0.479 | 0.260 | 1.031 | 0.421 |
| 3.66 | 0.483 | 0.231 | 1.008 | 0.400 |
| 4.32 | 0.477 | 0.205 | 0.981 | 0.353 |
| 4.99 | 0.472 | 0.190 | 0.952 | 0.320 |
| 5.66 | 0.468 | 0.189 | 0.935 | 0.310 |

Hop 29 takes the ion from the site of atom 13 in cell [0 0 0] to that of atom 12. At the highest image its neighbours are Sc at 2.55, Tl at 3.07, Tl at 3.26, Br at 3.43, Br at 3.60, Br at 3.82 Å. The tries that converged had saddles at 0.851, 0.847 and 0.846 eV.

| Path (Å) | x | y | z | Energy (eV) |
| --- | --- | --- | --- | --- |
| 0.00 | 0.188 | 0.407 | 0.571 | 0.446 |
| 0.66 | 0.231 | 0.393 | 0.572 | 0.486 |
| 1.32 | 0.286 | 0.369 | 0.575 | 0.614 |
| 1.98 | 0.340 | 0.334 | 0.577 | 0.778 |
| 2.62 | 0.388 | 0.296 | 0.576 | 0.846 |
| 3.19 | 0.424 | 0.262 | 0.573 | 0.797 |
| 3.76 | 0.451 | 0.231 | 0.567 | 0.707 |
| 4.32 | 0.466 | 0.207 | 0.559 | 0.642 |
| 4.89 | 0.473 | 0.195 | 0.555 | 0.620 |

Hop 30 takes the ion from the site of atom 25 in cell [−1 0 −1] to that of atom 18. At the highest image its neighbours are Fe at 2.44, Tl at 3.09, Tl at 3.13, Cl at 3.26, Br at 3.33, Br at 3.75 Å. The tries that converged had saddles at 0.536, 0.535 and 0.536 eV.

| Path (Å) | x | y | z | Energy (eV) |
| --- | --- | --- | --- | --- |
| 0.00 | -0.007 | 0.169 | -0.089 | 0.099 |
| 0.81 | -0.011 | 0.160 | -0.082 | 0.139 |
| 1.61 | -0.007 | 0.141 | -0.061 | 0.262 |
| 2.40 | 0.016 | 0.121 | -0.027 | 0.442 |
| 3.18 | 0.055 | 0.107 | 0.014 | 0.535 |
| 3.88 | 0.100 | 0.100 | 0.051 | 0.442 |
| 4.57 | 0.149 | 0.098 | 0.081 | 0.272 |
| 5.26 | 0.201 | 0.100 | 0.104 | 0.126 |
| 5.96 | 0.244 | 0.102 | 0.116 | 0.073 |

Hop 31 takes the ion from the site of atom 27 in cell [0 0 0] to that of atom 20. At the highest image its neighbours are Sc at 2.56, Tl at 3.09, Tl at 3.22, Cl at 3.35, Cl at 3.47, Br at 3.92 Å. The tries that converged had saddles at 0.856, 0.859 and 0.856 eV.

| Path (Å) | x | y | z | Energy (eV) |
| --- | --- | --- | --- | --- |
| 0.00 | 0.538 | 0.807 | 0.434 | 0.611 |
| 0.54 | 0.548 | 0.795 | 0.430 | 0.633 |
| 1.08 | 0.566 | 0.771 | 0.424 | 0.709 |
| 1.63 | 0.595 | 0.742 | 0.419 | 0.808 |
| 2.18 | 0.630 | 0.709 | 0.416 | 0.856 |
| 2.83 | 0.678 | 0.670 | 0.415 | 0.779 |
| 3.49 | 0.732 | 0.634 | 0.416 | 0.607 |
| 4.15 | 0.787 | 0.609 | 0.417 | 0.474 |
| 4.81 | 0.827 | 0.594 | 0.417 | 0.434 |

Hop 32 takes the ion from the site of atom 15 in cell [−1 0 −1] to that of atom 11. At the highest image its neighbours are Fe at 2.45, Tl at 3.09, Tl at 3.09, Br at 3.31, Br at 3.36, Br at 3.76 Å. The tries that converged had saddles at 0.533, 0.531 and 0.531 eV.

| Path (Å) | x | y | z | Energy (eV) |
| --- | --- | --- | --- | --- |
| 0.00 | -0.262 | 0.899 | -0.128 | 0.073 |
| 0.74 | -0.221 | 0.909 | -0.110 | 0.124 |
| 1.47 | -0.173 | 0.914 | -0.083 | 0.257 |
| 2.19 | -0.123 | 0.911 | -0.050 | 0.434 |
| 2.93 | -0.075 | 0.901 | -0.013 | 0.531 |
| 3.69 | -0.033 | 0.884 | 0.025 | 0.439 |
| 4.46 | -0.004 | 0.863 | 0.055 | 0.262 |
| 5.24 | 0.008 | 0.842 | 0.073 | 0.126 |
| 6.04 | 0.008 | 0.829 | 0.079 | 0.079 |

Hop 33 takes the ion from the site of atom 26 in cell [0 0 −1] to that of atom 9. At the highest image its neighbours are Fe at 2.38, Tl at 3.13, Br at 3.35, Tl at 3.41, Tl at 3.42, Br at 3.46 Å. The tries that converged had saddles at 0.475, 0.473 and 0.474 eV.

| Path (Å) | x | y | z | Energy (eV) |
| --- | --- | --- | --- | --- |
| 0.00 | 0.635 | 0.629 | -0.137 | 0.026 |
| 0.75 | 0.623 | 0.640 | -0.126 | 0.069 |
| 1.49 | 0.591 | 0.661 | -0.106 | 0.202 |
| 2.22 | 0.557 | 0.690 | -0.082 | 0.353 |
| 2.94 | 0.529 | 0.722 | -0.056 | 0.448 |
| 3.65 | 0.516 | 0.751 | -0.030 | 0.473 |
| 4.49 | 0.515 | 0.784 | 0.008 | 0.420 |
| 5.35 | 0.523 | 0.807 | 0.044 | 0.331 |
| 6.21 | 0.527 | 0.814 | 0.063 | 0.295 |

Hop 34 takes the ion from the site of atom 31 in cell [1 0 0] to that of atom 10. At the highest image its neighbours are Tl at 3.00, Tl at 3.05, Tl at 3.11, Br at 3.64, Br at 3.72, Br at 3.77 Å. The tries that converged had saddles at 0.747, 0.745 and 0.749 eV.

| Path (Å) | x | y | z | Energy (eV) |
| --- | --- | --- | --- | --- |
| 0.00 | 1.259 | 0.025 | 0.740 | 0.438 |
| 0.64 | 1.222 | 0.030 | 0.735 | 0.463 |
| 1.28 | 1.173 | 0.040 | 0.727 | 0.544 |
| 1.93 | 1.127 | 0.062 | 0.710 | 0.662 |
| 2.58 | 1.089 | 0.087 | 0.683 | 0.745 |
| 3.26 | 1.060 | 0.111 | 0.651 | 0.625 |
| 3.95 | 1.041 | 0.132 | 0.619 | 0.202 |
| 4.64 | 1.001 | 0.146 | 0.596 | 0.019 |
| 5.34 | 0.994 | 0.148 | 0.591 | 0.027 |

Hop 35 takes the ion from the site of atom 26 in cell [0 0 0] to that of atom 21. At the highest image its neighbours are Tl at 2.96, Tl at 3.12, Tl at 3.24, Br at 3.73, Br at 4.13, Tl at 4.21 Å. The tries that converged had saddles at 0.618, 0.616 and 0.617 eV.

| Path (Å) | x | y | z | Energy (eV) |
| --- | --- | --- | --- | --- |
| 0.00 | 0.605 | 0.640 | 0.874 | 0.157 |
| 0.71 | 0.571 | 0.646 | 0.875 | 0.188 |
| 1.41 | 0.499 | 0.639 | 0.867 | 0.468 |
| 2.11 | 0.417 | 0.631 | 0.854 | 0.576 |
| 2.81 | 0.338 | 0.654 | 0.857 | 0.616 |
| 3.45 | 0.272 | 0.681 | 0.863 | 0.579 |
| 4.10 | 0.202 | 0.701 | 0.869 | 0.503 |
| 4.76 | 0.137 | 0.708 | 0.881 | 0.361 |
| 5.42 | 0.109 | 0.712 | 0.883 | 0.291 |

Hop 36 takes the ion from the site of atom 28 in cell [0 0 0] to that of atom 19. At the highest image its neighbours are Sc at 2.55, Tl at 3.11, Br at 3.50, Br at 3.59, Tl at 3.91, Br at 3.91 Å. The tries that converged had saddles at 0.944, 0.949 and 0.942 eV.

| Path (Å) | x | y | z | Energy (eV) |
| --- | --- | --- | --- | --- |
| 0.00 | 0.375 | 0.375 | 0.364 | 0.548 |
| 0.60 | 0.370 | 0.360 | 0.364 | 0.573 |
| 1.20 | 0.366 | 0.340 | 0.361 | 0.642 |
| 1.82 | 0.360 | 0.308 | 0.355 | 0.762 |
| 2.43 | 0.350 | 0.268 | 0.349 | 0.884 |
| 3.05 | 0.342 | 0.225 | 0.348 | 0.942 |
| 3.86 | 0.327 | 0.172 | 0.353 | 0.873 |
| 4.67 | 0.304 | 0.127 | 0.364 | 0.760 |
| 5.49 | 0.272 | 0.100 | 0.375 | 0.731 |

Hop 37 takes the ion from the site of atom 14 in cell [0 −1 0] to that of atom 10. At the highest image its neighbours are Tl at 2.98, Tl at 3.01, Tl at 3.04, Br at 3.74, Br at 3.75, Cl at 4.02 Å.

| Path (Å) | x | y | z | Energy (eV) |
| --- | --- | --- | --- | --- |
| 0.00 | 0.775 | -0.094 | 0.614 | 0.432 |
| 0.57 | 0.792 | -0.086 | 0.613 | 0.450 |
| 1.15 | 0.822 | -0.071 | 0.608 | 0.539 |
| 1.74 | 0.854 | -0.042 | 0.601 | 0.811 |
| 2.34 | 0.878 | -0.005 | 0.600 | 1.116 |
| 2.96 | 0.907 | 0.034 | 0.596 | 1.218 |
| 3.73 | 0.948 | 0.081 | 0.585 | 1.036 |
| 4.49 | 0.978 | 0.126 | 0.578 | 0.609 |
| 5.23 | 0.985 | 0.147 | 0.580 | 0.560 |

Hop 38 takes the ion from the site of atom 29 in cell [−1 0 0] to that of atom 11. At the highest image its neighbours are Tl at 2.97, Tl at 3.04, Tl at 3.08, Br at 3.60, Br at 3.72, Cl at 3.97 Å. The tries that converged had saddles at 0.379, 0.379 and 0.379 eV.

| Path (Å) | x | y | z | Energy (eV) |
| --- | --- | --- | --- | --- |
| 0.00 | -0.254 | 0.968 | 0.238 | 0.067 |
| 0.73 | -0.214 | 0.968 | 0.235 | 0.086 |
| 1.47 | -0.167 | 0.953 | 0.225 | 0.133 |
| 2.22 | -0.116 | 0.925 | 0.202 | 0.278 |
| 2.99 | -0.070 | 0.899 | 0.167 | 0.379 |
| 3.53 | -0.042 | 0.883 | 0.141 | 0.336 |
| 4.08 | -0.028 | 0.867 | 0.115 | 0.205 |
| 4.63 | -0.016 | 0.853 | 0.094 | 0.021 |
| 5.20 | 0.003 | 0.849 | 0.087 | 0.004 |

Hop 39 takes the ion from the site of atom 21 in cell [1 0 −1] to that of atom 17. At the highest image its neighbours are Fe at 2.40, Tl at 3.14, Br at 3.32, Br at 3.37, Br at 3.41, Tl at 3.53 Å. The tries that converged had saddles at 0.587, 0.587 and 0.586 eV.

| Path (Å) | x | y | z | Energy (eV) |
| --- | --- | --- | --- | --- |
| 0.00 | 1.103 | 0.725 | -0.128 | 0.160 |
| 0.72 | 1.100 | 0.704 | -0.112 | 0.222 |
| 1.44 | 1.078 | 0.676 | -0.091 | 0.375 |
| 2.17 | 1.040 | 0.648 | -0.065 | 0.531 |
| 2.89 | 0.993 | 0.623 | -0.035 | 0.586 |
| 3.65 | 0.946 | 0.607 | 0.002 | 0.515 |
| 4.40 | 0.899 | 0.598 | 0.037 | 0.341 |
| 5.16 | 0.850 | 0.592 | 0.062 | 0.199 |
| 5.91 | 0.811 | 0.590 | 0.076 | 0.155 |

Hop 40 takes the ion from the site of atom 29 in cell [0 0 0] to that of atom 27. At the highest image its neighbours are Tl at 2.98, Tl at 2.99, Tl at 3.07, Cl at 3.61, Br at 3.74, Br at 4.12 Å. The tries that converged had saddles at 0.689, 0.689 and 0.689 eV.

| Path (Å) | x | y | z | Energy (eV) |
| --- | --- | --- | --- | --- |
| 0.00 | 0.678 | 0.961 | 0.249 | 0.435 |
| 0.57 | 0.651 | 0.954 | 0.253 | 0.437 |
| 1.14 | 0.624 | 0.939 | 0.268 | 0.503 |
| 1.72 | 0.598 | 0.918 | 0.294 | 0.631 |
| 2.29 | 0.574 | 0.895 | 0.321 | 0.689 |
| 2.95 | 0.552 | 0.870 | 0.353 | 0.583 |
| 3.60 | 0.548 | 0.846 | 0.382 | 0.318 |
| 4.24 | 0.540 | 0.825 | 0.406 | 0.043 |
| 4.86 | 0.525 | 0.818 | 0.417 | 0.000 |

Hop 41 takes the ion from the site of atom 31 in cell [1 0 0] to that of atom 25. At the highest image its neighbours are Tl at 2.99, Tl at 3.03, Tl at 3.06, Br at 3.63, Br at 3.69, Br at 3.82 Å. The tries that converged had saddles at 0.443, 0.444 and 0.440 eV.

| Path (Å) | x | y | z | Energy (eV) |
| --- | --- | --- | --- | --- |
| 0.00 | 1.257 | 0.025 | 0.750 | 0.072 |
| 0.68 | 1.224 | 0.028 | 0.756 | 0.110 |
| 1.37 | 1.166 | 0.037 | 0.766 | 0.209 |
| 2.07 | 1.112 | 0.060 | 0.787 | 0.356 |
| 2.78 | 1.068 | 0.086 | 0.817 | 0.440 |
| 3.38 | 1.036 | 0.106 | 0.845 | 0.383 |
| 3.99 | 1.019 | 0.127 | 0.873 | 0.231 |
| 4.61 | 1.006 | 0.146 | 0.894 | 0.037 |
| 5.23 | 0.990 | 0.153 | 0.902 | 0.025 |

Hop 42 takes the ion from the site of atom 19 in cell [1 0 0] to that of atom 10. At the highest image its neighbours are Sc at 2.56, Tl at 3.07, Tl at 3.08, Br at 3.42, Br at 3.48, Cl at 3.69 Å. The tries that converged had saddles at 0.960, 0.958 and 0.960 eV.

| Path (Å) | x | y | z | Energy (eV) |
| --- | --- | --- | --- | --- |
| 0.00 | 1.258 | 0.096 | 0.371 | 0.440 |
| 0.78 | 1.217 | 0.086 | 0.388 | 0.485 |
| 1.55 | 1.166 | 0.078 | 0.414 | 0.626 |
| 2.32 | 1.114 | 0.080 | 0.449 | 0.839 |
| 3.10 | 1.066 | 0.091 | 0.490 | 0.958 |
| 3.83 | 1.028 | 0.109 | 0.526 | 0.864 |
| 4.56 | 1.003 | 0.131 | 0.554 | 0.703 |
| 5.30 | 0.992 | 0.152 | 0.573 | 0.589 |
| 6.04 | 0.987 | 0.167 | 0.582 | 0.549 |

Hop 43 takes the ion from the site of atom 29 in cell [0 0 0] to that of atom 9. At the highest image its neighbours are Tl at 2.98, Tl at 3.02, Tl at 3.06, Br at 3.68, Br at 3.73, Tl at 3.92 Å. The tries that converged had saddles at 0.337, 0.334 and 0.337 eV.

| Path (Å) | x | y | z | Energy (eV) |
| --- | --- | --- | --- | --- |
| 0.00 | 0.680 | 0.963 | 0.240 | 0.026 |
| 0.65 | 0.645 | 0.957 | 0.233 | 0.042 |
| 1.30 | 0.606 | 0.945 | 0.215 | 0.131 |
| 1.94 | 0.570 | 0.926 | 0.186 | 0.268 |
| 2.58 | 0.541 | 0.903 | 0.155 | 0.334 |
| 3.22 | 0.521 | 0.878 | 0.128 | 0.298 |
| 3.87 | 0.514 | 0.852 | 0.105 | 0.228 |
| 4.54 | 0.530 | 0.828 | 0.081 | 0.087 |
| 5.21 | 0.522 | 0.813 | 0.068 | 0.000 |

Hop 44 takes the ion from the site of atom 18 in cell [0 1 0] to that of atom 11. At the highest image its neighbours are Tl at 2.96, Tl at 3.00, Tl at 3.02, Br at 3.75, Br at 3.86, Br at 4.22 Å. The tries that converged had saddles at 0.495, 0.493 and 0.494 eV.

| Path (Å) | x | y | z | Energy (eV) |
| --- | --- | --- | --- | --- |
| 0.00 | 0.226 | 1.099 | 0.114 | 0.073 |
| 0.64 | 0.208 | 1.094 | 0.113 | 0.093 |
| 1.28 | 0.188 | 1.071 | 0.116 | 0.233 |
| 1.91 | 0.162 | 1.037 | 0.118 | 0.361 |
| 2.54 | 0.127 | 1.005 | 0.113 | 0.452 |
| 3.18 | 0.094 | 0.966 | 0.107 | 0.493 |
| 4.06 | 0.053 | 0.909 | 0.097 | 0.405 |
| 4.94 | 0.016 | 0.865 | 0.080 | 0.156 |
| 5.81 | 0.012 | 0.847 | 0.076 | 0.099 |

Hop 45 takes the ion from the site of atom 31 in cell [0 0 0] to that of atom 12. At the highest image its neighbours are Tl at 2.95, Tl at 3.02, Tl at 3.07, Br at 3.60, Br at 3.75, Br at 4.08 Å. The tries that converged had saddles at 0.779, 0.778 and 0.783 eV.

| Path (Å) | x | y | z | Energy (eV) |
| --- | --- | --- | --- | --- |
| 0.00 | 0.308 | 0.029 | 0.742 | 0.444 |
| 0.65 | 0.337 | 0.035 | 0.738 | 0.449 |
| 1.29 | 0.371 | 0.048 | 0.725 | 0.513 |
| 1.95 | 0.406 | 0.071 | 0.697 | 0.680 |
| 2.62 | 0.437 | 0.097 | 0.665 | 0.778 |
| 3.33 | 0.457 | 0.125 | 0.632 | 0.678 |
| 4.05 | 0.458 | 0.153 | 0.602 | 0.330 |
| 4.78 | 0.476 | 0.178 | 0.576 | 0.040 |
| 5.50 | 0.485 | 0.187 | 0.568 | 0.024 |

Hop 46 takes the ion from the site of atom 25 in cell [0 1 0] to that of atom 15. At the highest image its neighbours are Tl at 2.96, Tl at 2.99, Tl at 3.01, Br at 3.75, Br at 3.89, Br at 4.12 Å. The tries that converged had saddles at 0.501, 0.505 and 0.502 eV.

| Path (Å) | x | y | z | Energy (eV) |
| --- | --- | --- | --- | --- |
| 0.00 | 0.983 | 1.157 | 0.915 | 0.024 |
| 0.99 | 0.981 | 1.154 | 0.913 | 0.060 |
| 2.00 | 0.981 | 1.145 | 0.908 | 0.102 |
| 3.01 | 0.946 | 1.092 | 0.894 | 0.397 |
| 4.01 | 0.898 | 1.027 | 0.885 | 0.501 |
| 4.77 | 0.857 | 0.984 | 0.881 | 0.456 |
| 5.53 | 0.820 | 0.944 | 0.881 | 0.324 |
| 6.28 | 0.781 | 0.913 | 0.880 | 0.111 |
| 7.01 | 0.753 | 0.904 | 0.879 | 0.082 |

Hop 47 takes the ion from the site of atom 30 in cell [0 0 0] to that of atom 9. At the highest image its neighbours are Tl at 2.99, Tl at 3.01, Tl at 3.03, Br at 3.69, Br at 3.72, Br at 3.99 Å. The tries that converged had saddles at 0.533, 0.532 and 0.532 eV.

| Path (Å) | x | y | z | Energy (eV) |
| --- | --- | --- | --- | --- |
| 0.00 | 0.316 | 0.655 | 0.240 | 0.024 |
| 0.56 | 0.339 | 0.656 | 0.235 | 0.034 |
| 1.12 | 0.375 | 0.672 | 0.221 | 0.126 |
| 1.69 | 0.405 | 0.695 | 0.200 | 0.296 |
| 2.27 | 0.433 | 0.719 | 0.175 | 0.455 |
| 2.85 | 0.458 | 0.744 | 0.149 | 0.532 |
| 3.59 | 0.487 | 0.775 | 0.116 | 0.465 |
| 4.34 | 0.520 | 0.786 | 0.084 | 0.242 |
| 5.09 | 0.525 | 0.801 | 0.067 | 0.163 |

Hop 48 takes the ion from the site of atom 32 in cell [0 0 0] to that of atom 12. At the highest image its neighbours are Tl at 3.00, Tl at 3.02, Tl at 3.04, Br at 3.71, Br at 3.75, Sc at 4.13 Å. The tries that converged had saddles at 0.869, 0.869 and 0.871 eV.

| Path (Å) | x | y | z | Energy (eV) |
| --- | --- | --- | --- | --- |
| 0.00 | 0.687 | 0.347 | 0.741 | 0.445 |
| 0.64 | 0.653 | 0.343 | 0.734 | 0.463 |
| 1.27 | 0.611 | 0.322 | 0.715 | 0.599 |
| 1.89 | 0.578 | 0.297 | 0.690 | 0.779 |
| 2.52 | 0.547 | 0.273 | 0.662 | 0.869 |
| 3.14 | 0.515 | 0.253 | 0.633 | 0.763 |
| 3.77 | 0.487 | 0.236 | 0.604 | 0.392 |
| 4.42 | 0.486 | 0.212 | 0.581 | 0.191 |
| 5.07 | 0.484 | 0.196 | 0.568 | 0.149 |

Hop 49 takes the ion from the site of atom 31 in cell [0 0 0] to that of atom 22. At the highest image its neighbours are Tl at 2.95, Tl at 2.99, Tl at 3.04, Br at 3.63, Br at 3.73, Br at 4.12 Å. The tries that converged had saddles at 0.441, 0.438 and 0.442 eV.

| Path (Å) | x | y | z | Energy (eV) |
| --- | --- | --- | --- | --- |
| 0.00 | 0.310 | 0.030 | 0.747 | 0.063 |
| 0.66 | 0.337 | 0.037 | 0.752 | 0.075 |
| 1.31 | 0.368 | 0.053 | 0.766 | 0.156 |
| 1.98 | 0.402 | 0.077 | 0.795 | 0.336 |
| 2.66 | 0.433 | 0.103 | 0.828 | 0.438 |
| 3.38 | 0.460 | 0.130 | 0.860 | 0.369 |
| 4.10 | 0.472 | 0.157 | 0.889 | 0.240 |
| 4.85 | 0.460 | 0.181 | 0.915 | 0.046 |
| 5.61 | 0.471 | 0.189 | 0.923 | 0.025 |

Hop 50 takes the ion from the site of atom 28 in cell [0 0 0] to that of atom 12. At the highest image its neighbours are Sc at 2.51, Tl at 3.12, Br at 3.38, Tl at 3.38, Br at 3.43, Tl at 3.46 Å. The tries that converged had saddles at 0.974, 0.970 and 0.971 eV.

| Path (Å) | x | y | z | Energy (eV) |
| --- | --- | --- | --- | --- |
| 0.00 | 0.375 | 0.373 | 0.359 | 0.445 |
| 0.70 | 0.385 | 0.363 | 0.368 | 0.472 |
| 1.40 | 0.415 | 0.346 | 0.386 | 0.596 |
| 2.10 | 0.448 | 0.320 | 0.408 | 0.774 |
| 2.81 | 0.478 | 0.287 | 0.433 | 0.925 |
| 3.52 | 0.497 | 0.256 | 0.460 | 0.970 |
| 4.46 | 0.500 | 0.219 | 0.501 | 0.896 |
| 5.41 | 0.489 | 0.193 | 0.544 | 0.771 |
| 6.35 | 0.483 | 0.185 | 0.566 | 0.727 |

Hop 51 takes the ion from the site of atom 28 in cell [0 0 0] to that of atom 23. At the highest image its neighbours are Tl at 2.98, Tl at 3.03, Tl at 3.52, Br at 3.68, Tl at 3.93, Tl at 4.28 Å. The tries that converged had saddles at 1.054, 1.054 and 1.054 eV.

| Path (Å) | x | y | z | Energy (eV) |
| --- | --- | --- | --- | --- |
| 0.00 | 0.377 | 0.372 | 0.361 | 0.310 |
| 0.78 | 0.366 | 0.371 | 0.348 | 0.345 |
| 1.56 | 0.379 | 0.388 | 0.311 | 0.785 |
| 2.35 | 0.406 | 0.409 | 0.272 | 1.018 |
| 3.12 | 0.425 | 0.420 | 0.226 | 1.054 |
| 3.78 | 0.414 | 0.409 | 0.190 | 1.042 |
| 4.44 | 0.392 | 0.391 | 0.157 | 0.981 |
| 5.11 | 0.367 | 0.370 | 0.131 | 0.768 |
| 5.79 | 0.370 | 0.368 | 0.119 | 0.726 |

Hop 52 takes the ion from the site of atom 24 in cell [−1 0 0] to that of atom 13. At the highest image its neighbours are Sc at 2.52, Tl at 3.12, Br at 3.35, Br at 3.42, Br at 3.51, Tl at 3.57 Å.

| Path (Å) | x | y | z | Energy (eV) |
| --- | --- | --- | --- | --- |
| 0.00 | -0.113 | 0.280 | 0.370 | 0.620 |
| 0.75 | -0.112 | 0.295 | 0.384 | 0.673 |
| 1.50 | -0.094 | 0.322 | 0.407 | 0.831 |
| 2.26 | -0.058 | 0.352 | 0.433 | 1.036 |
| 3.02 | -0.008 | 0.379 | 0.465 | 1.131 |
| 3.78 | 0.041 | 0.396 | 0.502 | 1.036 |
| 4.54 | 0.089 | 0.406 | 0.537 | 0.812 |
| 5.30 | 0.140 | 0.412 | 0.563 | 0.634 |
| 6.06 | 0.188 | 0.417 | 0.578 | 0.575 |

Hop 53 takes the ion from the site of atom 30 in cell [0 0 0] to that of atom 27. At the highest image its neighbours are Tl at 2.98, Tl at 3.02, Tl at 3.03, Cl at 3.69, Br at 3.83, Br at 4.02 Å. The tries that converged had saddles at 0.848, 0.842 and 0.843 eV.

| Path (Å) | x | y | z | Energy (eV) |
| --- | --- | --- | --- | --- |
| 0.00 | 0.304 | 0.657 | 0.247 | 0.434 |
| 0.64 | 0.340 | 0.661 | 0.257 | 0.461 |
| 1.28 | 0.380 | 0.683 | 0.277 | 0.603 |
| 1.91 | 0.412 | 0.708 | 0.302 | 0.767 |
| 2.54 | 0.443 | 0.734 | 0.330 | 0.842 |
| 3.18 | 0.477 | 0.756 | 0.359 | 0.745 |
| 3.81 | 0.510 | 0.772 | 0.387 | 0.424 |
| 4.42 | 0.521 | 0.794 | 0.410 | 0.195 |
| 5.02 | 0.523 | 0.806 | 0.422 | 0.165 |

Hop 54 takes the ion from the site of atom 32 in cell [0 0 0] to that of atom 22. At the highest image its neighbours are Tl at 2.98, Tl at 3.00, Tl at 3.02, Br at 3.68, Br at 3.72, Br at 4.07 Å. The tries that converged had saddles at 0.575, 0.576 and 0.574 eV.

| Path (Å) | x | y | z | Energy (eV) |
| --- | --- | --- | --- | --- |
| 0.00 | 0.686 | 0.346 | 0.748 | 0.061 |
| 0.56 | 0.661 | 0.345 | 0.753 | 0.069 |
| 1.12 | 0.624 | 0.330 | 0.767 | 0.156 |
| 1.70 | 0.593 | 0.308 | 0.788 | 0.329 |
| 2.28 | 0.564 | 0.284 | 0.813 | 0.496 |
| 2.88 | 0.537 | 0.258 | 0.840 | 0.574 |
| 3.66 | 0.506 | 0.226 | 0.875 | 0.479 |
| 4.45 | 0.473 | 0.211 | 0.909 | 0.226 |
| 5.23 | 0.470 | 0.196 | 0.926 | 0.150 |

Hop 55 takes the ion from the site of atom 20 in cell [−1 0 0] to that of atom 13. At the highest image its neighbours are Tl at 3.09, Tl at 3.09, Sc at 3.38, Sc at 3.38, Cl at 3.66, Cl at 3.67 Å.

| Path (Å) | x | y | z | Energy (eV) |
| --- | --- | --- | --- | --- |
| 0.00 | -0.146 | 0.580 | 0.418 | 0.620 |
| 0.73 | -0.122 | 0.572 | 0.428 | 0.647 |
| 1.45 | -0.085 | 0.556 | 0.449 | 0.791 |
| 2.15 | -0.044 | 0.534 | 0.474 | 1.052 |
| 2.87 | -0.001 | 0.498 | 0.488 | 1.348 |
| 3.62 | 0.046 | 0.462 | 0.507 | 1.041 |
| 4.38 | 0.091 | 0.441 | 0.536 | 0.772 |
| 5.13 | 0.131 | 0.426 | 0.558 | 0.634 |
| 5.87 | 0.154 | 0.419 | 0.568 | 0.612 |

Hop 56 takes the ion from the site of atom 24 in cell [0 0 0] to that of atom 20. At the highest image its neighbours are Sc at 3.16, Tl at 3.28, Tl at 3.30, Sc at 3.31, Tl at 3.37, Br at 3.67 Å. The tries that converged had saddles at 0.984, 0.994 and 0.992 eV.

| Path (Å) | x | y | z | Energy (eV) |
| --- | --- | --- | --- | --- |
| 0.00 | 0.886 | 0.292 | 0.378 | 0.614 |
| 1.14 | 0.881 | 0.332 | 0.382 | 0.671 |
| 2.29 | 0.892 | 0.383 | 0.393 | 0.809 |
| 3.44 | 0.914 | 0.434 | 0.409 | 0.855 |
| 4.60 | 0.923 | 0.472 | 0.422 | 0.852 |
| 5.75 | 0.916 | 0.520 | 0.433 | 0.984 |
| 7.17 | 0.859 | 0.573 | 0.421 | 0.598 |
| 8.59 | 0.849 | 0.580 | 0.416 | 0.580 |
| 10.01 | 0.851 | 0.581 | 0.415 | 0.574 |

Hop 57 takes the ion from the site of atom 17 in cell [−1 0 1] to that of atom 16. At the highest image its neighbours are Tl at 2.96, Tl at 2.98, Br at 3.62, Tl at 3.67, Fe at 3.69, Cl at 3.71 Å. The tries that converged had saddles at 0.831, 0.833 and 0.829 eV.

| Path (Å) | x | y | z | Energy (eV) |
| --- | --- | --- | --- | --- |
| 0.00 | -0.153 | 0.586 | 1.065 | 0.142 |
| 0.76 | -0.136 | 0.582 | 1.057 | 0.159 |
| 1.51 | -0.092 | 0.559 | 1.039 | 0.385 |
| 2.28 | -0.046 | 0.520 | 1.026 | 0.690 |
| 3.05 | 0.003 | 0.488 | 0.995 | 0.829 |
| 3.80 | 0.049 | 0.454 | 0.973 | 0.672 |
| 4.55 | 0.096 | 0.428 | 0.950 | 0.321 |
| 5.29 | 0.138 | 0.416 | 0.927 | 0.167 |
| 6.04 | 0.153 | 0.414 | 0.920 | 0.158 |

Hop 58 takes the ion from the site of atom 29 in cell [0 −1 0] to that of atom 19. At the highest image its neighbours are Tl at 2.99, Tl at 3.00, Tl at 3.02, Br at 3.67, Br at 3.72, Br at 4.01 Å. The tries that converged had saddles at 0.874, 0.875 and 0.878 eV.

| Path (Å) | x | y | z | Energy (eV) |
| --- | --- | --- | --- | --- |
| 0.00 | 0.672 | -0.026 | 0.244 | 0.545 |
| 0.66 | 0.635 | -0.020 | 0.249 | 0.549 |
| 1.31 | 0.588 | -0.007 | 0.261 | 0.633 |
| 1.96 | 0.531 | 0.014 | 0.280 | 0.799 |
| 2.59 | 0.475 | 0.034 | 0.304 | 0.874 |
| 3.38 | 0.408 | 0.056 | 0.332 | 0.721 |
| 4.16 | 0.347 | 0.081 | 0.355 | 0.293 |
| 4.92 | 0.289 | 0.089 | 0.369 | 0.027 |
| 5.67 | 0.255 | 0.090 | 0.373 | 0.006 |

Hop 59 takes the ion from the site of atom 21 in cell [0 0 0] to that of atom 16. At the highest image its neighbours are Tl at 3.03, Tl at 3.13, Fe at 3.22, Tl at 3.25, Br at 3.64, Br at 3.74 Å. The tries that converged had saddles at 0.569 and 0.557 eV.

| Path (Å) | x | y | z | Energy (eV) |
| --- | --- | --- | --- | --- |
| 0.00 | 0.100 | 0.711 | 0.880 | 0.147 |
| 1.12 | 0.103 | 0.679 | 0.883 | 0.183 |
| 2.24 | 0.095 | 0.630 | 0.894 | 0.327 |
| 3.37 | 0.077 | 0.580 | 0.908 | 0.414 |
| 4.50 | 0.094 | 0.522 | 0.908 | 0.557 |
| 5.58 | 0.147 | 0.467 | 0.894 | 0.317 |
| 6.66 | 0.165 | 0.443 | 0.898 | 0.272 |
| 7.74 | 0.158 | 0.415 | 0.919 | 0.171 |
| 8.82 | 0.154 | 0.413 | 0.917 | 0.156 |

Hop 60 takes the ion from the site of atom 32 in cell [0 0 0] to that of atom 25. At the highest image its neighbours are Tl at 2.96, Tl at 3.02, Tl at 3.10, Br at 3.52, Br at 3.57, Fe at 3.98 Å. The tries that converged had saddles at 0.637, 0.637 and 0.637 eV.

| Path (Å) | x | y | z | Energy (eV) |
| --- | --- | --- | --- | --- |
| 0.00 | 0.717 | 0.347 | 0.746 | 0.075 |
| 0.62 | 0.754 | 0.340 | 0.750 | 0.097 |
| 1.24 | 0.789 | 0.326 | 0.758 | 0.172 |
| 1.87 | 0.830 | 0.302 | 0.778 | 0.347 |
| 2.50 | 0.863 | 0.273 | 0.802 | 0.543 |
| 3.13 | 0.893 | 0.242 | 0.827 | 0.637 |
| 3.92 | 0.928 | 0.206 | 0.860 | 0.539 |
| 4.72 | 0.968 | 0.187 | 0.892 | 0.244 |
| 5.50 | 0.984 | 0.164 | 0.907 | 0.150 |

Hop 61 takes the ion from the site of atom 15 in cell [0 0 0] to that of atom 14. At the highest image its neighbours are Tl at 2.95, Tl at 2.99, Br at 3.63, Fe at 3.90, Br at 3.94, Br at 4.07 Å. The tries that converged had saddles at 0.997, 1.001 and 1.004 eV.

| Path (Å) | x | y | z | Energy (eV) |
| --- | --- | --- | --- | --- |
| 0.00 | 0.747 | 0.901 | 0.875 | 0.548 |
| 0.83 | 0.780 | 0.892 | 0.855 | 0.622 |
| 1.64 | 0.803 | 0.890 | 0.819 | 0.910 |
| 2.44 | 0.820 | 0.891 | 0.775 | 0.997 |
| 3.17 | 0.827 | 0.885 | 0.734 | 0.923 |
| 3.90 | 0.828 | 0.877 | 0.695 | 0.633 |
| 4.64 | 0.819 | 0.881 | 0.659 | 0.247 |
| 5.38 | 0.791 | 0.893 | 0.636 | 0.114 |
| 6.13 | 0.762 | 0.901 | 0.619 | 0.070 |

Hop 62 takes the ion from the site of atom 32 in cell [0 0 0] to that of atom 10. At the highest image its neighbours are Tl at 3.01, Tl at 3.04, Tl at 3.11, Br at 3.51, Br at 3.56, Sc at 3.94 Å. The tries that converged had saddles at 0.925, 0.924 and 0.932 eV.

| Path (Å) | x | y | z | Energy (eV) |
| --- | --- | --- | --- | --- |
| 0.00 | 0.711 | 0.349 | 0.744 | 0.437 |
| 0.72 | 0.764 | 0.338 | 0.739 | 0.464 |
| 1.44 | 0.813 | 0.319 | 0.724 | 0.581 |
| 2.16 | 0.859 | 0.290 | 0.697 | 0.798 |
| 2.89 | 0.898 | 0.257 | 0.668 | 0.924 |
| 3.55 | 0.932 | 0.236 | 0.640 | 0.763 |
| 4.21 | 0.960 | 0.210 | 0.613 | 0.366 |
| 4.86 | 0.977 | 0.178 | 0.596 | 0.182 |
| 5.50 | 0.987 | 0.160 | 0.585 | 0.153 |

Hop 63 takes the ion from the site of atom 31 in cell [0 1 0] to that of atom 15. At the highest image its neighbours are Tl at 2.99, Tl at 2.99, Tl at 3.02, Br at 3.72, Br at 3.73, Br at 3.88 Å. The tries that converged had saddles at 0.472, 0.474 and 0.474 eV.

| Path (Å) | x | y | z | Energy (eV) |
| --- | --- | --- | --- | --- |
| 0.00 | 0.311 | 1.019 | 0.745 | 0.079 |
| 0.79 | 0.346 | 1.017 | 0.749 | 0.078 |
| 1.57 | 0.391 | 1.007 | 0.759 | 0.152 |
| 2.36 | 0.456 | 0.986 | 0.782 | 0.354 |
| 3.14 | 0.526 | 0.965 | 0.813 | 0.472 |
| 4.01 | 0.602 | 0.943 | 0.842 | 0.372 |
| 4.86 | 0.673 | 0.918 | 0.862 | 0.205 |
| 5.70 | 0.729 | 0.906 | 0.873 | 0.020 |
| 6.52 | 0.743 | 0.906 | 0.875 | 0.024 |

Hop 64 takes the ion from the site of atom 19 in cell [0 0 0] to that of atom 18. At the highest image its neighbours are Tl at 2.95, Tl at 3.02, Cl at 3.69, Br at 3.85, Br at 3.96, Tl at 4.09 Å. The tries that converged had saddles at 0.979, 0.979 and 0.979 eV.

| Path (Å) | x | y | z | Energy (eV) |
| --- | --- | --- | --- | --- |
| 0.00 | 0.257 | 0.096 | 0.371 | 0.099 |
| 0.69 | 0.228 | 0.102 | 0.355 | 0.147 |
| 1.36 | 0.198 | 0.114 | 0.332 | 0.285 |
| 2.02 | 0.181 | 0.121 | 0.299 | 0.634 |
| 2.65 | 0.173 | 0.115 | 0.265 | 0.914 |
| 3.28 | 0.164 | 0.111 | 0.230 | 0.979 |
| 4.21 | 0.176 | 0.105 | 0.179 | 0.908 |
| 5.15 | 0.196 | 0.113 | 0.136 | 0.630 |
| 6.08 | 0.237 | 0.104 | 0.117 | 0.549 |

Hop 65 takes the ion from the site of atom 30 in cell [0 0 0] to that of atom 11. At the highest image its neighbours are Tl at 2.95, Tl at 3.01, Tl at 3.12, Br at 3.53, Br at 3.53, Fe at 4.01 Å. The tries that converged had saddles at 0.632, 0.630 and 0.633 eV.

| Path (Å) | x | y | z | Energy (eV) |
| --- | --- | --- | --- | --- |
| 0.00 | 0.287 | 0.652 | 0.243 | 0.075 |
| 0.64 | 0.242 | 0.660 | 0.239 | 0.085 |
| 1.29 | 0.206 | 0.674 | 0.232 | 0.149 |
| 1.95 | 0.160 | 0.699 | 0.212 | 0.324 |
| 2.61 | 0.124 | 0.729 | 0.186 | 0.530 |
| 3.29 | 0.093 | 0.762 | 0.159 | 0.630 |
| 4.13 | 0.059 | 0.800 | 0.125 | 0.530 |
| 4.97 | 0.021 | 0.818 | 0.092 | 0.240 |
| 5.79 | 0.009 | 0.837 | 0.080 | 0.164 |

Hop 66 takes the ion from the site of atom 31 in cell [0 1 0] to that of atom 14. At the highest image its neighbours are Tl at 2.99, Tl at 3.01, Tl at 3.04, Br at 3.72, Br at 3.77, Br at 4.01 Å. The tries that converged had saddles at 0.910, 0.909 and 0.910 eV.

| Path (Å) | x | y | z | Energy (eV) |
| --- | --- | --- | --- | --- |
| 0.00 | 0.302 | 1.019 | 0.745 | 0.574 |
| 0.85 | 0.334 | 1.018 | 0.742 | 0.556 |
| 1.70 | 0.381 | 1.005 | 0.732 | 0.618 |
| 2.53 | 0.449 | 0.980 | 0.712 | 0.791 |
| 3.35 | 0.525 | 0.957 | 0.682 | 0.909 |
| 4.17 | 0.600 | 0.937 | 0.653 | 0.753 |
| 4.99 | 0.668 | 0.913 | 0.630 | 0.282 |
| 5.81 | 0.731 | 0.908 | 0.619 | 0.034 |
| 6.63 | 0.760 | 0.907 | 0.618 | 0.021 |

Hop 67 takes the ion from the site of atom 30 in cell [1 0 0] to that of atom 20. At the highest image its neighbours are Tl at 3.03, Tl at 3.12, Tl at 3.13, Cl at 3.54, Tl at 3.74, Sc at 4.06 Å. The tries that converged had saddles at 0.918, 0.917 and 0.919 eV.

| Path (Å) | x | y | z | Energy (eV) |
| --- | --- | --- | --- | --- |
| 0.00 | 1.296 | 0.649 | 0.243 | 0.614 |
| 0.70 | 1.242 | 0.650 | 0.249 | 0.638 |
| 1.40 | 1.194 | 0.651 | 0.263 | 0.711 |
| 2.10 | 1.139 | 0.651 | 0.289 | 0.835 |
| 2.80 | 1.080 | 0.645 | 0.320 | 0.917 |
| 3.56 | 1.020 | 0.639 | 0.354 | 0.761 |
| 4.33 | 0.955 | 0.624 | 0.385 | 0.377 |
| 5.10 | 0.899 | 0.602 | 0.403 | 0.211 |
| 5.89 | 0.855 | 0.588 | 0.411 | 0.164 |

Hop 68 takes the ion from the site of atom 24 in cell [0 0 0] to that of atom 12. At the highest image its neighbours are Tl at 3.04, Tl at 3.15, Tl at 3.26, Sc at 3.33, Br at 3.44, Br at 3.65 Å.

| Path (Å) | x | y | z | Energy (eV) |
| --- | --- | --- | --- | --- |
| 0.00 | 0.880 | 0.288 | 0.380 | 0.446 |
| 1.08 | 0.854 | 0.283 | 0.393 | 0.492 |
| 2.17 | 0.795 | 0.270 | 0.419 | 0.806 |
| 3.25 | 0.679 | 0.256 | 0.435 | 1.427 |
| 4.07 | 0.599 | 0.243 | 0.459 | 1.158 |
| 4.87 | 0.554 | 0.223 | 0.492 | 0.971 |
| 5.68 | 0.517 | 0.205 | 0.526 | 0.757 |
| 6.51 | 0.490 | 0.191 | 0.552 | 0.603 |
| 7.35 | 0.481 | 0.187 | 0.563 | 0.576 |

Hop 69 takes the ion from the site of atom 30 in cell [0 0 0] to that of atom 28. At the highest image its neighbours are Tl at 3.04, Tl at 3.09, Br at 3.49, Br at 3.82, Tl at 3.87, Tl at 3.98 Å. The tries that converged had saddles at 1.092, 1.094 and 1.100 eV.

| Path (Å) | x | y | z | Energy (eV) |
| --- | --- | --- | --- | --- |
| 0.00 | 0.290 | 0.649 | 0.241 | 0.726 |
| 0.75 | 0.347 | 0.624 | 0.244 | 0.763 |
| 1.49 | 0.401 | 0.584 | 0.250 | 0.885 |
| 2.22 | 0.444 | 0.540 | 0.264 | 1.021 |
| 2.95 | 0.462 | 0.496 | 0.284 | 1.092 |
| 3.65 | 0.450 | 0.454 | 0.307 | 1.011 |
| 4.35 | 0.421 | 0.419 | 0.331 | 0.768 |
| 5.06 | 0.392 | 0.387 | 0.356 | 0.261 |
| 5.78 | 0.385 | 0.371 | 0.365 | 0.164 |

Hop 70 takes the ion from the site of atom 27 in cell [0 −1 0] to that of atom 19. At the highest image its neighbours are Tl at 2.97, Tl at 2.98, Tl at 3.10, Cl at 3.55, Br at 3.72, Br at 3.88 Å.

| Path (Å) | x | y | z | Energy (eV) |
| --- | --- | --- | --- | --- |
| 0.00 | 0.527 | -0.187 | 0.430 | 0.547 |
| 0.92 | 0.522 | -0.177 | 0.425 | 0.608 |
| 1.84 | 0.517 | -0.155 | 0.414 | 0.811 |
| 2.77 | 0.479 | -0.105 | 0.394 | 1.292 |
| 3.69 | 0.437 | -0.046 | 0.385 | 1.482 |
| 4.66 | 0.385 | 0.015 | 0.379 | 1.282 |
| 5.63 | 0.326 | 0.067 | 0.384 | 0.741 |
| 6.59 | 0.286 | 0.086 | 0.380 | 0.509 |
| 7.56 | 0.253 | 0.095 | 0.375 | 0.434 |

Hop 71 takes the ion from the site of atom 29 in cell [0 −1 0] to that of atom 18. At the highest image its neighbours are Tl at 3.01, Tl at 3.03, Tl at 3.03, Br at 3.60, Br at 3.72, Tl at 3.91 Å. The tries that converged had saddles at 0.494, 0.495 and 0.494 eV.

| Path (Å) | x | y | z | Energy (eV) |
| --- | --- | --- | --- | --- |
| 0.00 | 0.689 | -0.026 | 0.244 | 0.098 |
| 0.72 | 0.651 | -0.023 | 0.239 | 0.110 |
| 1.44 | 0.599 | -0.016 | 0.227 | 0.188 |
| 2.17 | 0.532 | 0.000 | 0.203 | 0.381 |
| 2.90 | 0.465 | 0.019 | 0.175 | 0.494 |
| 3.66 | 0.397 | 0.040 | 0.150 | 0.421 |
| 4.44 | 0.329 | 0.064 | 0.133 | 0.280 |
| 5.24 | 0.273 | 0.092 | 0.118 | 0.058 |
| 6.04 | 0.234 | 0.097 | 0.115 | 0.004 |

Hop 72 takes the ion from the site of atom 32 in cell [−1 0 0] to that of atom 16. At the highest image its neighbours are Tl at 3.01, Tl at 3.01, Tl at 3.05, Br at 3.59, Fe at 4.15, Br at 4.26 Å. The tries that converged had saddles at 0.603, 0.604 and 0.604 eV.

| Path (Å) | x | y | z | Energy (eV) |
| --- | --- | --- | --- | --- |
| 0.00 | -0.300 | 0.352 | 0.746 | 0.142 |
| 0.78 | -0.233 | 0.351 | 0.751 | 0.169 |
| 1.55 | -0.172 | 0.355 | 0.766 | 0.284 |
| 2.32 | -0.104 | 0.366 | 0.796 | 0.491 |
| 3.11 | -0.031 | 0.383 | 0.828 | 0.603 |
| 3.78 | 0.031 | 0.400 | 0.854 | 0.534 |
| 4.45 | 0.088 | 0.411 | 0.880 | 0.382 |
| 5.13 | 0.126 | 0.404 | 0.905 | 0.209 |
| 5.82 | 0.157 | 0.411 | 0.914 | 0.152 |

Hop 73 takes the ion from the site of atom 32 in cell [−1 0 0] to that of atom 13. At the highest image its neighbours are Tl at 3.02, Tl at 3.05, Tl at 3.11, Br at 3.57, Tl at 4.13, Sc at 4.14 Å. The tries that converged had saddles at 1.016, 1.017 and 1.017 eV.

| Path (Å) | x | y | z | Energy (eV) |
| --- | --- | --- | --- | --- |
| 0.00 | -0.316 | 0.354 | 0.746 | 0.622 |
| 0.76 | -0.254 | 0.351 | 0.741 | 0.654 |
| 1.51 | -0.195 | 0.353 | 0.726 | 0.743 |
| 2.27 | -0.130 | 0.357 | 0.699 | 0.915 |
| 3.03 | -0.063 | 0.368 | 0.666 | 1.016 |
| 3.80 | 0.001 | 0.374 | 0.632 | 0.847 |
| 4.57 | 0.064 | 0.383 | 0.599 | 0.401 |
| 5.34 | 0.121 | 0.403 | 0.582 | 0.200 |
| 6.10 | 0.161 | 0.414 | 0.575 | 0.150 |

Hop 74 takes the ion from the site of atom 21 in cell [0 0 −1] to that of atom 9. At the highest image its neighbours are Tl at 2.97, Tl at 3.05, Tl at 3.15, Fe at 3.35, Br at 3.43, Br at 3.57 Å. The tries that converged had saddles at 1.000, 1.000 and 1.000 eV.

| Path (Å) | x | y | z | Energy (eV) |
| --- | --- | --- | --- | --- |
| 0.00 | 0.106 | 0.714 | -0.119 | 0.024 |
| 0.89 | 0.125 | 0.721 | -0.110 | 0.079 |
| 1.78 | 0.179 | 0.728 | -0.102 | 0.417 |
| 2.67 | 0.273 | 0.739 | -0.092 | 0.790 |
| 3.56 | 0.362 | 0.754 | -0.066 | 1.000 |
| 4.53 | 0.451 | 0.771 | -0.032 | 0.661 |
| 5.49 | 0.491 | 0.793 | 0.007 | 0.412 |
| 6.44 | 0.516 | 0.805 | 0.040 | 0.217 |
| 7.38 | 0.526 | 0.808 | 0.061 | 0.155 |

Hop 75 takes the ion from the site of atom 30 in cell [1 0 0] to that of atom 17. At the highest image its neighbours are Tl at 2.99, Tl at 3.01, Tl at 3.07, Br at 3.55, Fe at 4.08, Br at 4.27 Å. The tries that converged had saddles at 0.675, 0.677 and 0.674 eV.

| Path (Å) | x | y | z | Energy (eV) |
| --- | --- | --- | --- | --- |
| 0.00 | 1.298 | 0.650 | 0.244 | 0.161 |
| 0.81 | 1.239 | 0.650 | 0.238 | 0.189 |
| 1.62 | 1.176 | 0.647 | 0.221 | 0.320 |
| 2.43 | 1.108 | 0.637 | 0.189 | 0.551 |
| 3.26 | 1.032 | 0.620 | 0.155 | 0.674 |
| 3.96 | 0.968 | 0.605 | 0.126 | 0.595 |
| 4.66 | 0.917 | 0.606 | 0.096 | 0.401 |
| 5.37 | 0.871 | 0.599 | 0.076 | 0.203 |
| 6.09 | 0.840 | 0.590 | 0.070 | 0.165 |

Hop 76 takes the ion from the site of atom 32 in cell [0 0 0] to that of atom 26. At the highest image its neighbours are Tl at 3.06, Tl at 3.17, Cl at 3.47, Tl at 3.57, Br at 3.77, Tl at 3.88 Å. The tries that converged had saddles at 0.597, 0.595 and 0.594 eV.

| Path (Å) | x | y | z | Energy (eV) |
| --- | --- | --- | --- | --- |
| 0.00 | 0.710 | 0.352 | 0.741 | 0.288 |
| 0.77 | 0.650 | 0.375 | 0.743 | 0.322 |
| 1.53 | 0.593 | 0.417 | 0.748 | 0.425 |
| 2.27 | 0.546 | 0.460 | 0.758 | 0.533 |
| 3.01 | 0.522 | 0.505 | 0.778 | 0.594 |
| 3.77 | 0.529 | 0.546 | 0.805 | 0.555 |
| 4.53 | 0.558 | 0.581 | 0.832 | 0.485 |
| 5.30 | 0.596 | 0.615 | 0.857 | 0.320 |
| 6.07 | 0.616 | 0.636 | 0.871 | 0.150 |

Hop 77 takes the ion from the site of atom 14 in cell [0 −1 0] to that of atom 12. At the highest image its neighbours are Tl at 2.95, Tl at 2.96, Tl at 3.07, Br at 3.46, Br at 3.70, Br at 3.77 Å.

| Path (Å) | x | y | z | Energy (eV) |
| --- | --- | --- | --- | --- |
| 0.00 | 0.763 | -0.098 | 0.616 | 0.448 |
| 0.89 | 0.731 | -0.087 | 0.609 | 0.490 |
| 1.77 | 0.670 | -0.054 | 0.604 | 0.899 |
| 2.65 | 0.615 | -0.005 | 0.602 | 1.391 |
| 3.53 | 0.566 | 0.049 | 0.592 | 1.592 |
| 4.45 | 0.521 | 0.107 | 0.581 | 1.364 |
| 5.37 | 0.489 | 0.161 | 0.566 | 0.731 |
| 6.31 | 0.484 | 0.183 | 0.561 | 0.582 |
| 7.25 | 0.477 | 0.191 | 0.560 | 0.549 |

Hop 78 takes the ion from the site of atom 30 in cell [0 0 0] to that of atom 23. At the highest image its neighbours are Tl at 3.10, Tl at 3.11, Br at 3.48, Br at 3.71, Tl at 3.76, Tl at 3.77 Å. The tries that converged had saddles at 0.721, 0.713 and 0.717 eV.

| Path (Å) | x | y | z | Energy (eV) |
| --- | --- | --- | --- | --- |
| 0.00 | 0.291 | 0.651 | 0.246 | 0.310 |
| 0.76 | 0.342 | 0.631 | 0.243 | 0.339 |
| 1.53 | 0.401 | 0.592 | 0.237 | 0.472 |
| 2.30 | 0.453 | 0.549 | 0.224 | 0.625 |
| 3.08 | 0.485 | 0.504 | 0.202 | 0.713 |
| 3.88 | 0.480 | 0.458 | 0.175 | 0.643 |
| 4.68 | 0.446 | 0.420 | 0.148 | 0.529 |
| 5.49 | 0.401 | 0.384 | 0.124 | 0.300 |
| 6.31 | 0.383 | 0.365 | 0.114 | 0.164 |

Hop 79 takes the ion from the site of atom 22 in cell [0 1 0] to that of atom 15. At the highest image its neighbours are Tl at 2.95, Tl at 2.97, Tl at 3.01, Br at 3.46, Br at 3.69, Br at 3.71 Å. The tries that converged had saddles at 0.867, 0.867 and 0.863 eV.

| Path (Å) | x | y | z | Energy (eV) |
| --- | --- | --- | --- | --- |
| 0.00 | 0.461 | 1.190 | 0.935 | 0.071 |
| 0.83 | 0.468 | 1.183 | 0.933 | 0.107 |
| 1.69 | 0.495 | 1.152 | 0.926 | 0.362 |
| 2.56 | 0.535 | 1.102 | 0.915 | 0.696 |
| 3.45 | 0.577 | 1.046 | 0.908 | 0.863 |
| 4.30 | 0.623 | 0.996 | 0.895 | 0.714 |
| 5.16 | 0.671 | 0.949 | 0.884 | 0.411 |
| 6.03 | 0.718 | 0.911 | 0.884 | 0.114 |
| 6.91 | 0.747 | 0.900 | 0.877 | 0.063 |

Hop 80 takes the ion from the site of atom 18 in cell [0 1 0] to that of atom 9. At the highest image its neighbours are Tl at 3.00, Tl at 3.03, Tl at 3.27, Tl at 3.53, Tl at 3.57, Br at 3.66 Å. The tries that converged had saddles at 0.639, 0.637 and 0.650 eV.

| Path (Å) | x | y | z | Energy (eV) |
| --- | --- | --- | --- | --- |
| 0.00 | 0.223 | 1.103 | 0.113 | 0.024 |
| 1.03 | 0.256 | 1.093 | 0.110 | 0.116 |
| 2.05 | 0.317 | 1.054 | 0.120 | 0.372 |
| 3.09 | 0.388 | 1.006 | 0.124 | 0.553 |
| 4.15 | 0.447 | 0.951 | 0.126 | 0.637 |
| 5.10 | 0.476 | 0.897 | 0.110 | 0.577 |
| 6.07 | 0.498 | 0.849 | 0.090 | 0.427 |
| 7.04 | 0.527 | 0.818 | 0.066 | 0.177 |
| 8.01 | 0.533 | 0.806 | 0.058 | 0.099 |

Hop 81 takes the ion from the site of atom 28 in cell [0 0 0] to that of atom 20. At the highest image its neighbours are Tl at 3.17, Tl at 3.29, Tl at 3.54, Tl at 3.56, Br at 3.59, Tl at 3.66 Å.

| Path (Å) | x | y | z | Energy (eV) |
| --- | --- | --- | --- | --- |
| 0.00 | 0.380 | 0.369 | 0.366 | 0.611 |
| 0.76 | 0.401 | 0.375 | 0.365 | 0.653 |
| 1.54 | 0.452 | 0.405 | 0.349 | 1.129 |
| 2.30 | 0.515 | 0.437 | 0.331 | 1.468 |
| 3.07 | 0.585 | 0.470 | 0.323 | 1.568 |
| 3.97 | 0.656 | 0.510 | 0.343 | 1.521 |
| 4.88 | 0.725 | 0.544 | 0.373 | 1.343 |
| 5.81 | 0.790 | 0.575 | 0.403 | 0.846 |
| 6.75 | 0.849 | 0.586 | 0.414 | 0.731 |

Hop 82 takes the ion from the site of atom 23 in cell [0 0 0] to that of atom 17. At the highest image its neighbours are Tl at 3.19, Tl at 3.19, Tl at 3.33, Tl at 3.38, Cl at 3.60, Tl at 3.68 Å. The tries that converged had saddles at 0.600, 0.601 and 0.600 eV.

| Path (Å) | x | y | z | Energy (eV) |
| --- | --- | --- | --- | --- |
| 0.00 | 0.379 | 0.365 | 0.113 | 0.160 |
| 0.87 | 0.416 | 0.382 | 0.120 | 0.313 |
| 1.74 | 0.480 | 0.419 | 0.140 | 0.516 |
| 2.62 | 0.558 | 0.453 | 0.156 | 0.581 |
| 3.51 | 0.630 | 0.488 | 0.152 | 0.600 |
| 4.30 | 0.686 | 0.521 | 0.132 | 0.596 |
| 5.11 | 0.752 | 0.547 | 0.111 | 0.550 |
| 5.93 | 0.806 | 0.576 | 0.084 | 0.437 |
| 6.76 | 0.841 | 0.591 | 0.068 | 0.305 |

Hop 83 takes the ion from the site of atom 26 in cell [0 0 0] to that of atom 16. At the highest image its neighbours are Tl at 3.22, Tl at 3.22, Tl at 3.41, Tl at 3.48, Tl at 3.61, Br at 3.64 Å. The tries that converged had saddles at 0.623, 0.623 and 0.619 eV.

| Path (Å) | x | y | z | Energy (eV) |
| --- | --- | --- | --- | --- |
| 0.00 | 0.620 | 0.636 | 0.873 | 0.147 |
| 0.86 | 0.583 | 0.617 | 0.863 | 0.329 |
| 1.72 | 0.524 | 0.581 | 0.841 | 0.503 |
| 2.57 | 0.450 | 0.547 | 0.824 | 0.578 |
| 3.43 | 0.381 | 0.516 | 0.826 | 0.619 |
| 4.28 | 0.317 | 0.482 | 0.849 | 0.591 |
| 5.12 | 0.247 | 0.455 | 0.873 | 0.526 |
| 5.97 | 0.186 | 0.428 | 0.900 | 0.424 |
| 6.80 | 0.159 | 0.410 | 0.917 | 0.291 |

Hop 84 takes the ion from the site of atom 31 in cell [1 1 0] to that of atom 14. At the highest image its neighbours are Tl at 3.06, Tl at 3.14, Tl at 3.37, Br at 3.59, Cl at 3.60, Tl at 3.63 Å. The tries that converged had saddles at 0.966, 0.970 and 0.969 eV.

| Path (Å) | x | y | z | Energy (eV) |
| --- | --- | --- | --- | --- |
| 0.00 | 1.285 | 1.020 | 0.744 | 0.561 |
| 0.80 | 1.224 | 1.007 | 0.741 | 0.604 |
| 1.60 | 1.148 | 0.979 | 0.737 | 0.756 |
| 2.37 | 1.084 | 0.947 | 0.726 | 0.892 |
| 3.13 | 1.021 | 0.919 | 0.706 | 0.966 |
| 4.03 | 0.951 | 0.893 | 0.675 | 0.624 |
| 4.91 | 0.868 | 0.888 | 0.651 | 0.243 |
| 5.79 | 0.807 | 0.896 | 0.633 | 0.089 |
| 6.66 | 0.754 | 0.902 | 0.619 | 0.026 |

Hop 85 takes the ion from the site of atom 29 in cell [−1 −1 0] to that of atom 18. At the highest image its neighbours are Tl at 3.05, Tl at 3.14, Tl at 3.48, Br at 3.54, Cl at 3.57, Br at 3.72 Å. The tries that converged had saddles at 0.573, 0.573 and 0.571 eV.

| Path (Å) | x | y | z | Energy (eV) |
| --- | --- | --- | --- | --- |
| 0.00 | -0.291 | -0.027 | 0.242 | 0.100 |
| 0.85 | -0.215 | -0.012 | 0.240 | 0.163 |
| 1.71 | -0.134 | 0.016 | 0.235 | 0.285 |
| 2.58 | -0.062 | 0.052 | 0.223 | 0.452 |
| 3.46 | 0.014 | 0.079 | 0.201 | 0.571 |
| 4.25 | 0.092 | 0.092 | 0.174 | 0.478 |
| 5.05 | 0.140 | 0.109 | 0.146 | 0.257 |
| 5.87 | 0.193 | 0.107 | 0.128 | 0.059 |
| 6.69 | 0.241 | 0.102 | 0.116 | 0.000 |

Hop 86 takes the ion from the site of atom 31 in cell [1 1 0] to that of atom 15. At the highest image its neighbours are Tl at 3.10, Tl at 3.14, Tl at 3.30, Br at 3.54, Br at 3.57, Tl at 3.63 Å. The tries that converged had saddles at 0.643, 0.643 and 0.643 eV.

| Path (Å) | x | y | z | Energy (eV) |
| --- | --- | --- | --- | --- |
| 0.00 | 1.283 | 1.020 | 0.748 | 0.072 |
| 0.95 | 1.225 | 1.008 | 0.750 | 0.114 |
| 1.89 | 1.135 | 0.975 | 0.755 | 0.326 |
| 2.83 | 1.060 | 0.943 | 0.766 | 0.551 |
| 3.77 | 0.981 | 0.921 | 0.785 | 0.643 |
| 4.70 | 0.901 | 0.911 | 0.818 | 0.580 |
| 5.62 | 0.845 | 0.894 | 0.848 | 0.323 |
| 6.55 | 0.785 | 0.895 | 0.865 | 0.095 |
| 7.48 | 0.737 | 0.901 | 0.875 | 0.026 |

Hop 87 takes the ion from the site of atom 29 in cell [−1 −1 0] to that of atom 19. At the highest image its neighbours are Tl at 3.02, Tl at 3.06, Tl at 3.54, Br at 3.56, Br at 3.61, Cl at 3.69 Å. The tries that converged had saddles at 1.048, 1.048 and 1.048 eV.

| Path (Å) | x | y | z | Energy (eV) |
| --- | --- | --- | --- | --- |
| 0.00 | -0.284 | -0.029 | 0.247 | 0.546 |
| 0.83 | -0.216 | -0.014 | 0.250 | 0.618 |
| 1.65 | -0.140 | 0.012 | 0.255 | 0.751 |
| 2.47 | -0.071 | 0.045 | 0.267 | 0.924 |
| 3.30 | 0.002 | 0.072 | 0.291 | 1.048 |
| 4.08 | 0.068 | 0.092 | 0.319 | 0.789 |
| 4.88 | 0.144 | 0.102 | 0.345 | 0.276 |
| 5.68 | 0.209 | 0.097 | 0.360 | 0.076 |
| 6.49 | 0.265 | 0.094 | 0.372 | 0.005 |

Hop 88 takes the ion from the site of atom 28 in cell [1 0 0] to that of atom 20. At the highest image its neighbours are Sc at 2.70, Tl at 3.06, Tl at 3.10, Br at 3.31, Br at 3.33, Tl at 3.62 Å.

| Path (Å) | x | y | z | Energy (eV) |
| --- | --- | --- | --- | --- |
| 0.00 | 1.387 | 0.373 | 0.365 | 0.613 |
| 1.14 | 1.356 | 0.377 | 0.364 | 0.660 |
| 2.27 | 1.268 | 0.403 | 0.370 | 1.182 |
| 3.41 | 1.154 | 0.431 | 0.385 | 1.856 |
| 4.54 | 1.046 | 0.457 | 0.405 | 2.074 |
| 7.11 | 0.950 | 0.474 | 0.425 | 1.281 |
| 9.66 | 0.854 | 0.581 | 0.414 | 0.556 |
| 12.20 | 0.856 | 0.583 | 0.414 | 0.948 |
| 14.75 | 0.849 | 0.587 | 0.412 | 0.727 |

Hop 89 takes the ion from the site of atom 32 in cell [0 0 0] to that of atom 13. At the highest image its neighbours are Tl at 3.02, Tl at 3.17, Tl at 3.20, Cl at 3.49, Br at 3.99, Br at 4.09 Å. The tries that converged had saddles at 0.985, 0.989 and 0.985 eV.

| Path (Å) | x | y | z | Energy (eV) |
| --- | --- | --- | --- | --- |
| 0.00 | 0.711 | 0.348 | 0.745 | 0.622 |
| 0.91 | 0.652 | 0.362 | 0.743 | 0.638 |
| 1.81 | 0.564 | 0.399 | 0.739 | 0.774 |
| 2.72 | 0.470 | 0.434 | 0.726 | 0.930 |
| 3.61 | 0.378 | 0.451 | 0.696 | 0.985 |
| 4.47 | 0.311 | 0.447 | 0.654 | 0.917 |
| 5.34 | 0.253 | 0.430 | 0.614 | 0.654 |
| 6.22 | 0.187 | 0.415 | 0.580 | 0.184 |
| 7.10 | 0.155 | 0.415 | 0.573 | 0.152 |

Hop 90 takes the ion from the site of atom 32 in cell [0 0 0] to that of atom 16. At the highest image its neighbours are Tl at 2.99, Tl at 3.15, Tl at 3.23, Br at 3.47, Br at 4.03, Br at 4.14 Å. The tries that converged had saddles at 0.540, 0.539 and 0.539 eV.

| Path (Å) | x | y | z | Energy (eV) |
| --- | --- | --- | --- | --- |
| 0.00 | 0.707 | 0.349 | 0.745 | 0.143 |
| 0.95 | 0.645 | 0.363 | 0.747 | 0.156 |
| 1.91 | 0.552 | 0.403 | 0.751 | 0.306 |
| 2.86 | 0.450 | 0.438 | 0.765 | 0.476 |
| 3.81 | 0.356 | 0.451 | 0.801 | 0.539 |
| 4.70 | 0.286 | 0.448 | 0.842 | 0.482 |
| 5.58 | 0.210 | 0.438 | 0.878 | 0.349 |
| 6.46 | 0.178 | 0.412 | 0.909 | 0.195 |
| 7.34 | 0.154 | 0.411 | 0.916 | 0.151 |

Hop 91 takes the ion from the site of atom 30 in cell [0 0 0] to that of atom 17. At the highest image its neighbours are Tl at 2.99, Tl at 3.15, Tl at 3.19, Br at 3.51, Br at 4.05, Br at 4.06 Å. The tries that converged had saddles at 0.580, 0.582 and 0.581 eV.

| Path (Å) | x | y | z | Energy (eV) |
| --- | --- | --- | --- | --- |
| 0.00 | 0.289 | 0.654 | 0.244 | 0.159 |
| 1.00 | 0.342 | 0.643 | 0.243 | 0.171 |
| 1.99 | 0.441 | 0.606 | 0.238 | 0.338 |
| 2.98 | 0.546 | 0.570 | 0.222 | 0.526 |
| 3.96 | 0.640 | 0.554 | 0.186 | 0.580 |
| 4.88 | 0.710 | 0.554 | 0.143 | 0.526 |
| 5.80 | 0.787 | 0.565 | 0.107 | 0.394 |
| 6.71 | 0.820 | 0.592 | 0.076 | 0.214 |
| 7.64 | 0.847 | 0.591 | 0.070 | 0.163 |

Hop 92 takes the ion from the site of atom 31 in cell [0 1 0] to that of atom 21. At the highest image its neighbours are Tl at 2.98, Tl at 3.03, Tl at 3.53, Br at 3.58, Cl at 3.58, Br at 3.81 Å. The tries that converged had saddles at 0.701, 0.700 and 0.700 eV.

| Path (Å) | x | y | z | Energy (eV) |
| --- | --- | --- | --- | --- |
| 0.00 | 0.292 | 1.025 | 0.743 | 0.157 |
| 0.99 | 0.238 | 1.003 | 0.749 | 0.224 |
| 1.97 | 0.160 | 0.956 | 0.756 | 0.424 |
| 2.95 | 0.130 | 0.898 | 0.768 | 0.618 |
| 3.92 | 0.120 | 0.837 | 0.785 | 0.700 |
| 4.79 | 0.112 | 0.789 | 0.811 | 0.585 |
| 5.64 | 0.096 | 0.756 | 0.845 | 0.344 |
| 6.48 | 0.091 | 0.727 | 0.871 | 0.048 |
| 7.31 | 0.100 | 0.713 | 0.881 | 0.025 |

Hop 93 takes the ion from the site of atom 30 in cell [0 0 0] to that of atom 20. At the highest image its neighbours are Tl at 2.97, Tl at 3.17, Tl at 3.21, Br at 3.49, Br at 3.97, Br at 4.05 Å. The tries that converged had saddles at 1.087, 1.086 and 1.088 eV.

| Path (Å) | x | y | z | Energy (eV) |
| --- | --- | --- | --- | --- |
| 0.00 | 0.284 | 0.653 | 0.243 | 0.613 |
| 0.91 | 0.348 | 0.640 | 0.245 | 0.635 |
| 1.82 | 0.439 | 0.606 | 0.248 | 0.806 |
| 2.73 | 0.538 | 0.575 | 0.261 | 1.010 |
| 3.62 | 0.630 | 0.559 | 0.292 | 1.086 |
| 4.47 | 0.696 | 0.560 | 0.333 | 0.999 |
| 5.32 | 0.755 | 0.573 | 0.372 | 0.679 |
| 6.17 | 0.820 | 0.585 | 0.405 | 0.205 |
| 7.01 | 0.853 | 0.585 | 0.413 | 0.164 |

Hop 94 takes the ion from the site of atom 26 in cell [−1 0 0] to that of atom 16. At the highest image its neighbours are Tl at 2.81, Tl at 2.97, Br at 3.35, Br at 3.41, Fe at 3.72, Br at 3.91 Å.

| Path (Å) | x | y | z | Energy (eV) |
| --- | --- | --- | --- | --- |
| 0.00 | -0.386 | 0.634 | 0.872 | 0.147 |
| 0.99 | -0.353 | 0.633 | 0.873 | 0.206 |
| 1.97 | -0.285 | 0.626 | 0.871 | 0.551 |
| 2.94 | -0.197 | 0.594 | 0.865 | 1.296 |
| 3.91 | -0.102 | 0.551 | 0.864 | 1.681 |
| 4.99 | 0.010 | 0.504 | 0.873 | 1.313 |
| 6.07 | 0.098 | 0.461 | 0.881 | 0.747 |
| 7.13 | 0.138 | 0.420 | 0.908 | 0.409 |
| 8.19 | 0.158 | 0.410 | 0.916 | 0.292 |

Hop 95 takes the ion from the site of atom 23 in cell [1 0 0] to that of atom 17. At the highest image its neighbours are Tl at 2.83, Tl at 2.96, Cl at 3.28, Br at 3.38, Fe at 3.56, Tl at 3.92 Å.

| Path (Å) | x | y | z | Energy (eV) |
| --- | --- | --- | --- | --- |
| 0.00 | 1.385 | 0.368 | 0.114 | 0.158 |
| 1.05 | 1.351 | 0.367 | 0.112 | 0.205 |
| 2.11 | 1.281 | 0.373 | 0.112 | 0.474 |
| 3.16 | 1.175 | 0.400 | 0.110 | 1.165 |
| 4.22 | 1.078 | 0.449 | 0.110 | 1.690 |
| 5.34 | 0.969 | 0.500 | 0.102 | 1.285 |
| 6.44 | 0.885 | 0.548 | 0.095 | 0.730 |
| 7.54 | 0.853 | 0.586 | 0.072 | 0.363 |
| 8.63 | 0.842 | 0.591 | 0.069 | 0.311 |

Hop 96 takes the ion from the site of atom 29 in cell [0 −1 0] to that of atom 24. At the highest image its neighbours are Tl at 3.00, Tl at 3.03, Tl at 3.37, Br at 3.56, Cl at 3.63, Br at 3.73 Å.

| Path (Å) | x | y | z | Energy (eV) |
| --- | --- | --- | --- | --- |
| 0.00 | 0.704 | -0.034 | 0.243 | 0.577 |
| 1.01 | 0.770 | -0.016 | 0.246 | 0.652 |
| 2.01 | 0.846 | 0.024 | 0.252 | 0.811 |
| 3.00 | 0.881 | 0.083 | 0.263 | 1.028 |
| 3.98 | 0.887 | 0.145 | 0.279 | 1.138 |
| 4.88 | 0.910 | 0.193 | 0.307 | 0.926 |
| 5.76 | 0.927 | 0.233 | 0.338 | 0.312 |
| 6.64 | 0.902 | 0.272 | 0.365 | 0.049 |
| 7.52 | 0.890 | 0.289 | 0.378 | 0.004 |

Hop 97 takes the ion from the site of atom 25 in cell [−1 1 −1] to that of atom 11. At the highest image its neighbours are Tl at 2.80, Tl at 2.83, Br at 3.48, Br at 3.58, Fe at 3.78, Br at 3.86 Å.

| Path (Å) | x | y | z | Energy (eV) |
| --- | --- | --- | --- | --- |
| 0.00 | -0.017 | 1.162 | -0.092 | 0.075 |
| 1.01 | -0.015 | 1.140 | -0.077 | 0.171 |
| 2.02 | -0.016 | 1.100 | -0.055 | 0.559 |
| 3.02 | -0.033 | 1.041 | -0.041 | 1.031 |
| 4.01 | -0.017 | 0.987 | -0.005 | 1.251 |
| 4.95 | -0.013 | 0.933 | 0.020 | 0.993 |
| 5.88 | -0.001 | 0.887 | 0.045 | 0.443 |
| 6.80 | 0.008 | 0.855 | 0.067 | 0.154 |
| 7.70 | 0.015 | 0.837 | 0.080 | 0.083 |

A hop's forward barrier is its saddle less its start, and its backward one the saddle less its end. The last column is the furthest that any other atom ends from where it began, which is large when the hop rearranges its surroundings.

| Hop | Length (Å) | Start (eV) | Saddle (eV) | End (eV) | Forward (eV) | Back (eV) | Steps | Others move (Å) |
| --- | --- | --- | --- | --- | --- | --- | --- | --- |
| 1 | 3.47 | 0.063 | 0.322 | 0.079 | 0.259 | 0.243 | 58 | 0.63 |
| 2 | 3.47 | 0.026 | 0.322 | 0.074 | 0.296 | 0.248 | 67 | 0.69 |
| 3 | 3.49 | 0.025 | ends merged | 0.024 |  |  |  | 0.17 |
| 4 | 3.51 | 0.160 | 0.342 | 0.291 | 0.182 | 0.050 | 45 | 0.60 |
| 5 | 3.51 | 0.098 | 0.098 | 0.062 | 0.000 | 0.036 | 39 | 0.35 |
| 6 | 3.52 | 0.143 | 0.362 | 0.306 | 0.219 | 0.056 | 40 | 0.59 |
| 7 | 3.52 | 0.068 | 0.237 | 0.157 | 0.170 | 0.080 | 48 | 0.54 |
| 8 | 3.54 | 0.074 | 0.219 | 0.159 | 0.145 | 0.060 | 44 | 0.53 |
| 9 | 3.54 | 0.071 | 0.171 | 0.155 | 0.099 | 0.016 | 33 | 1.39 |
| 10 | 3.55 | 0.148 | 0.225 | 0.073 | 0.077 | 0.153 | 41 | 0.55 |
| 11 | 3.56 | 0.436 | 0.767 | 0.446 | 0.331 | 0.321 | 54 | 0.62 |
| 12 | 3.59 | 0.445 | 0.546 | 0.546 | 0.101 | 0.000 | 35 | 0.53 |
| 13 | 3.60 | 0.432 | 1.221 | 0.445 | 0.789 | 0.777 | 47 | 0.52 |
| 14 | 3.60 | 0.156 | 0.341 | 0.291 | 0.185 | 0.049 | 40 | 0.53 |
| 15 | 3.61 | 0.025 | 0.378 | 0.159 | 0.353 | 0.220 | 51 | 0.91 |
| 16 | 3.62 | 0.548 | 0.548 | 0.434 | 0.000 | 0.115 | 39 | 0.34 |
| 17 | 3.62 | 0.147 | 0.406 | 0.065 | 0.259 | 0.341 | 63 | 0.85 |
| 18 | 3.65 | 0.436 | 0.634 | 0.620 | 0.198 | 0.015 | 39 | 0.47 |
| 19 | 3.65 | 0.437 | 0.709 | 0.576 | 0.272 | 0.133 | 55 | 0.48 |
| 20 | 3.65 | 0.622 | 0.904 | 0.734 | 0.283 | 0.171 | 48 | 0.72 |
| 21 | 3.67 | 0.551 | 0.583 | 0.576 | 0.031 | 0.007 | 48 | 0.89 |
| 22 | 3.67 | 0.024 | 0.498 | 0.291 | 0.475 | 0.207 | 62 | 2.64 |
| 23 | 3.68 | 0.024 | 0.598 | 0.074 | 0.573 | 0.524 | 56 | 0.68 |
| 24 | 3.68 | 0.063 | 0.628 | 0.074 | 0.565 | 0.554 | 55 | 0.63 |
| 25 | 3.69 | 0.099 | 0.523 | 0.310 | 0.423 | 0.213 | 45 | 1.09 |
| 26 | 3.71 | 0.576 | 1.287 | 0.725 | 0.711 | 0.562 | 62 | 0.37 |
| 27 | 3.72 | 0.574 | 0.823 | 0.724 | 0.249 | 0.099 | 51 | 0.62 |
| 28 | 3.72 | 0.064 | 0.421 | 0.310 | 0.357 | 0.111 | 55 | 0.63 |
| 29 | 3.73 | 0.446 | 0.846 | 0.620 | 0.400 | 0.226 | 57 | 0.75 |
| 30 | 3.73 | 0.099 | 0.535 | 0.073 | 0.436 | 0.462 | 46 | 1.17 |
| 31 | 3.75 | 0.611 | 0.856 | 0.434 | 0.245 | 0.422 | 56 | 0.69 |
| 32 | 3.75 | 0.073 | 0.531 | 0.079 | 0.458 | 0.452 | 46 | 1.14 |
| 33 | 3.78 | 0.026 | 0.473 | 0.295 | 0.447 | 0.178 | 49 | 0.62 |
| 34 | 3.79 | 0.438 | 0.745 | 0.027 | 0.307 | 0.718 | 59 | 0.47 |
| 35 | 3.79 | 0.157 | 0.616 | 0.291 | 0.460 | 0.325 | 50 | 0.42 |
| 36 | 3.79 | 0.548 | 0.942 | 0.731 | 0.394 | 0.211 | 57 | 0.90 |
| 37 | 3.80 | 0.432 | 1.218 | 0.560 | 0.786 | 0.659 | 60 | 0.94 |
| 38 | 3.81 | 0.067 | 0.379 | 0.004 | 0.311 | 0.375 | 60 | 0.51 |
| 39 | 3.82 | 0.160 | 0.586 | 0.155 | 0.426 | 0.431 | 55 | 0.67 |
| 40 | 3.83 | 0.435 | 0.689 | 0.000 | 0.254 | 0.689 | 61 | 0.46 |
| 41 | 3.84 | 0.072 | 0.440 | 0.025 | 0.368 | 0.416 | 58 | 0.44 |
| 42 | 3.85 | 0.440 | 0.958 | 0.549 | 0.518 | 0.409 | 62 | 0.89 |
| 43 | 3.88 | 0.026 | 0.334 | 0.000 | 0.308 | 0.334 | 48 | 0.64 |
| 44 | 3.89 | 0.073 | 0.493 | 0.099 | 0.421 | 0.394 | 68 | 1.10 |
| 45 | 3.91 | 0.444 | 0.778 | 0.024 | 0.334 | 0.754 | 51 | 0.55 |
| 46 | 3.92 | 0.024 | 0.501 | 0.082 | 0.477 | 0.419 | 68 | 2.60 |
| 47 | 3.93 | 0.024 | 0.532 | 0.163 | 0.508 | 0.369 | 53 | 0.61 |
| 48 | 3.94 | 0.445 | 0.869 | 0.149 | 0.424 | 0.720 | 46 | 0.51 |
| 49 | 3.94 | 0.063 | 0.438 | 0.025 | 0.375 | 0.412 | 50 | 0.57 |
| 50 | 3.95 | 0.445 | 0.970 | 0.727 | 0.525 | 0.243 | 72 | 0.61 |
| 51 | 3.97 | 0.310 | 1.054 | 0.726 | 0.744 | 0.328 | 52 | 0.40 |
| 52 | 3.97 | 0.620 | 1.131 | 0.575 | 0.511 | 0.556 | 56 | 0.64 |
| 53 | 3.98 | 0.434 | 0.842 | 0.165 | 0.408 | 0.678 | 54 | 0.48 |
| 54 | 4.00 | 0.061 | 0.574 | 0.150 | 0.513 | 0.424 | 59 | 0.62 |
| 55 | 4.02 | 0.620 | 1.348 | 0.612 | 0.728 | 0.736 | 44 | 0.55 |
| 56 | 4.03 | 0.614 | 0.984 | 0.574 | 0.370 | 0.410 | 113 | 0.51 |
| 57 | 4.03 | 0.142 | 0.829 | 0.158 | 0.687 | 0.671 | 66 | 0.49 |
| 58 | 4.10 | 0.545 | 0.874 | 0.006 | 0.328 | 0.868 | 61 | 0.87 |
| 59 | 4.11 | 0.147 | 0.557 | 0.156 | 0.410 | 0.400 | 134 | 0.49 |
| 60 | 4.11 | 0.075 | 0.637 | 0.150 | 0.562 | 0.487 | 50 | 0.46 |
| 61 | 4.11 | 0.548 | 0.997 | 0.070 | 0.449 | 0.927 | 46 | 1.29 |
| 62 | 4.11 | 0.437 | 0.924 | 0.153 | 0.487 | 0.771 | 54 | 0.38 |
| 63 | 4.11 | 0.079 | 0.472 | 0.024 | 0.393 | 0.448 | 72 | 1.10 |
| 64 | 4.12 | 0.099 | 0.979 | 0.549 | 0.880 | 0.430 | 57 | 1.12 |
| 65 | 4.13 | 0.075 | 0.630 | 0.164 | 0.556 | 0.466 | 51 | 0.43 |
| 66 | 4.18 | 0.574 | 0.909 | 0.021 | 0.336 | 0.888 | 65 | 0.68 |
| 67 | 4.21 | 0.614 | 0.917 | 0.164 | 0.303 | 0.753 | 47 | 0.59 |
| 68 | 4.21 | 0.446 | 1.427 | 0.576 | 0.981 | 0.851 | 85 | 0.63 |
| 69 | 4.25 | 0.726 | 1.092 | 0.164 | 0.366 | 0.928 | 48 | 0.44 |
| 70 | 4.27 | 0.547 | 1.482 | 0.434 | 0.935 | 1.047 | 92 | 0.89 |
| 71 | 4.27 | 0.098 | 0.494 | 0.004 | 0.396 | 0.490 | 57 | 1.17 |
| 72 | 4.28 | 0.142 | 0.603 | 0.152 | 0.461 | 0.452 | 57 | 0.49 |
| 73 | 4.28 | 0.622 | 1.016 | 0.150 | 0.394 | 0.866 | 50 | 0.57 |
| 74 | 4.29 | 0.024 | 1.000 | 0.155 | 0.975 | 0.844 | 56 | 0.73 |
| 75 | 4.31 | 0.161 | 0.674 | 0.165 | 0.513 | 0.510 | 61 | 0.44 |
| 76 | 4.35 | 0.288 | 0.594 | 0.150 | 0.306 | 0.444 | 46 | 0.43 |
| 77 | 4.36 | 0.448 | 1.592 | 0.549 | 1.144 | 1.043 | 57 | 1.28 |
| 78 | 4.37 | 0.310 | 0.713 | 0.164 | 0.403 | 0.549 | 52 | 0.41 |
| 79 | 4.38 | 0.071 | 0.863 | 0.063 | 0.792 | 0.800 | 77 | 1.30 |
| 80 | 4.47 | 0.024 | 0.637 | 0.099 | 0.613 | 0.537 | 68 | 1.11 |
| 81 | 4.50 | 0.611 | 1.568 | 0.731 | 0.958 | 0.838 | 54 | 0.62 |
| 82 | 4.53 | 0.160 | 0.600 | 0.305 | 0.440 | 0.294 | 45 | 0.45 |
| 83 | 4.53 | 0.147 | 0.619 | 0.291 | 0.472 | 0.328 | 45 | 0.48 |
| 84 | 4.57 | 0.561 | 0.966 | 0.026 | 0.405 | 0.940 | 59 | 0.92 |
| 85 | 4.61 | 0.100 | 0.571 | 0.000 | 0.472 | 0.571 | 69 | 1.14 |
| 86 | 4.71 | 0.072 | 0.643 | 0.026 | 0.571 | 0.616 | 93 | 1.32 |
| 87 | 4.72 | 0.546 | 1.048 | 0.005 | 0.502 | 1.043 | 47 | 0.93 |
| 88 | 4.78 | 0.613 | 2.074 | 0.727 | 1.460 | 1.347 | 152 | 0.57 |
| 89 | 4.80 | 0.622 | 0.985 | 0.152 | 0.363 | 0.833 | 50 | 0.64 |
| 90 | 4.80 | 0.143 | 0.539 | 0.151 | 0.396 | 0.388 | 59 | 0.49 |
| 91 | 4.83 | 0.159 | 0.580 | 0.163 | 0.422 | 0.417 | 60 | 0.52 |
| 92 | 4.83 | 0.157 | 0.700 | 0.025 | 0.543 | 0.675 | 59 | 0.41 |
| 93 | 4.84 | 0.613 | 1.086 | 0.164 | 0.472 | 0.921 | 50 | 0.59 |
| 94 | 4.86 | 0.147 | 1.681 | 0.292 | 1.534 | 1.389 | 58 | 0.49 |
| 95 | 4.87 | 0.158 | 1.690 | 0.311 | 1.532 | 1.378 | 59 | 0.50 |
| 96 | 4.92 | 0.577 | 1.138 | 0.004 | 0.560 | 1.134 | 62 | 0.48 |
| 97 | 5.00 | 0.075 | 1.251 | 0.083 | 1.175 | 1.168 | 51 | 0.39 |

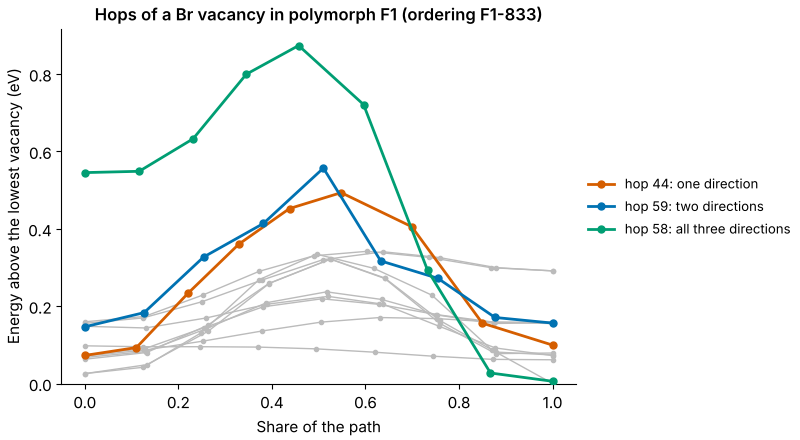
The energy along the ten lowest hops of a Br vacancy in polymorph F1 (ordering F1-833), and 3 more that open a way across, with a point for each image of the band. Those whose ends merged are left out. The coloured ones are those that first open a way across the crystal.

The ends also give a vacancy's energy on each kind of site. Where the lowest and highest differ, the vacancy can relax in more than one way.

| Atoms | Lowest end (eV) | Highest end (eV) |
| --- | --- | --- |
| 29 | 0.000 | 0.006 |
| 31 | 0.021 | 0.027 |
| 15 | 0.024 | 0.079 |
| 9 | 0.024 | 0.026 |
| 22 | 0.061 | 0.065 |
| 11 | 0.067 | 0.075 |
| 25 | 0.072 | 0.083 |
| 18 | 0.098 | 0.100 |
| 16 | 0.142 | 0.148 |
| 32 | 0.149 | 0.153 |
| 21 | 0.155 | 0.157 |
| 17 | 0.158 | 0.161 |
| 30 | 0.163 | 0.165 |
| 26 | 0.288 | 0.295 |
| 23 | 0.305 | 0.311 |
| 10 | 0.432 | 0.440 |
| 27 | 0.434 | 0.435 |
| 12 | 0.444 | 0.448 |
| 19 | 0.545 | 0.551 |
| 14 | 0.548 | 0.574 |
| 24 | 0.574 | 0.577 |
| 20 | 0.611 | 0.614 |
| 13 | 0.620 | 0.622 |
| 28 | 0.724 | 0.734 |

An easy hop may only rattle a vacancy between two sites. So the hops and their copies under the symmetry were added in order of their saddles, until they joined a site to its own image in another cell. That saddle, measured from the lowest vacancy, is the barrier to crossing the crystal.

| Crosses | Barrier (eV) | Set by hop |
| --- | --- | --- |
| along [1 0 0] | 0.493 | 44 |
| within the (0 0 1) planes | 0.557 | 59 |
| in all three directions | 0.874 | 58 |

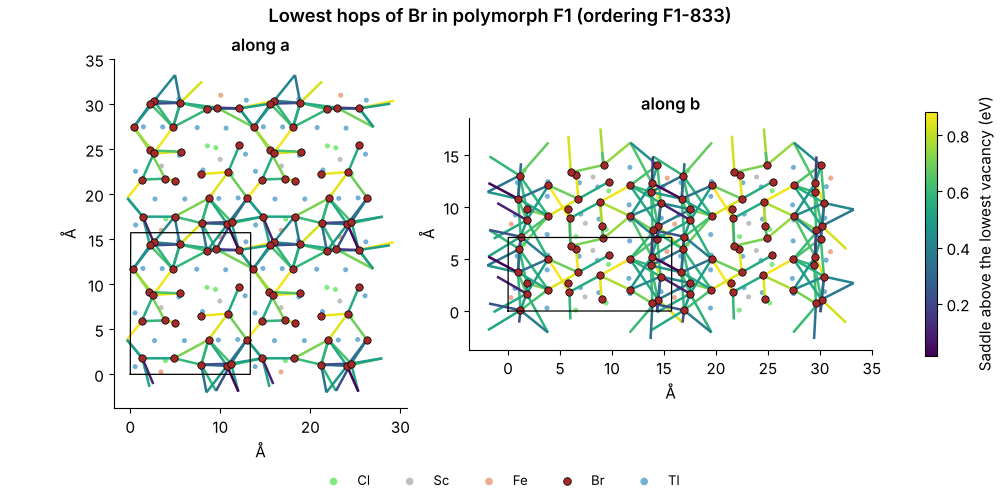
The Br sites of polymorph F1 (ordering F1-833) (outlined) and the hops between them whose saddles lie at most 0.87 eV above the lowest vacancy, drawn as straight lines and coloured by that height. They cross the crystal in all three directions. The black outline is the smallest cell (a, b, c = 7.08, 13.33, 15.73 Å; α, β, γ = 90°, 90°, 89°), whose axes needn't be the conventional cell's. Hops that overlap in projection may lie at different depths. Some lines join two sites that share one split vacancy.

A vacancy's strain and charge reach its images, so the limiting hops were found again in 3×2×2 cells (576 sites, 21.2 Å wide). The largest of the changes in a hop's forward barrier, its backward barrier and its saddle's height above the band's lowest point is taken as the error, or 0.01 eV if it's less.

| Hop | The band's energies in the larger box (eV) | Forward and back there (eV) | In the first box (eV) |
| --- | --- | --- | --- |
| 44 | 0.000, 0.048, 0.240, 0.372, 0.427, 0.373, 0.250, 0.063, 0.036 | 0.427, 0.391 | 0.421, 0.394 |
| 58 | 0.000, 0.004, 0.139, 0.302, 0.217, -0.076, -0.475, -0.573, -0.571 | 0.302, 0.873 | 0.328, 0.868 |
| 59 | 0.000, 0.038, 0.188, 0.279, 0.425, 0.180, 0.124, 0.018, -0.003 | 0.425, 0.428 | 0.410, 0.400 |

A Br vacancy crosses the crystal along [1 0 0] over 0.49 ± 0.01 eV, within the (0 0 1) planes over 0.56 ± 0.03 eV and in all three directions over 0.87 ± 0.03 eV. The error is the change in the limiting hop's own barrier in a larger box,
  though a way in more directions may need an earlier row's hop too, and share its error. It leaves out any change in that hop's height above the lowest vacancy, and the potential's own error.

With no vacancies put in, no diffusion of Br through the framework was resolved in 40 ps at up to 625 K.

#### Diffusion of Cl with vacancies

A perfect crystal this small has no vacancies, so 1 of its 24 Cl ions was taken out, at random, and the cell was given a charge of +1. That stands for a doped sample whose dopants don't trap the vacancies. Each run had the lattice of the perfect crystal at its temperature, settled for 10 ps and was followed for 120 ps. D is a sixth of the slope of the mean squared displacement, between a tenth and four tenths of the run, with an error from resampling the ions. A hop is a move of over 1.8 Å in 2 ps. A run counts if under a tenth of the other atoms ended over 2 Å from where they began, and either D is over three times its error with ten ions beyond 2 Å, or over twice its error with five beyond 6 Å.

| Time (ps) | 450 K (Å²) | 490 K (Å²) | 540 K (Å²) | 580 K (Å²) | 620 K (Å²) |
| --- | --- | --- | --- | --- | --- |
| 0.1 | 0.174 | 0.184 | 0.204 | 0.222 | 0.239 |
| 0.2 | 0.256 | 0.279 | 0.316 | 0.338 | 0.381 |
| 0.3 | 0.308 | 0.340 | 0.393 | 0.415 | 0.480 |
| 0.6 | 0.375 | 0.419 | 0.507 | 0.560 | 0.665 |
| 1.1 | 0.399 | 0.464 | 0.585 | 0.637 | 0.800 |
| 2.0 | 0.364 | 0.423 | 0.565 | 0.616 | 0.805 |
| 3.7 | 0.375 | 0.459 | 0.581 | 0.649 | 0.828 |
| 6.6 | 0.410 | 0.520 | 0.659 | 0.720 | 0.951 |
| 12.0 | 0.449 | 0.608 | 0.753 | 0.835 | 1.101 |
| 18.0 | 0.509 | 0.716 | 0.892 | 0.940 | 1.268 |
| 24.0 | 0.585 | 0.731 | 0.938 | 1.024 | 1.431 |
| 30.0 | 0.681 | 0.832 | 1.079 | 1.138 | 1.547 |
| 36.0 | 0.692 | 0.749 | 1.154 | 1.211 | 1.697 |
| 42.0 | 0.741 | 0.853 | 1.270 | 1.390 | 1.769 |
| 48.0 | 0.732 | 0.859 | 1.238 | 1.551 | 1.638 |

| T (K) | Hops | Ions beyond 2 Å | Beyond 6 Å | Other atoms moved (%) | D (cm²/s) |
| --- | --- | --- | --- | --- | --- |
| 450 | 2 | 1 | 0 | 1 | not resolved |
| 490 | 4 | 1 | 0 | 1 | not resolved |
| 540 | 9 | 1 | 0 | 0 | not resolved |
| 580 | 4 | 4 | 0 | 5 | not resolved |
| 620 | 9 | 3 | 0 | 9 | not resolved |

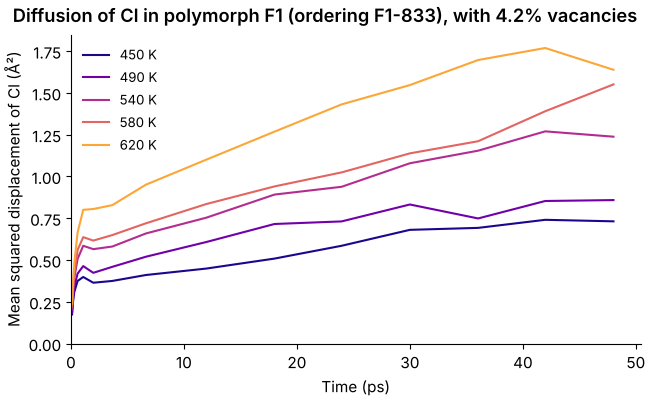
The mean squared displacement of Cl in polymorph F1 (ordering F1-833) with 4.2% of its sites empty.

With 1 vacancy on 24 Cl sites (4.2%), no run gave a diffusion coefficient. At 450, 490, 540, 580 and 620 K too little motion was seen in 120 ps. The number of vacancies was chosen and not calculated, and an undoped crystal would usually have far fewer and conduct less.

### Ordering F1-1

#### The cell

The hops below are between the numbered atoms of the cell as the potential relaxed it.

Relaxed again in the learned potential, the cell has 48 atoms, with a = 7.044, b = 13.326 and c = 15.780 Å, α = 90.0°, β = 90.0° and γ = 90.5°. Its volume is 30.859 Å³ per atom, 1.3% less than in r²SCAN+rVV10. This is the smallest cell with its shortest edges, and all directions below refer to it.

(This table is printed above, under “Molecular dynamics of ScTl8FeBr12Cl2, polymorph F1”.)

#### Hops of a Cl vacancy

Taking out one Cl ion leaves a cell of charge +1, by the nominal charges, and that was given to the potential. The box was 2×2×1 cells, with 192 sites and a width of 14.1 Å. All energies are differences at one charge. In P2_1 the cell's 4 Cl sites are of 2 kinds, with 2 distinct hops of up to 6.5 Å. All were calculated. A longer hop, or a way through another element's sites, can be easier, so the barriers below are upper bounds in that respect.

For each hop both ends were relaxed, and a band of seven images between them was relaxed with its highest image climbing to the saddle, until no nudged force was over 0.03 eV/Å. Each band follows, with the moving ion's fractional coordinates. Energies are measured from the lowest point of all the bands, which is the vacancy's lowest form and can lie between two sites. A band can settle on a ridge or fail to converge, so those that failed, and those within 0.25 eV of the highest crossing, were tried twice more from other starts. The lowest is kept.

Hop 1 takes the ion from the site of atom 3 in cell [1 0 0] to that of atom 1. At the highest image its neighbours are Sc at 2.38, Tl at 3.10, Tl at 3.17, Br at 3.37, Br at 3.38, Br at 3.38 Å. The tries that converged had saddles at 0.277, 0.278 and 0.291 eV.

| Path (Å) | x | y | z | Energy (eV) |
| --- | --- | --- | --- | --- |
| 0.00 | 0.980 | 0.659 | 0.430 | 0.002 |
| 0.41 | 0.960 | 0.657 | 0.429 | 0.010 |
| 0.81 | 0.925 | 0.658 | 0.427 | 0.054 |
| 1.22 | 0.879 | 0.660 | 0.424 | 0.139 |
| 1.62 | 0.828 | 0.663 | 0.423 | 0.230 |
| 2.03 | 0.774 | 0.666 | 0.423 | 0.277 |
| 2.70 | 0.686 | 0.674 | 0.426 | 0.206 |
| 3.37 | 0.605 | 0.684 | 0.434 | 0.065 |
| 4.06 | 0.557 | 0.688 | 0.441 | 0.034 |

Hop 2 takes the ion from the site of atom 3 in cell [0 0 0] to that of atom 1. At the highest image its neighbours are Tl at 2.87, Tl at 2.93, Tl at 2.99, Br at 3.55, Br at 3.71, Br at 3.84 Å. The tries that converged had saddles at 0.946, 0.946 and 0.946 eV.

| Path (Å) | x | y | z | Energy (eV) |
| --- | --- | --- | --- | --- |
| 0.00 | 0.011 | 0.660 | 0.425 | 0.000 |
| 0.61 | 0.050 | 0.670 | 0.432 | 0.033 |
| 1.24 | 0.116 | 0.684 | 0.440 | 0.247 |
| 1.88 | 0.197 | 0.683 | 0.438 | 0.787 |
| 2.51 | 0.278 | 0.680 | 0.435 | 0.946 |
| 3.13 | 0.359 | 0.679 | 0.437 | 0.820 |
| 3.75 | 0.433 | 0.685 | 0.443 | 0.448 |
| 4.38 | 0.499 | 0.692 | 0.445 | 0.057 |
| 5.01 | 0.519 | 0.692 | 0.442 | 0.033 |

A hop's forward barrier is its saddle less its start, and its backward one the saddle less its end. The last column is the furthest that any other atom ends from where it began, which is large when the hop rearranges its surroundings.

| Hop | Length (Å) | Start (eV) | Saddle (eV) | End (eV) | Forward (eV) | Back (eV) | Steps | Others move (Å) |
| --- | --- | --- | --- | --- | --- | --- | --- | --- |
| 1 | 3.43 | 0.002 | 0.277 | 0.034 | 0.276 | 0.243 | 65 | 0.56 |
| 2 | 3.70 | 0.000 | 0.946 | 0.033 | 0.946 | 0.913 | 54 | 0.57 |

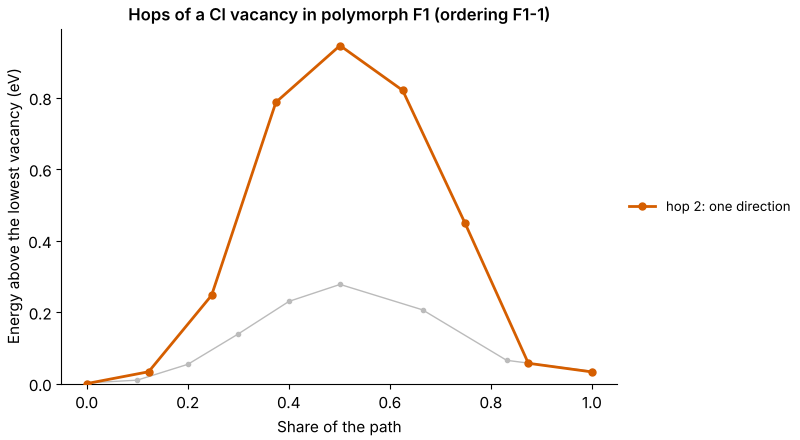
The energy along 2 hops of a Cl vacancy in polymorph F1 (ordering F1-1), with a point for each image of the band. The coloured ones are those that first open a way across the crystal.

The ends also give a vacancy's energy on each kind of site. Where the lowest and highest differ, the vacancy can relax in more than one way.

| Atoms | Lowest end (eV) | Highest end (eV) |
| --- | --- | --- |
| 1 and 4 | 0.000 | 0.002 |
| 2 and 3 | 0.033 | 0.034 |

An easy hop may only rattle a vacancy between two sites. So the hops and their copies under the symmetry were added in order of their saddles, until they joined a site to its own image in another cell. That saddle, measured from the lowest vacancy, is the barrier to crossing the crystal.

| Crosses | Barrier (eV) | Set by hop |
| --- | --- | --- |
| along [1 0 0] | 0.946 | 2 |

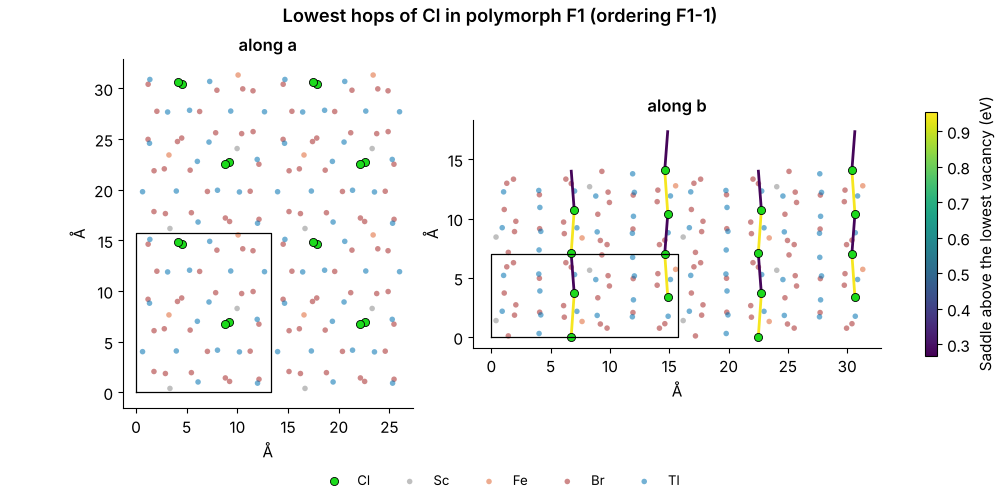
The Cl sites of polymorph F1 (ordering F1-1) (outlined) and the hops between them whose saddles lie at most 0.95 eV above the lowest vacancy, drawn as straight lines and coloured by that height. They cross the crystal along [1 0 0]. The black outline is the smallest cell (a, b, c = 7.04, 13.33, 15.78 Å; α, β, γ = 90°, 90°, 90°), whose axes needn't be the conventional cell's. Hops that overlap in projection may lie at different depths.

A vacancy's strain and charge reach its images, so the limiting hop was found again in 3×2×2 cells (576 sites, 21.1 Å wide). The largest of the changes in a hop's forward barrier, its backward barrier and its saddle's height above the band's lowest point is taken as the error, or 0.01 eV if it's less.

| Hop | The band's energies in the larger box (eV) | Forward and back there (eV) | In the first box (eV) |
| --- | --- | --- | --- |
| 2 | 0.000, 0.041, 0.288, 0.790, 0.919, 0.794, 0.444, 0.061, 0.034 | 0.919, 0.885 | 0.946, 0.913 |

A Cl vacancy crosses the crystal along [1 0 0] over 0.95 ± 0.03 eV. The error is the change in the limiting hop's own barrier in a larger box,
  though a way in more directions may need an earlier row's hop too, and share its error. It leaves out any change in that hop's height above the lowest vacancy, and the potential's own error. No chain of the hops tried crosses it in another direction.

With no vacancies put in, no diffusion of Cl through the framework was resolved in 40 ps at up to 625 K.

#### A check in DFT

Hop 2, which sets a crossing, was found again in 2×1×1 cells (95 atoms, 13.3 Å wide). VASP then gave the energies of its lower end and its saddle in r²SCAN+rVV10+U, at 600 eV on a 1×2×1 mesh, with the same charge and without relaxing again. It had collinear spins with a net moment of 0.0 μB in the small box and U = 2.5 eV on Fe (the U at which r²SCAN+U gives the shell the same moment as HSE06). The forces that DFT finds there show how far the geometries are from its own.

| Point | Energy (eV) | Gap (eV) | Largest force (eV/Å) | Root mean square (eV/Å) | On the ion (eV/Å) |
| --- | --- | --- | --- | --- | --- |
| Lower end | -2570.1925 | 1.55 | 0.117 | 0.068 | 0.082 |
| Saddle | -2569.2600 | 1.50 | 0.122 | 0.069 | 0.028 |

In the potential, that box's band has energies of 0.000, 0.036, 0.258, 0.792, 0.960, 0.848, 0.490, 0.072, 0.041 eV, so its barrier is 0.960 − (0.000) = 0.960 eV. DFT's is -2569.2600 − (-2570.1925) = 0.932 eV.

For one limiting hop in a box of 95 atoms, r²SCAN+rVV10+U gives 0.93 eV at the potential's geometries, where the potential gives 0.96. This is the hop's own barrier, from its lower end, which in the first box was 0.95 eV.

#### Hops of a Tl vacancy

Taking out one Tl ion leaves a cell of charge -1, by the nominal charges, and that was given to the potential. The box was 2×2×1 cells, with 192 sites and a width of 14.1 Å. All energies are differences at one charge. In P2_1 the cell's 16 Tl sites are of 8 kinds, with 46 distinct hops of up to 6.5 Å. The shortest, and any others needed to join the sites, were calculated, 34 in all. A longer hop, or a way through another element's sites, can be easier, so the barriers below are upper bounds in that respect.

For each hop both ends were relaxed, and a band of seven images between them was relaxed with its highest image climbing to the saddle, until no nudged force was over 0.03 eV/Å. Each band follows, with the moving ion's fractional coordinates. Energies are measured from the lowest point of all the bands, which is the vacancy's lowest form and can lie between two sites. A band can settle on a ridge or fail to converge, so those that failed, and those within 0.25 eV of the highest crossing, were tried twice more from other starts. The lowest is kept.

Hop 1 takes the ion from the site of atom 45 in cell [0 0 0] to that of atom 34. At the highest image its neighbours are Br at 3.04, Br at 3.14, Br at 3.20, Br at 3.28, Br at 3.44, Fe at 4.00 Å. The tries that converged had saddles at 0.264, 0.266 and 0.265 eV.

| Path (Å) | x | y | z | Energy (eV) |
| --- | --- | --- | --- | --- |
| 0.00 | 0.432 | 0.692 | 0.774 | 0.102 |
| 0.57 | 0.417 | 0.683 | 0.789 | 0.124 |
| 1.14 | 0.399 | 0.670 | 0.818 | 0.216 |
| 1.72 | 0.377 | 0.655 | 0.848 | 0.264 |
| 2.25 | 0.353 | 0.640 | 0.873 | 0.236 |
| 2.79 | 0.323 | 0.622 | 0.895 | 0.164 |
| 3.33 | 0.297 | 0.598 | 0.913 | 0.082 |
| 3.88 | 0.275 | 0.573 | 0.927 | 0.015 |
| 4.42 | 0.266 | 0.558 | 0.934 | 0.005 |

Hop 2 takes the ion from the site of atom 47 in cell [0 0 0] to that of atom 39. At the highest image its neighbours are Br at 3.05, Br at 3.13, Br at 3.19, Br at 3.30, Cl at 3.37, Sc at 3.99 Å. The tries that converged had saddles at 0.400, 0.397 and 0.385 eV.

| Path (Å) | x | y | z | Energy (eV) |
| --- | --- | --- | --- | --- |
| 0.00 | 0.567 | 0.308 | 0.245 | 0.184 |
| 0.67 | 0.583 | 0.316 | 0.232 | 0.214 |
| 1.33 | 0.606 | 0.331 | 0.201 | 0.331 |
| 1.97 | 0.627 | 0.348 | 0.167 | 0.385 |
| 2.57 | 0.655 | 0.365 | 0.139 | 0.329 |
| 3.18 | 0.684 | 0.385 | 0.115 | 0.219 |
| 3.78 | 0.710 | 0.411 | 0.095 | 0.103 |
| 4.39 | 0.727 | 0.438 | 0.081 | 0.017 |
| 5.02 | 0.728 | 0.448 | 0.075 | 0.005 |

Hop 3 takes the ion from the site of atom 46 in cell [0 0 0] to that of atom 41. At the highest image its neighbours are Cl at 3.12, Br at 3.15, Br at 3.16, Br at 3.21, Cl at 4.36, Br at 4.40 Å. The tries that converged had saddles at 0.394, 0.392 and 0.393 eV.

| Path (Å) | x | y | z | Energy (eV) |
| --- | --- | --- | --- | --- |
| 0.00 | 0.298 | 0.249 | 0.756 | 0.115 |
| 0.51 | 0.327 | 0.264 | 0.757 | 0.133 |
| 1.01 | 0.373 | 0.285 | 0.758 | 0.222 |
| 1.51 | 0.427 | 0.307 | 0.759 | 0.344 |
| 2.01 | 0.482 | 0.328 | 0.758 | 0.392 |
| 2.46 | 0.533 | 0.347 | 0.758 | 0.337 |
| 2.91 | 0.582 | 0.362 | 0.758 | 0.250 |
| 3.35 | 0.628 | 0.374 | 0.760 | 0.192 |
| 3.81 | 0.666 | 0.382 | 0.763 | 0.181 |

Hop 4 takes the ion from the site of atom 37 in cell [0 −1 0] to that of atom 36. At the highest image its neighbours are Br at 3.08, Br at 3.12, Br at 3.19, Br at 3.23, Br at 3.84, Br at 3.93 Å. The tries that converged had saddles at 0.702, 0.696 and 0.696 eV.

| Path (Å) | x | y | z | Energy (eV) |
| --- | --- | --- | --- | --- |
| 0.00 | 0.324 | -0.095 | 0.461 | 0.240 |
| 0.62 | 0.352 | -0.085 | 0.463 | 0.260 |
| 1.25 | 0.398 | -0.065 | 0.472 | 0.369 |
| 1.88 | 0.447 | -0.035 | 0.486 | 0.570 |
| 2.51 | 0.495 | 0.000 | 0.501 | 0.696 |
| 3.16 | 0.545 | 0.034 | 0.516 | 0.598 |
| 3.81 | 0.594 | 0.060 | 0.533 | 0.426 |
| 4.48 | 0.641 | 0.080 | 0.547 | 0.302 |
| 5.15 | 0.673 | 0.091 | 0.553 | 0.275 |

Hop 5 takes the ion from the site of atom 38 in cell [0 0 0] to that of atom 35. At the highest image its neighbours are Cl at 3.01, Br at 3.14, Br at 3.19, Br at 3.24, Br at 3.50, Cl at 3.82 Å. The tries that converged had saddles at 0.434, 0.421 and 0.434 eV.

| Path (Å) | x | y | z | Energy (eV) |
| --- | --- | --- | --- | --- |
| 0.00 | 0.702 | 0.462 | 0.454 | 0.187 |
| 0.74 | 0.685 | 0.469 | 0.458 | 0.186 |
| 1.48 | 0.640 | 0.478 | 0.466 | 0.237 |
| 2.20 | 0.570 | 0.491 | 0.477 | 0.348 |
| 2.93 | 0.490 | 0.506 | 0.493 | 0.421 |
| 3.67 | 0.415 | 0.517 | 0.521 | 0.315 |
| 4.40 | 0.349 | 0.527 | 0.543 | 0.164 |
| 5.14 | 0.304 | 0.533 | 0.553 | 0.099 |
| 5.89 | 0.292 | 0.535 | 0.555 | 0.099 |

Hop 6 takes the ion from the site of atom 44 in cell [0 1 0] to that of atom 40. At the highest image its neighbours are Br at 3.04, Br at 3.07, Br at 3.09, Br at 3.42, Br at 3.78, Sc at 4.18 Å. The tries that converged had saddles at 0.583, 0.588 and 0.589 eV.

| Path (Å) | x | y | z | Energy (eV) |
| --- | --- | --- | --- | --- |
| 0.00 | 0.059 | 1.037 | 0.243 | 0.240 |
| 0.61 | 0.071 | 1.033 | 0.237 | 0.250 |
| 1.22 | 0.094 | 1.022 | 0.217 | 0.336 |
| 1.85 | 0.119 | 1.006 | 0.189 | 0.495 |
| 2.49 | 0.148 | 0.989 | 0.157 | 0.583 |
| 3.27 | 0.190 | 0.958 | 0.121 | 0.455 |
| 4.04 | 0.239 | 0.927 | 0.093 | 0.215 |
| 4.82 | 0.279 | 0.910 | 0.074 | 0.101 |
| 5.61 | 0.301 | 0.905 | 0.067 | 0.097 |

Hop 7 takes the ion from the site of atom 42 in cell [0 −1 0] to that of atom 33. At the highest image its neighbours are Br at 3.02, Br at 3.05, Br at 3.12, Br at 3.38, Br at 3.69, Fe at 4.06 Å. The tries that converged had saddles at 0.610, 0.613 and 0.611 eV.

| Path (Å) | x | y | z | Energy (eV) |
| --- | --- | --- | --- | --- |
| 0.00 | 0.942 | -0.039 | 0.767 | 0.276 |
| 0.60 | 0.925 | -0.033 | 0.777 | 0.287 |
| 1.20 | 0.899 | -0.021 | 0.798 | 0.385 |
| 1.79 | 0.876 | -0.006 | 0.826 | 0.538 |
| 2.40 | 0.850 | 0.010 | 0.857 | 0.610 |
| 3.14 | 0.813 | 0.038 | 0.892 | 0.501 |
| 3.87 | 0.768 | 0.069 | 0.919 | 0.271 |
| 4.61 | 0.724 | 0.091 | 0.939 | 0.114 |
| 5.36 | 0.702 | 0.098 | 0.950 | 0.096 |

Hop 8 takes the ion from the site of atom 46 in cell [1 0 0] to that of atom 41. At the highest image its neighbours are Cl at 3.00, Br at 3.10, Br at 3.21, Br at 3.24, Br at 3.99, Cl at 4.30 Å. The tries that converged had saddles at 0.477, 0.477 and 0.476 eV.

| Path (Å) | x | y | z | Energy (eV) |
| --- | --- | --- | --- | --- |
| 0.00 | 1.201 | 0.244 | 0.757 | 0.115 |
| 0.70 | 1.149 | 0.251 | 0.757 | 0.139 |
| 1.39 | 1.084 | 0.260 | 0.759 | 0.221 |
| 2.10 | 1.009 | 0.280 | 0.763 | 0.364 |
| 2.81 | 0.934 | 0.312 | 0.765 | 0.476 |
| 3.32 | 0.886 | 0.338 | 0.764 | 0.427 |
| 3.83 | 0.844 | 0.362 | 0.764 | 0.311 |
| 4.35 | 0.805 | 0.380 | 0.764 | 0.214 |
| 4.87 | 0.775 | 0.388 | 0.764 | 0.179 |

Hop 9 takes the ion from the site of atom 38 in cell [−1 0 0] to that of atom 35. At the highest image its neighbours are Cl at 3.00, Br at 3.05, Br at 3.08, Br at 3.16, Sc at 3.93, Fe at 3.96 Å. The tries that converged had saddles at 0.727, 0.726 and 0.728 eV.

| Path (Å) | x | y | z | Energy (eV) |
| --- | --- | --- | --- | --- |
| 0.00 | -0.222 | 0.459 | 0.449 | 0.189 |
| 0.68 | -0.188 | 0.464 | 0.452 | 0.201 |
| 1.35 | -0.136 | 0.474 | 0.460 | 0.312 |
| 2.04 | -0.069 | 0.488 | 0.475 | 0.545 |
| 2.72 | 0.004 | 0.501 | 0.499 | 0.726 |
| 3.35 | 0.068 | 0.512 | 0.523 | 0.565 |
| 4.00 | 0.131 | 0.523 | 0.544 | 0.288 |
| 4.65 | 0.184 | 0.532 | 0.555 | 0.136 |
| 5.31 | 0.226 | 0.538 | 0.560 | 0.096 |

Hop 10 takes the ion from the site of atom 46 in cell [1 1 0] to that of atom 42. At the highest image its neighbours are Br at 3.07, Br at 3.09, Br at 3.27, Br at 3.34, Br at 4.43, Tl at 4.59 Å. The tries that converged had saddles at 0.495, 0.496 and 0.494 eV.

| Path (Å) | x | y | z | Energy (eV) |
| --- | --- | --- | --- | --- |
| 0.00 | 1.233 | 1.227 | 0.754 | 0.097 |
| 0.71 | 1.211 | 1.222 | 0.754 | 0.084 |
| 1.41 | 1.191 | 1.194 | 0.752 | 0.150 |
| 2.11 | 1.186 | 1.147 | 0.753 | 0.358 |
| 2.82 | 1.182 | 1.096 | 0.754 | 0.494 |
| 3.67 | 1.165 | 1.039 | 0.755 | 0.392 |
| 4.52 | 1.083 | 1.003 | 0.754 | 0.308 |
| 5.38 | 1.007 | 0.981 | 0.755 | 0.212 |
| 6.23 | 0.967 | 0.968 | 0.755 | 0.182 |

Hop 11 takes the ion from the site of atom 45 in cell [0 0 0] to that of atom 41. At the highest image its neighbours are Br at 2.99, Br at 2.99, Br at 3.02, Tl at 3.67, Tl at 3.85, Cl at 4.26 Å. The tries that converged had saddles at 0.865, 0.866 and 0.866 eV.

| Path (Å) | x | y | z | Energy (eV) |
| --- | --- | --- | --- | --- |
| 0.00 | 0.455 | 0.694 | 0.759 | 0.115 |
| 0.72 | 0.485 | 0.675 | 0.759 | 0.161 |
| 1.41 | 0.521 | 0.643 | 0.760 | 0.336 |
| 2.10 | 0.542 | 0.599 | 0.762 | 0.656 |
| 2.78 | 0.561 | 0.550 | 0.763 | 0.865 |
| 3.55 | 0.589 | 0.497 | 0.763 | 0.645 |
| 4.33 | 0.630 | 0.453 | 0.763 | 0.286 |
| 5.11 | 0.681 | 0.420 | 0.763 | 0.060 |
| 5.88 | 0.731 | 0.405 | 0.764 | 0.004 |

Hop 12 takes the ion from the site of atom 48 in cell [0 0 0] to that of atom 40. At the highest image its neighbours are Br at 2.97, Br at 3.05, Br at 3.12, Br at 3.25, Fe at 4.16, Tl at 4.27 Å. The tries that converged had saddles at 0.748, 0.747 and 0.748 eV.

| Path (Å) | x | y | z | Energy (eV) |
| --- | --- | --- | --- | --- |
| 0.00 | 0.740 | 0.771 | 0.248 | 0.239 |
| 0.72 | 0.698 | 0.791 | 0.239 | 0.277 |
| 1.45 | 0.658 | 0.831 | 0.231 | 0.449 |
| 2.20 | 0.617 | 0.875 | 0.219 | 0.588 |
| 2.96 | 0.565 | 0.907 | 0.196 | 0.658 |
| 3.74 | 0.510 | 0.908 | 0.161 | 0.747 |
| 4.62 | 0.442 | 0.906 | 0.120 | 0.582 |
| 5.49 | 0.367 | 0.901 | 0.084 | 0.267 |
| 6.36 | 0.314 | 0.898 | 0.062 | 0.181 |

Hop 13 takes the ion from the site of atom 47 in cell [−1 0 0] to that of atom 44. At the highest image its neighbours are Br at 3.01, Br at 3.01, Br at 3.09, Br at 3.11, Br at 4.47, Br at 4.60 Å. The tries that converged had saddles at 0.625, 0.625 and 0.625 eV.

| Path (Å) | x | y | z | Energy (eV) |
| --- | --- | --- | --- | --- |
| 0.00 | -0.429 | 0.292 | 0.259 | 0.094 |
| 0.80 | -0.399 | 0.278 | 0.259 | 0.113 |
| 1.60 | -0.350 | 0.233 | 0.259 | 0.366 |
| 2.42 | -0.315 | 0.177 | 0.258 | 0.625 |
| 3.40 | -0.278 | 0.111 | 0.257 | 0.341 |
| 4.37 | -0.263 | 0.063 | 0.255 | 0.138 |
| 5.33 | -0.168 | 0.055 | 0.251 | 0.182 |
| 6.27 | -0.041 | 0.053 | 0.252 | 0.085 |
| 7.21 | 0.038 | 0.054 | 0.255 | 0.005 |

Hop 14 takes the ion from the site of atom 43 in cell [0 0 0] to that of atom 35. At the highest image its neighbours are Cl at 2.97, Cl at 3.01, Br at 3.02, Br at 3.28, Tl at 3.56, Br at 3.62 Å.

| Path (Å) | x | y | z | Energy (eV) |
| --- | --- | --- | --- | --- |
| 0.00 | 0.265 | 0.602 | 0.268 | 0.186 |
| 0.90 | 0.277 | 0.597 | 0.278 | 0.257 |
| 1.81 | 0.300 | 0.588 | 0.301 | 0.473 |
| 2.72 | 0.327 | 0.566 | 0.339 | 0.838 |
| 3.62 | 0.350 | 0.538 | 0.383 | 1.029 |
| 4.70 | 0.349 | 0.529 | 0.440 | 0.874 |
| 5.78 | 0.317 | 0.531 | 0.498 | 0.532 |
| 6.86 | 0.285 | 0.536 | 0.543 | 0.203 |
| 7.95 | 0.261 | 0.542 | 0.563 | 0.114 |

Hop 15 takes the ion from the site of atom 46 in cell [0 0 0] to that of atom 33. At the highest image its neighbours are Br at 2.94, Cl at 3.04, Br at 3.13, Br at 3.24, Sc at 4.20, Tl at 4.28 Å. The tries that converged had saddles at 0.814, 0.816 and 0.814 eV.

| Path (Å) | x | y | z | Energy (eV) |
| --- | --- | --- | --- | --- |
| 0.00 | 0.257 | 0.231 | 0.758 | 0.277 |
| 0.76 | 0.303 | 0.214 | 0.766 | 0.311 |
| 1.52 | 0.345 | 0.175 | 0.775 | 0.494 |
| 2.29 | 0.382 | 0.129 | 0.787 | 0.676 |
| 3.06 | 0.427 | 0.087 | 0.808 | 0.745 |
| 3.84 | 0.480 | 0.086 | 0.844 | 0.814 |
| 4.77 | 0.547 | 0.092 | 0.888 | 0.661 |
| 5.71 | 0.625 | 0.099 | 0.928 | 0.297 |
| 6.64 | 0.688 | 0.104 | 0.953 | 0.181 |

Hop 16 takes the ion from the site of atom 41 in cell [0 0 0] to that of atom 34. At the highest image its neighbours are Cl at 2.91, Br at 2.96, Br at 3.09, Tl at 3.61, Tl at 3.66, Cl at 3.78 Å. The tries that converged had saddles at 0.897, 0.889 and 0.891 eV.

| Path (Å) | x | y | z | Energy (eV) |
| --- | --- | --- | --- | --- |
| 0.00 | 0.721 | 0.398 | 0.766 | 0.101 |
| 0.78 | 0.674 | 0.404 | 0.779 | 0.147 |
| 1.55 | 0.625 | 0.421 | 0.803 | 0.373 |
| 2.31 | 0.578 | 0.442 | 0.832 | 0.709 |
| 3.06 | 0.531 | 0.467 | 0.865 | 0.889 |
| 3.94 | 0.460 | 0.490 | 0.901 | 0.681 |
| 4.81 | 0.382 | 0.508 | 0.926 | 0.377 |
| 5.66 | 0.309 | 0.528 | 0.940 | 0.164 |
| 6.49 | 0.256 | 0.542 | 0.945 | 0.114 |

Hop 17 takes the ion from the site of atom 47 in cell [0 0 0] to that of atom 44. At the highest image its neighbours are Br at 3.04, Br at 3.05, Br at 3.12, Br at 3.14, Br at 3.79, Br at 3.95 Å. The tries that converged had saddles at 0.407, 0.407 and 0.406 eV.

| Path (Å) | x | y | z | Energy (eV) |
| --- | --- | --- | --- | --- |
| 0.00 | 0.540 | 0.294 | 0.258 | 0.095 |
| 1.10 | 0.511 | 0.293 | 0.258 | 0.102 |
| 2.21 | 0.391 | 0.291 | 0.257 | 0.326 |
| 3.32 | 0.247 | 0.272 | 0.257 | 0.298 |
| 4.44 | 0.170 | 0.245 | 0.257 | 0.262 |
| 5.56 | 0.133 | 0.169 | 0.257 | 0.406 |
| 6.48 | 0.108 | 0.106 | 0.256 | 0.160 |
| 7.39 | 0.078 | 0.067 | 0.256 | 0.003 |
| 8.30 | 0.066 | 0.059 | 0.255 | 0.005 |

Hop 18 takes the ion from the site of atom 43 in cell [0 0 0] to that of atom 37. At the highest image its neighbours are Cl at 2.95, Br at 2.98, Cl at 3.07, Br at 3.33, Tl at 3.93, Tl at 3.98 Å. The tries that converged had saddles at 0.826, 0.826 and 0.825 eV.

| Path (Å) | x | y | z | Energy (eV) |
| --- | --- | --- | --- | --- |
| 0.00 | 0.268 | 0.609 | 0.267 | 0.276 |
| 1.04 | 0.291 | 0.642 | 0.274 | 0.314 |
| 2.07 | 0.268 | 0.694 | 0.287 | 0.543 |
| 3.10 | 0.227 | 0.749 | 0.310 | 0.749 |
| 4.11 | 0.227 | 0.799 | 0.350 | 0.825 |
| 5.03 | 0.252 | 0.834 | 0.393 | 0.643 |
| 5.93 | 0.285 | 0.867 | 0.428 | 0.346 |
| 6.84 | 0.307 | 0.889 | 0.448 | 0.167 |
| 7.75 | 0.307 | 0.895 | 0.454 | 0.114 |

Hop 19 takes the ion from the site of atom 43 in cell [0 0 0] to that of atom 39. At the highest image its neighbours are Br at 2.94, Br at 3.01, Br at 3.11, Tl at 3.66, Tl at 3.85, Tl at 3.85 Å.

| Path (Å) | x | y | z | Energy (eV) |
| --- | --- | --- | --- | --- |
| 0.00 | 0.274 | 0.601 | 0.262 | 0.184 |
| 0.85 | 0.334 | 0.597 | 0.247 | 0.252 |
| 1.71 | 0.396 | 0.582 | 0.222 | 0.518 |
| 2.57 | 0.456 | 0.562 | 0.192 | 0.896 |
| 3.42 | 0.515 | 0.537 | 0.156 | 1.129 |
| 4.23 | 0.571 | 0.512 | 0.120 | 0.864 |
| 5.03 | 0.632 | 0.492 | 0.091 | 0.454 |
| 5.86 | 0.693 | 0.473 | 0.072 | 0.185 |
| 6.69 | 0.737 | 0.461 | 0.065 | 0.114 |

Hop 20 takes the ion from the site of atom 43 in cell [1 0 0] to that of atom 38. At the highest image its neighbours are Br at 3.00, Br at 3.02, Cl at 3.09, Br at 3.32, Tl at 3.74, Br at 3.89 Å. The tries that converged had saddles at 0.694, 0.694 and 0.693 eV.

| Path (Å) | x | y | z | Energy (eV) |
| --- | --- | --- | --- | --- |
| 0.00 | 1.263 | 0.600 | 0.266 | 0.100 |
| 0.85 | 1.194 | 0.582 | 0.267 | 0.152 |
| 1.71 | 1.117 | 0.554 | 0.269 | 0.286 |
| 2.58 | 1.055 | 0.515 | 0.275 | 0.473 |
| 3.46 | 1.003 | 0.467 | 0.292 | 0.612 |
| 4.34 | 0.950 | 0.453 | 0.333 | 0.693 |
| 5.37 | 0.883 | 0.455 | 0.385 | 0.457 |
| 6.39 | 0.808 | 0.459 | 0.425 | 0.178 |
| 7.41 | 0.756 | 0.458 | 0.442 | 0.114 |

Hop 21 takes the ion from the site of atom 48 in cell [0 0 0] to that of atom 39. At the highest image its neighbours are Br at 2.88, Br at 3.05, Br at 3.08, Br at 3.44, Tl at 3.61, Tl at 3.85 Å.

| Path (Å) | x | y | z | Energy (eV) |
| --- | --- | --- | --- | --- |
| 0.00 | 0.757 | 0.764 | 0.252 | 0.183 |
| 1.17 | 0.728 | 0.739 | 0.249 | 0.287 |
| 2.35 | 0.688 | 0.685 | 0.237 | 0.558 |
| 3.54 | 0.642 | 0.620 | 0.210 | 0.934 |
| 4.73 | 0.630 | 0.557 | 0.162 | 1.168 |
| 5.67 | 0.665 | 0.522 | 0.119 | 0.928 |
| 6.62 | 0.704 | 0.490 | 0.084 | 0.526 |
| 7.58 | 0.728 | 0.471 | 0.070 | 0.300 |
| 8.55 | 0.741 | 0.462 | 0.065 | 0.181 |

Hop 22 takes the ion from the site of atom 38 in cell [0 0 0] to that of atom 36. At the highest image its neighbours are Br at 2.93, Br at 2.98, Br at 3.03, Br at 3.19, Tl at 3.31, Br at 3.59 Å.

| Path (Å) | x | y | z | Energy (eV) |
| --- | --- | --- | --- | --- |
| 0.00 | 0.746 | 0.447 | 0.447 | 0.240 |
| 1.10 | 0.724 | 0.438 | 0.447 | 0.308 |
| 2.20 | 0.706 | 0.395 | 0.441 | 0.691 |
| 3.31 | 0.694 | 0.335 | 0.437 | 1.207 |
| 4.43 | 0.708 | 0.266 | 0.446 | 1.500 |
| 5.54 | 0.733 | 0.199 | 0.471 | 1.186 |
| 6.66 | 0.734 | 0.151 | 0.503 | 0.620 |
| 7.81 | 0.718 | 0.119 | 0.538 | 0.192 |
| 8.97 | 0.693 | 0.103 | 0.557 | 0.103 |

Hop 23 takes the ion from the site of atom 37 in cell [0 0 0] to that of atom 35. At the highest image its neighbours are Cl at 2.86, Cl at 2.92, Br at 3.01, Br at 3.21, Tl at 3.59, Br at 3.61 Å.

| Path (Å) | x | y | z | Energy (eV) |
| --- | --- | --- | --- | --- |
| 0.00 | 0.305 | 0.892 | 0.457 | 0.182 |
| 0.92 | 0.286 | 0.870 | 0.470 | 0.267 |
| 1.84 | 0.273 | 0.832 | 0.491 | 0.609 |
| 2.77 | 0.277 | 0.786 | 0.517 | 1.167 |
| 3.69 | 0.300 | 0.729 | 0.543 | 1.509 |
| 4.59 | 0.308 | 0.671 | 0.557 | 1.220 |
| 5.49 | 0.297 | 0.617 | 0.561 | 0.738 |
| 6.40 | 0.278 | 0.573 | 0.561 | 0.375 |
| 7.31 | 0.263 | 0.548 | 0.563 | 0.277 |

Hop 24 takes the ion from the site of atom 43 in cell [0 0 1] to that of atom 34. At the highest image its neighbours are Br at 2.98, Br at 3.07, Br at 3.07, Br at 3.29, Cl at 3.40, Tl at 3.44 Å.

| Path (Å) | x | y | z | Energy (eV) |
| --- | --- | --- | --- | --- |
| 0.00 | 0.258 | 0.599 | 1.261 | 0.098 |
| 0.99 | 0.280 | 0.597 | 1.251 | 0.201 |
| 1.99 | 0.310 | 0.587 | 1.222 | 0.495 |
| 3.02 | 0.339 | 0.560 | 1.180 | 0.951 |
| 4.06 | 0.362 | 0.525 | 1.130 | 1.181 |
| 5.21 | 0.355 | 0.517 | 1.069 | 1.049 |
| 6.36 | 0.322 | 0.520 | 1.008 | 0.600 |
| 7.52 | 0.287 | 0.530 | 0.966 | 0.228 |
| 8.68 | 0.250 | 0.545 | 0.944 | 0.114 |

Hop 25 takes the ion from the site of atom 43 in cell [0 0 0] to that of atom 40. At the highest image its neighbours are Br at 2.98, Br at 3.04, Br at 3.13, Br at 3.30, Tl at 3.76, Tl at 3.89 Å. The tries that converged had saddles at 0.902, 0.902 and 0.903 eV.

| Path (Å) | x | y | z | Energy (eV) |
| --- | --- | --- | --- | --- |
| 0.00 | 0.265 | 0.606 | 0.265 | 0.239 |
| 1.09 | 0.295 | 0.640 | 0.256 | 0.293 |
| 2.19 | 0.278 | 0.694 | 0.241 | 0.556 |
| 3.29 | 0.235 | 0.753 | 0.218 | 0.833 |
| 4.38 | 0.224 | 0.809 | 0.176 | 0.902 |
| 5.35 | 0.248 | 0.844 | 0.131 | 0.719 |
| 6.34 | 0.282 | 0.877 | 0.090 | 0.382 |
| 7.33 | 0.311 | 0.896 | 0.066 | 0.179 |
| 8.33 | 0.311 | 0.899 | 0.059 | 0.113 |

Hop 26 takes the ion from the site of atom 46 in cell [0 0 0] to that of atom 34. At the highest image its neighbours are Br at 2.87, Cl at 3.00, Cl at 3.00, Br at 3.52, Tl at 3.52, Tl at 3.80 Å.

| Path (Å) | x | y | z | Energy (eV) |
| --- | --- | --- | --- | --- |
| 0.00 | 0.240 | 0.237 | 0.758 | 0.100 |
| 1.20 | 0.269 | 0.259 | 0.763 | 0.191 |
| 2.40 | 0.310 | 0.314 | 0.777 | 0.450 |
| 3.59 | 0.362 | 0.380 | 0.802 | 0.831 |
| 4.78 | 0.382 | 0.443 | 0.849 | 1.065 |
| 5.77 | 0.350 | 0.482 | 0.895 | 0.838 |
| 6.76 | 0.307 | 0.515 | 0.929 | 0.478 |
| 7.77 | 0.279 | 0.533 | 0.941 | 0.275 |
| 8.77 | 0.254 | 0.543 | 0.945 | 0.180 |

Hop 27 takes the ion from the site of atom 43 in cell [1 0 0] to that of atom 39. At the highest image its neighbours are Br at 3.01, Br at 3.06, Br at 3.15, Br at 3.30, Tl at 3.73, Br at 3.85 Å. The tries that converged had saddles at 0.718, 0.718 and 0.719 eV.

| Path (Å) | x | y | z | Energy (eV) |
| --- | --- | --- | --- | --- |
| 0.00 | 1.263 | 0.601 | 0.262 | 0.186 |
| 0.91 | 1.183 | 0.581 | 0.258 | 0.247 |
| 1.82 | 1.106 | 0.549 | 0.252 | 0.399 |
| 2.71 | 1.047 | 0.507 | 0.239 | 0.582 |
| 3.59 | 1.000 | 0.457 | 0.222 | 0.643 |
| 4.47 | 0.945 | 0.454 | 0.181 | 0.718 |
| 5.44 | 0.880 | 0.459 | 0.133 | 0.522 |
| 6.41 | 0.808 | 0.463 | 0.092 | 0.209 |
| 7.40 | 0.744 | 0.461 | 0.067 | 0.115 |

Hop 28 takes the ion from the site of atom 48 in cell [−1 0 0] to that of atom 40. At the highest image its neighbours are Br at 2.97, Br at 3.13, Br at 3.13, Br at 3.29, Tl at 3.46, Tl at 3.64 Å.

| Path (Å) | x | y | z | Energy (eV) |
| --- | --- | --- | --- | --- |
| 0.00 | -0.243 | 0.766 | 0.252 | 0.241 |
| 1.07 | -0.136 | 0.770 | 0.250 | 0.360 |
| 2.13 | -0.036 | 0.786 | 0.242 | 0.660 |
| 3.21 | 0.064 | 0.802 | 0.224 | 0.972 |
| 4.30 | 0.167 | 0.812 | 0.186 | 1.116 |
| 5.23 | 0.211 | 0.841 | 0.143 | 0.991 |
| 6.16 | 0.247 | 0.871 | 0.103 | 0.614 |
| 7.09 | 0.277 | 0.889 | 0.076 | 0.302 |
| 8.02 | 0.310 | 0.899 | 0.057 | 0.181 |

Hop 29 takes the ion from the site of atom 46 in cell [1 0 0] to that of atom 33. At the highest image its neighbours are Br at 2.94, Cl at 3.10, Br at 3.14, Cl at 3.25, Tl at 3.34, Tl at 3.76 Å.

| Path (Å) | x | y | z | Energy (eV) |
| --- | --- | --- | --- | --- |
| 0.00 | 1.243 | 0.234 | 0.756 | 0.276 |
| 1.06 | 1.140 | 0.231 | 0.761 | 0.373 |
| 2.12 | 1.039 | 0.218 | 0.771 | 0.652 |
| 3.19 | 0.938 | 0.206 | 0.792 | 0.954 |
| 4.26 | 0.834 | 0.199 | 0.829 | 1.082 |
| 5.18 | 0.788 | 0.175 | 0.873 | 0.975 |
| 6.09 | 0.753 | 0.143 | 0.913 | 0.633 |
| 7.00 | 0.718 | 0.117 | 0.941 | 0.307 |
| 7.91 | 0.692 | 0.104 | 0.958 | 0.181 |

Hop 30 takes the ion from the site of atom 44 in cell [1 0 1] to that of atom 33. At the highest image its neighbours are Br at 2.99, Br at 3.02, Br at 3.19, Br at 3.22, Sc at 3.89, Br at 3.93 Å.

| Path (Å) | x | y | z | Energy (eV) |
| --- | --- | --- | --- | --- |
| 0.00 | 1.041 | 0.052 | 1.252 | 0.276 |
| 1.04 | 1.008 | 0.058 | 1.242 | 0.341 |
| 2.09 | 0.932 | 0.071 | 1.217 | 0.610 |
| 3.15 | 0.854 | 0.084 | 1.177 | 0.959 |
| 4.23 | 0.815 | 0.096 | 1.118 | 1.169 |
| 5.24 | 0.765 | 0.102 | 1.068 | 0.944 |
| 6.26 | 0.730 | 0.101 | 1.019 | 0.498 |
| 7.30 | 0.709 | 0.102 | 0.978 | 0.173 |
| 8.35 | 0.694 | 0.103 | 0.959 | 0.096 |

Hop 31 takes the ion from the site of atom 37 in cell [1 −1 0] to that of atom 36. At the highest image its neighbours are Br at 2.96, Br at 2.99, Br at 3.17, Br at 3.24, Br at 3.52, Br at 3.66 Å.

| Path (Å) | x | y | z | Energy (eV) |
| --- | --- | --- | --- | --- |
| 0.00 | 1.306 | -0.101 | 0.458 | 0.240 |
| 1.08 | 1.282 | -0.096 | 0.461 | 0.282 |
| 2.16 | 1.208 | -0.069 | 0.468 | 0.581 |
| 3.23 | 1.110 | -0.032 | 0.485 | 1.090 |
| 4.29 | 1.000 | -0.006 | 0.515 | 1.397 |
| 5.38 | 0.890 | 0.025 | 0.542 | 1.103 |
| 6.47 | 0.791 | 0.066 | 0.554 | 0.598 |
| 7.55 | 0.719 | 0.092 | 0.557 | 0.316 |
| 8.62 | 0.693 | 0.098 | 0.557 | 0.274 |

Hop 32 takes the ion from the site of atom 44 in cell [1 0 0] to that of atom 36. At the highest image its neighbours are Br at 2.98, Br at 3.06, Br at 3.19, Br at 3.21, Fe at 3.88, Br at 3.95 Å.

| Path (Å) | x | y | z | Energy (eV) |
| --- | --- | --- | --- | --- |
| 0.00 | 1.041 | 0.052 | 0.260 | 0.240 |
| 1.22 | 0.964 | 0.056 | 0.269 | 0.362 |
| 2.44 | 0.816 | 0.064 | 0.280 | 0.636 |
| 3.67 | 0.827 | 0.081 | 0.321 | 0.954 |
| 4.89 | 0.805 | 0.092 | 0.388 | 1.174 |
| 6.02 | 0.754 | 0.095 | 0.445 | 0.890 |
| 7.14 | 0.722 | 0.091 | 0.495 | 0.460 |
| 8.27 | 0.707 | 0.096 | 0.537 | 0.170 |
| 9.40 | 0.694 | 0.100 | 0.557 | 0.095 |

Hop 33 takes the ion from the site of atom 47 in cell [0 0 0] to that of atom 36. At the highest image its neighbours are Br at 2.97, Br at 2.99, Br at 3.03, Tl at 3.37, Br at 3.38, Br at 3.67 Å.

| Path (Å) | x | y | z | Energy (eV) |
| --- | --- | --- | --- | --- |
| 0.00 | 0.556 | 0.297 | 0.261 | 0.239 |
| 1.26 | 0.553 | 0.293 | 0.268 | 0.302 |
| 2.50 | 0.576 | 0.285 | 0.303 | 0.729 |
| 3.74 | 0.620 | 0.276 | 0.363 | 1.319 |
| 4.97 | 0.684 | 0.239 | 0.418 | 1.548 |
| 6.18 | 0.728 | 0.175 | 0.457 | 1.088 |
| 7.39 | 0.727 | 0.135 | 0.499 | 0.479 |
| 8.59 | 0.710 | 0.111 | 0.540 | 0.066 |
| 9.80 | 0.687 | 0.102 | 0.557 | 0.002 |

Hop 34 takes the ion from the site of atom 47 in cell [0 0 1] to that of atom 33. At the highest image its neighbours are Br at 2.97, Cl at 2.98, Br at 2.98, Tl at 3.25, Cl at 3.31, Br at 3.53 Å.

| Path (Å) | x | y | z | Energy (eV) |
| --- | --- | --- | --- | --- |
| 0.00 | 0.555 | 0.297 | 1.258 | 0.277 |
| 1.17 | 0.555 | 0.295 | 1.245 | 0.375 |
| 2.33 | 0.582 | 0.293 | 1.203 | 0.880 |
| 3.48 | 0.625 | 0.288 | 1.143 | 1.391 |
| 4.62 | 0.675 | 0.256 | 1.090 | 1.539 |
| 5.74 | 0.719 | 0.196 | 1.052 | 1.160 |
| 6.85 | 0.727 | 0.150 | 1.014 | 0.507 |
| 7.96 | 0.711 | 0.119 | 0.978 | 0.081 |
| 9.08 | 0.693 | 0.105 | 0.959 | 0.000 |

A hop's forward barrier is its saddle less its start, and its backward one the saddle less its end. The last column is the furthest that any other atom ends from where it began, which is large when the hop rearranges its surroundings.

| Hop | Length (Å) | Start (eV) | Saddle (eV) | End (eV) | Forward (eV) | Back (eV) | Steps | Others move (Å) |
| --- | --- | --- | --- | --- | --- | --- | --- | --- |
| 1 | 3.84 | 0.102 | 0.264 | 0.005 | 0.162 | 0.259 | 39 | 0.25 |
| 2 | 3.95 | 0.184 | 0.385 | 0.005 | 0.201 | 0.380 | 47 | 0.38 |
| 3 | 4.06 | 0.115 | 0.392 | 0.181 | 0.277 | 0.211 | 46 | 0.22 |
| 4 | 4.11 | 0.240 | 0.696 | 0.275 | 0.456 | 0.421 | 49 | 0.25 |
| 5 | 4.11 | 0.187 | 0.421 | 0.099 | 0.233 | 0.322 | 51 | 0.28 |
| 6 | 4.14 | 0.240 | 0.583 | 0.097 | 0.343 | 0.486 | 56 | 0.17 |
| 7 | 4.21 | 0.276 | 0.610 | 0.096 | 0.334 | 0.514 | 55 | 0.15 |
| 8 | 4.22 | 0.115 | 0.476 | 0.179 | 0.362 | 0.297 | 60 | 0.67 |
| 9 | 4.22 | 0.189 | 0.726 | 0.096 | 0.538 | 0.631 | 46 | 0.29 |
| 10 | 4.26 | 0.097 | 0.494 | 0.182 | 0.396 | 0.312 | 80 | 0.49 |
| 11 | 4.55 | 0.115 | 0.865 | 0.004 | 0.750 | 0.861 | 65 | 0.53 |
| 12 | 4.76 | 0.239 | 0.747 | 0.181 | 0.508 | 0.566 | 52 | 0.51 |
| 13 | 4.82 | 0.094 | 0.625 | 0.005 | 0.531 | 0.619 | 63 | 0.23 |
| 14 | 4.83 | 0.186 | 1.029 | 0.114 | 0.843 | 0.915 | 53 | 0.47 |
| 15 | 4.84 | 0.277 | 0.814 | 0.181 | 0.538 | 0.633 | 50 | 0.48 |
| 16 | 4.87 | 0.101 | 0.889 | 0.114 | 0.789 | 0.776 | 61 | 0.48 |
| 17 | 4.87 | 0.095 | 0.406 | 0.005 | 0.311 | 0.401 | 98 | 0.20 |
| 18 | 4.97 | 0.276 | 0.825 | 0.114 | 0.549 | 0.711 | 57 | 0.44 |
| 19 | 4.97 | 0.184 | 1.129 | 0.114 | 0.945 | 1.015 | 45 | 0.48 |
| 20 | 5.02 | 0.100 | 0.693 | 0.114 | 0.593 | 0.579 | 55 | 0.47 |
| 21 | 5.05 | 0.183 | 1.168 | 0.181 | 0.985 | 0.987 | 60 | 0.50 |
| 22 | 5.06 | 0.240 | 1.500 | 0.103 | 1.261 | 1.398 | 79 | 0.27 |
| 23 | 5.06 | 0.182 | 1.509 | 0.277 | 1.327 | 1.233 | 66 | 0.36 |
| 24 | 5.10 | 0.098 | 1.181 | 0.114 | 1.082 | 1.067 | 52 | 0.54 |
| 25 | 5.13 | 0.239 | 0.902 | 0.113 | 0.662 | 0.789 | 49 | 0.48 |
| 26 | 5.13 | 0.100 | 1.065 | 0.180 | 0.966 | 0.885 | 56 | 0.49 |
| 27 | 5.21 | 0.186 | 0.718 | 0.115 | 0.532 | 0.603 | 44 | 0.49 |
| 28 | 5.28 | 0.241 | 1.116 | 0.181 | 0.874 | 0.935 | 46 | 0.52 |
| 29 | 5.33 | 0.276 | 1.082 | 0.181 | 0.806 | 0.901 | 46 | 0.54 |
| 30 | 5.37 | 0.276 | 1.169 | 0.096 | 0.892 | 1.073 | 72 | 0.24 |
| 31 | 5.39 | 0.240 | 1.397 | 0.274 | 1.157 | 1.122 | 51 | 0.28 |
| 32 | 5.44 | 0.240 | 1.174 | 0.095 | 0.933 | 1.079 | 72 | 0.27 |
| 33 | 5.49 | 0.239 | 1.548 | 0.002 | 1.309 | 1.546 | 66 | 0.25 |
| 34 | 5.53 | 0.277 | 1.539 | 0.000 | 1.263 | 1.539 | 66 | 0.26 |

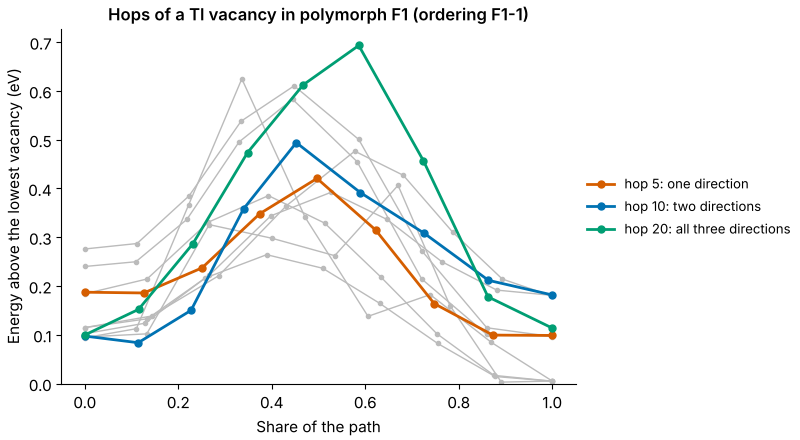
The energy along the ten lowest hops of a Tl vacancy in polymorph F1 (ordering F1-1), and 1 more that opens a way across, with a point for each image of the band. The coloured ones are those that first open a way across the crystal.

The ends also give a vacancy's energy on each kind of site. Where the lowest and highest differ, the vacancy can relax in more than one way.

| Atoms | Lowest end (eV) | Highest end (eV) |
| --- | --- | --- |
| 45 and 47 | 0.000 | 0.005 |
| 42 and 44 | 0.094 | 0.097 |
| 34 and 38 | 0.096 | 0.103 |
| 41 and 43 | 0.113 | 0.115 |
| 46 and 48 | 0.179 | 0.182 |
| 35 and 39 | 0.182 | 0.189 |
| 36 and 40 | 0.239 | 0.241 |
| 33 and 37 | 0.274 | 0.277 |

An easy hop may only rattle a vacancy between two sites. So the hops and their copies under the symmetry were added in order of their saddles, until they joined a site to its own image in another cell. That saddle, measured from the lowest vacancy, is the barrier to crossing the crystal.

| Crosses | Barrier (eV) | Set by hop |
| --- | --- | --- |
| along [0 0 1] | 0.421 | 5 |
| within the (0 1 0) planes | 0.494 | 10 |
| in all three directions | 0.693 | 20 |

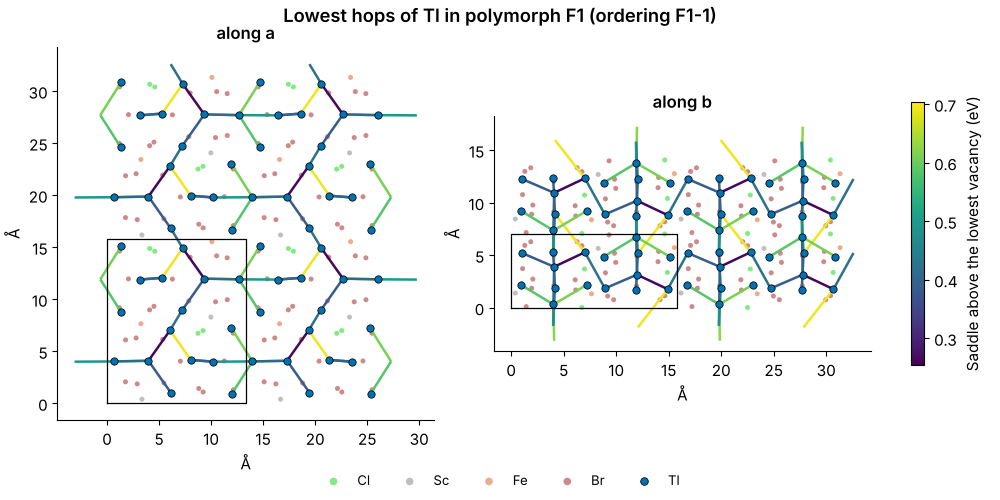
The Tl sites of polymorph F1 (ordering F1-1) (outlined) and the hops between them whose saddles lie at most 0.69 eV above the lowest vacancy, drawn as straight lines and coloured by that height. They cross the crystal in all three directions. The black outline is the smallest cell (a, b, c = 7.04, 13.33, 15.78 Å; α, β, γ = 90°, 90°, 90°), whose axes needn't be the conventional cell's. Hops that overlap in projection may lie at different depths.

A vacancy's strain and charge reach its images, so the limiting hops were found again in 3×2×2 cells (576 sites, 21.1 Å wide). The largest of the changes in a hop's forward barrier, its backward barrier and its saddle's height above the band's lowest point is taken as the error, or 0.01 eV if it's less.

| Hop | The band's energies in the larger box (eV) | Forward and back there (eV) | In the first box (eV) |
| --- | --- | --- | --- |
| 5 | 0.000, 0.011, 0.076, 0.188, 0.258, 0.158, -0.002, -0.077, -0.078 | 0.258, 0.337 | 0.233, 0.322 |
| 10 | 0.000, -0.005, 0.080, 0.275, 0.394, 0.312, 0.226, 0.118, 0.077 | 0.394, 0.317 | 0.396, 0.312 |
| 20 | 0.000, 0.051, 0.192, 0.377, 0.503, 0.584, 0.355, 0.077, 0.006 | 0.584, 0.578 | 0.593, 0.579 |

A Tl vacancy crosses the crystal along [0 0 1] over 0.42 ± 0.03 eV, within the (0 1 0) planes over 0.49 ± 0.01 eV and in all three directions over 0.69 ± 0.01 eV. The error is the change in the limiting hop's own barrier in a larger box,
  though a way in more directions may need an earlier row's hop too, and share its error. It leaves out any change in that hop's height above the lowest vacancy, and the potential's own error.

With no vacancies put in, no diffusion of Tl through the framework was resolved in 40 ps at up to 625 K.

#### Hops of a Br vacancy

Taking out one Br ion leaves a cell of charge +1, by the nominal charges, and that was given to the potential. The box was 2×2×1 cells, with 192 sites and a width of 14.1 Å. All energies are differences at one charge. In P2_1 the cell's 24 Br sites are of 12 kinds, with 113 distinct hops of up to 6.5 Å. The shortest, and any others needed to join the sites, were calculated, 49 in all. A longer hop, or a way through another element's sites, can be easier, so the barriers below are upper bounds in that respect.

For each hop both ends were relaxed, and a band of seven images between them was relaxed with its highest image climbing to the saddle, until no nudged force was over 0.03 eV/Å. Each band follows, with the moving ion's fractional coordinates. Energies are measured from the lowest point of all the bands, which is the vacancy's lowest form and can lie between two sites. A band can settle on a ridge or fail to converge, so those that failed, and those within 0.25 eV of the highest crossing, were tried twice more from other starts. The lowest is kept.

Hop 1 takes the ion from the site of atom 26 in cell [−1 0 0] to that of atom 21. At the highest image its neighbours are Fe at 2.40, Tl at 3.21, Tl at 3.24, Br at 3.37, Br at 3.37, Br at 3.39 Å. The tries that converged had saddles at 0.321, 0.319 and 0.320 eV.

| Path (Å) | x | y | z | Energy (eV) |
| --- | --- | --- | --- | --- |
| 0.00 | -0.432 | 0.689 | 0.070 | 0.033 |
| 0.51 | -0.407 | 0.688 | 0.073 | 0.039 |
| 1.02 | -0.354 | 0.683 | 0.078 | 0.129 |
| 1.52 | -0.291 | 0.676 | 0.082 | 0.257 |
| 2.02 | -0.224 | 0.670 | 0.085 | 0.319 |
| 2.57 | -0.151 | 0.665 | 0.086 | 0.261 |
| 3.13 | -0.084 | 0.662 | 0.086 | 0.133 |
| 3.71 | -0.035 | 0.661 | 0.086 | 0.041 |
| 4.30 | -0.009 | 0.662 | 0.085 | 0.013 |

Hop 2 takes the ion from the site of atom 18 in cell [0 0 0] to that of atom 14. At the highest image its neighbours are Fe at 2.41, Tl at 3.27, Tl at 3.32, Br at 3.48, Br at 3.50, Tl at 3.60 Å. The tries that converged had saddles at 0.032, 0.033 and 0.034 eV.

| Path (Å) | x | y | z | Energy (eV) |
| --- | --- | --- | --- | --- |
| 0.00 | 0.444 | 0.334 | 0.496 | 0.032 |
| 0.28 | 0.436 | 0.339 | 0.486 | 0.028 |
| 0.55 | 0.423 | 0.347 | 0.474 | 0.029 |
| 0.82 | 0.407 | 0.355 | 0.462 | 0.030 |
| 1.08 | 0.389 | 0.364 | 0.452 | 0.027 |
| 1.35 | 0.371 | 0.371 | 0.442 | 0.021 |
| 1.62 | 0.352 | 0.378 | 0.432 | 0.014 |
| 1.89 | 0.334 | 0.384 | 0.423 | 0.010 |
| 2.17 | 0.325 | 0.385 | 0.420 | 0.013 |

Hop 3 takes the ion from the site of atom 19 in cell [0 0 0] to that of atom 12. At the highest image its neighbours are Fe at 2.40, Tl at 3.22, Tl at 3.37, Br at 3.47, Br at 3.49, Tl at 3.86 Å. The tries that converged had saddles at 0.304, 0.305 and 0.313 eV.

| Path (Å) | x | y | z | Energy (eV) |
| --- | --- | --- | --- | --- |
| 0.00 | 0.356 | 0.129 | 0.403 | 0.121 |
| 0.44 | 0.341 | 0.124 | 0.417 | 0.139 |
| 0.87 | 0.318 | 0.116 | 0.436 | 0.195 |
| 1.30 | 0.292 | 0.109 | 0.457 | 0.258 |
| 1.71 | 0.267 | 0.103 | 0.478 | 0.298 |
| 2.12 | 0.245 | 0.100 | 0.500 | 0.304 |
| 2.63 | 0.222 | 0.099 | 0.526 | 0.275 |
| 3.14 | 0.204 | 0.098 | 0.550 | 0.237 |
| 3.65 | 0.186 | 0.097 | 0.567 | 0.229 |

Hop 4 takes the ion from the site of atom 22 in cell [1 0 0] to that of atom 10. At the highest image its neighbours are Fe at 2.54, Tl at 3.40, Br at 3.49, Br at 3.50, Tl at 3.52, Tl at 3.55 Å. The tries that converged had saddles at 0.099, 0.097 and 0.101 eV.

| Path (Å) | x | y | z | Energy (eV) |
| --- | --- | --- | --- | --- |
| 0.00 | 1.068 | 0.761 | 0.883 | 0.036 |
| 0.47 | 1.040 | 0.747 | 0.875 | 0.041 |
| 0.92 | 1.003 | 0.729 | 0.867 | 0.055 |
| 1.38 | 0.965 | 0.711 | 0.863 | 0.066 |
| 1.83 | 0.931 | 0.689 | 0.864 | 0.079 |
| 2.29 | 0.898 | 0.667 | 0.869 | 0.091 |
| 2.76 | 0.865 | 0.645 | 0.876 | 0.094 |
| 3.23 | 0.831 | 0.627 | 0.884 | 0.090 |
| 3.71 | 0.807 | 0.617 | 0.889 | 0.097 |

Hop 5 takes the ion from the site of atom 25 in cell [0 0 0] to that of atom 23. At the highest image its neighbours are Fe at 2.36, Tl at 3.21, Tl at 3.26, Br at 3.46, Br at 3.47, Br at 3.51 Å. The tries that converged had saddles at 0.226, 0.231 and 0.228 eV.

| Path (Å) | x | y | z | Energy (eV) |
| --- | --- | --- | --- | --- |
| 0.00 | 0.894 | 0.216 | 0.409 | 0.029 |
| 0.60 | 0.898 | 0.230 | 0.421 | 0.045 |
| 1.18 | 0.902 | 0.249 | 0.444 | 0.117 |
| 1.75 | 0.910 | 0.267 | 0.472 | 0.197 |
| 2.31 | 0.923 | 0.284 | 0.501 | 0.226 |
| 2.82 | 0.938 | 0.300 | 0.527 | 0.193 |
| 3.33 | 0.955 | 0.314 | 0.551 | 0.139 |
| 3.85 | 0.966 | 0.320 | 0.570 | 0.105 |
| 4.37 | 0.970 | 0.321 | 0.580 | 0.097 |

Hop 6 takes the ion from the site of atom 21 in cell [1 0 0] to that of atom 16. At the highest image its neighbours are Fe at 2.43, Tl at 3.15, Tl at 3.29, Br at 3.40, Br at 3.45, Br at 3.72 Å. The tries that converged had saddles at 0.181, 0.181 and 0.180 eV.

| Path (Å) | x | y | z | Energy (eV) |
| --- | --- | --- | --- | --- |
| 0.00 | 1.014 | 0.699 | 0.090 | 0.128 |
| 0.56 | 1.007 | 0.724 | 0.093 | 0.128 |
| 1.13 | 0.992 | 0.759 | 0.097 | 0.158 |
| 1.69 | 0.967 | 0.797 | 0.098 | 0.180 |
| 2.10 | 0.945 | 0.823 | 0.095 | 0.169 |
| 2.51 | 0.920 | 0.848 | 0.091 | 0.129 |
| 2.93 | 0.896 | 0.870 | 0.087 | 0.077 |
| 3.34 | 0.873 | 0.887 | 0.082 | 0.037 |
| 3.76 | 0.859 | 0.898 | 0.080 | 0.030 |

Hop 7 takes the ion from the site of atom 25 in cell [−1 0 0] to that of atom 19. At the highest image its neighbours are Fe at 2.42, Tl at 3.19, Br at 3.41, Br at 3.49, Tl at 3.66, Br at 3.87 Å. The tries that converged had saddles at 0.255, 0.256 and 0.254 eV.

| Path (Å) | x | y | z | Energy (eV) |
| --- | --- | --- | --- | --- |
| 0.00 | -0.061 | 0.205 | 0.394 | 0.222 |
| 0.69 | -0.007 | 0.190 | 0.392 | 0.235 |
| 1.37 | 0.066 | 0.173 | 0.388 | 0.254 |
| 1.80 | 0.119 | 0.164 | 0.385 | 0.239 |
| 2.23 | 0.173 | 0.156 | 0.383 | 0.205 |
| 2.66 | 0.224 | 0.148 | 0.382 | 0.166 |
| 3.09 | 0.269 | 0.142 | 0.383 | 0.130 |
| 3.54 | 0.309 | 0.137 | 0.385 | 0.102 |
| 4.00 | 0.340 | 0.133 | 0.386 | 0.094 |

Hop 8 takes the ion from the site of atom 24 in cell [0 0 0] to that of atom 13. At the highest image its neighbours are Sc at 2.52, Tl at 3.18, Tl at 3.30, Cl at 3.53, Br at 3.57, Tl at 3.99 Å. The tries that converged had saddles at 0.814, 0.817 and 0.816 eV.

| Path (Å) | x | y | z | Energy (eV) |
| --- | --- | --- | --- | --- |
| 0.00 | 0.631 | 0.874 | 0.616 | 0.594 |
| 0.48 | 0.643 | 0.877 | 0.602 | 0.615 |
| 0.96 | 0.667 | 0.886 | 0.580 | 0.691 |
| 1.43 | 0.695 | 0.894 | 0.557 | 0.775 |
| 1.90 | 0.723 | 0.900 | 0.532 | 0.814 |
| 2.41 | 0.751 | 0.904 | 0.505 | 0.781 |
| 2.93 | 0.776 | 0.905 | 0.478 | 0.701 |
| 3.46 | 0.795 | 0.905 | 0.454 | 0.632 |
| 3.99 | 0.813 | 0.905 | 0.439 | 0.617 |

Hop 9 takes the ion from the site of atom 26 in cell [0 0 0] to that of atom 16. At the highest image its neighbours are Fe at 2.42, Tl at 3.09, Tl at 3.21, Br at 3.34, Br at 3.42, Br at 3.77 Å. The tries that converged had saddles at 0.409, 0.409 and 0.407 eV.

| Path (Å) | x | y | z | Energy (eV) |
| --- | --- | --- | --- | --- |
| 0.00 | 0.534 | 0.692 | 0.064 | 0.121 |
| 0.74 | 0.550 | 0.718 | 0.071 | 0.189 |
| 1.48 | 0.584 | 0.756 | 0.078 | 0.338 |
| 2.22 | 0.631 | 0.798 | 0.082 | 0.407 |
| 2.69 | 0.667 | 0.826 | 0.083 | 0.359 |
| 3.15 | 0.705 | 0.851 | 0.083 | 0.252 |
| 3.63 | 0.747 | 0.873 | 0.082 | 0.128 |
| 4.12 | 0.787 | 0.891 | 0.081 | 0.039 |
| 4.62 | 0.817 | 0.902 | 0.080 | 0.012 |

Hop 10 takes the ion from the site of atom 23 in cell [0 0 0] to that of atom 18. At the highest image its neighbours are Tl at 2.98, Tl at 3.02, Tl at 3.07, Br at 3.64, Br at 3.68, Br at 3.70 Å. The tries that converged had saddles at 0.565, 0.564 and 0.564 eV.

| Path (Å) | x | y | z | Energy (eV) |
| --- | --- | --- | --- | --- |
| 0.00 | 0.968 | 0.333 | 0.590 | 0.017 |
| 0.57 | 0.948 | 0.327 | 0.588 | 0.023 |
| 1.15 | 0.893 | 0.321 | 0.588 | 0.217 |
| 1.74 | 0.822 | 0.322 | 0.592 | 0.473 |
| 2.35 | 0.741 | 0.323 | 0.590 | 0.564 |
| 3.04 | 0.651 | 0.325 | 0.588 | 0.461 |
| 3.73 | 0.567 | 0.324 | 0.586 | 0.270 |
| 4.42 | 0.502 | 0.311 | 0.574 | 0.068 |
| 5.11 | 0.479 | 0.308 | 0.570 | 0.031 |

Hop 11 takes the ion from the site of atom 20 in cell [−1 0 0] to that of atom 15. At the highest image its neighbours are Sc at 2.58, Tl at 3.42, Br at 3.56, Cl at 3.57, Tl at 3.79, Tl at 3.80 Å. The tries that converged had saddles at 0.512, 0.516 and 0.511 eV.

| Path (Å) | x | y | z | Energy (eV) |
| --- | --- | --- | --- | --- |
| 0.00 | -0.069 | 0.250 | 0.136 | 0.508 |
| 0.45 | -0.034 | 0.270 | 0.147 | 0.508 |
| 0.90 | 0.005 | 0.289 | 0.155 | 0.510 |
| 1.34 | 0.044 | 0.309 | 0.158 | 0.511 |
| 1.79 | 0.082 | 0.331 | 0.156 | 0.508 |
| 2.24 | 0.118 | 0.351 | 0.149 | 0.496 |
| 2.68 | 0.153 | 0.370 | 0.140 | 0.475 |
| 3.12 | 0.189 | 0.385 | 0.131 | 0.456 |
| 3.57 | 0.226 | 0.396 | 0.125 | 0.451 |

Hop 12 takes the ion from the site of atom 24 in cell [−1 0 0] to that of atom 17. At the highest image its neighbours are Sc at 2.56, Tl at 3.15, Br at 3.52, Br at 3.63, Tl at 3.80, Tl at 3.95 Å. The tries that converged had saddles at 0.659, 0.671 and 0.661 eV.

| Path (Å) | x | y | z | Energy (eV) |
| --- | --- | --- | --- | --- |
| 0.00 | -0.352 | 0.867 | 0.632 | 0.455 |
| 0.52 | -0.313 | 0.862 | 0.635 | 0.465 |
| 1.05 | -0.263 | 0.854 | 0.638 | 0.508 |
| 1.56 | -0.205 | 0.845 | 0.638 | 0.568 |
| 2.08 | -0.142 | 0.833 | 0.636 | 0.630 |
| 2.59 | -0.077 | 0.823 | 0.632 | 0.659 |
| 3.10 | -0.019 | 0.811 | 0.628 | 0.642 |
| 3.63 | 0.032 | 0.799 | 0.624 | 0.613 |
| 4.17 | 0.066 | 0.792 | 0.621 | 0.616 |

Hop 13 takes the ion from the site of atom 28 in cell [0 0 0] to that of atom 10. At the highest image its neighbours are Fe at 2.43, Tl at 3.07, Br at 3.36, Br at 3.45, Tl at 3.73, Tl at 3.97 Å. The tries that converged had saddles at 0.531, 0.533 and 0.527 eV.

| Path (Å) | x | y | z | Energy (eV) |
| --- | --- | --- | --- | --- |
| 0.00 | 0.635 | 0.887 | 0.882 | 0.033 |
| 0.70 | 0.638 | 0.873 | 0.885 | 0.063 |
| 1.40 | 0.641 | 0.852 | 0.885 | 0.142 |
| 2.11 | 0.647 | 0.818 | 0.879 | 0.290 |
| 2.81 | 0.661 | 0.775 | 0.872 | 0.448 |
| 3.52 | 0.679 | 0.727 | 0.869 | 0.527 |
| 4.39 | 0.699 | 0.670 | 0.874 | 0.446 |
| 5.26 | 0.723 | 0.623 | 0.886 | 0.281 |
| 6.14 | 0.752 | 0.595 | 0.895 | 0.223 |

Hop 14 takes the ion from the site of atom 24 in cell [0 0 0] to that of atom 17. At the highest image its neighbours are Tl at 3.00, Tl at 3.12, Tl at 3.55, Tl at 3.62, Cl at 3.78, Sc at 3.86 Å.

| Path (Å) | x | y | z | Energy (eV) |
| --- | --- | --- | --- | --- |
| 0.00 | 0.592 | 0.861 | 0.629 | 0.452 |
| 0.75 | 0.553 | 0.853 | 0.624 | 0.481 |
| 1.50 | 0.494 | 0.835 | 0.616 | 0.584 |
| 2.26 | 0.410 | 0.812 | 0.615 | 0.878 |
| 3.02 | 0.317 | 0.810 | 0.625 | 1.125 |
| 3.62 | 0.244 | 0.801 | 0.624 | 1.049 |
| 4.22 | 0.176 | 0.795 | 0.617 | 0.797 |
| 4.81 | 0.131 | 0.791 | 0.616 | 0.619 |
| 5.38 | 0.119 | 0.787 | 0.618 | 0.617 |

Hop 15 takes the ion from the site of atom 23 in cell [−1 0 0] to that of atom 14. At the highest image its neighbours are Fe at 2.45, Tl at 3.07, Tl at 3.10, Br at 3.32, Br at 3.33, Cl at 3.68 Å. The tries that converged had saddles at 0.550, 0.557 and 0.549 eV.

| Path (Å) | x | y | z | Energy (eV) |
| --- | --- | --- | --- | --- |
| 0.00 | -0.006 | 0.328 | 0.590 | 0.034 |
| 0.78 | -0.009 | 0.340 | 0.584 | 0.081 |
| 1.56 | -0.004 | 0.360 | 0.563 | 0.229 |
| 2.32 | 0.019 | 0.380 | 0.530 | 0.441 |
| 3.08 | 0.055 | 0.395 | 0.491 | 0.549 |
| 3.77 | 0.100 | 0.403 | 0.455 | 0.452 |
| 4.45 | 0.149 | 0.406 | 0.424 | 0.258 |
| 5.13 | 0.200 | 0.402 | 0.400 | 0.089 |
| 5.79 | 0.242 | 0.397 | 0.386 | 0.032 |

Hop 16 takes the ion from the site of atom 19 in cell [0 0 0] to that of atom 18. At the highest image its neighbours are Fe at 2.38, Tl at 3.13, Tl at 3.34, Br at 3.36, Br at 3.38, Br at 3.46 Å. The tries that converged had saddles at 0.419, 0.415 and 0.419 eV.

| Path (Å) | x | y | z | Energy (eV) |
| --- | --- | --- | --- | --- |
| 0.00 | 0.367 | 0.127 | 0.378 | 0.013 |
| 0.77 | 0.385 | 0.140 | 0.392 | 0.060 |
| 1.54 | 0.418 | 0.162 | 0.415 | 0.205 |
| 2.30 | 0.451 | 0.195 | 0.440 | 0.357 |
| 3.06 | 0.476 | 0.233 | 0.467 | 0.415 |
| 3.76 | 0.484 | 0.265 | 0.494 | 0.376 |
| 4.45 | 0.482 | 0.293 | 0.524 | 0.295 |
| 5.14 | 0.477 | 0.309 | 0.554 | 0.234 |
| 5.84 | 0.471 | 0.312 | 0.569 | 0.230 |

Hop 17 takes the ion from the site of atom 25 in cell [0 0 0] to that of atom 19. At the highest image its neighbours are Tl at 2.97, Tl at 3.13, Tl at 3.25, Br at 3.67, Br at 4.06, Tl at 4.08 Å. The tries that converged had saddles at 0.561, 0.560 and 0.563 eV.

| Path (Å) | x | y | z | Energy (eV) |
| --- | --- | --- | --- | --- |
| 0.00 | 0.887 | 0.206 | 0.398 | 0.222 |
| 0.69 | 0.860 | 0.203 | 0.396 | 0.284 |
| 1.37 | 0.794 | 0.197 | 0.384 | 0.447 |
| 2.04 | 0.722 | 0.176 | 0.378 | 0.525 |
| 2.70 | 0.652 | 0.149 | 0.372 | 0.560 |
| 3.40 | 0.567 | 0.129 | 0.372 | 0.521 |
| 4.10 | 0.490 | 0.140 | 0.386 | 0.369 |
| 4.80 | 0.420 | 0.143 | 0.391 | 0.115 |
| 5.50 | 0.391 | 0.138 | 0.388 | 0.097 |

Hop 18 takes the ion from the site of atom 24 in cell [0 0 0] to that of atom 11. At the highest image its neighbours are Sc at 2.55, Tl at 3.04, Cl at 3.46, Br at 3.46, Tl at 3.77, Br at 3.91 Å.

| Path (Å) | x | y | z | Energy (eV) |
| --- | --- | --- | --- | --- |
| 0.00 | 0.623 | 0.875 | 0.631 | 0.511 |
| 0.77 | 0.628 | 0.853 | 0.631 | 0.559 |
| 1.54 | 0.633 | 0.819 | 0.636 | 0.697 |
| 2.32 | 0.644 | 0.772 | 0.643 | 0.883 |
| 3.09 | 0.658 | 0.718 | 0.645 | 0.961 |
| 3.70 | 0.673 | 0.677 | 0.642 | 0.892 |
| 4.31 | 0.691 | 0.639 | 0.636 | 0.757 |
| 4.94 | 0.709 | 0.609 | 0.627 | 0.645 |
| 5.59 | 0.729 | 0.593 | 0.622 | 0.617 |

Hop 19 takes the ion from the site of atom 25 in cell [−1 0 0] to that of atom 12. At the highest image its neighbours are Fe at 2.39, Tl at 3.11, Br at 3.32, Br at 3.38, Br at 3.43, Tl at 3.46 Å. The tries that converged had saddles at 0.571, 0.570 and 0.571 eV.

| Path (Å) | x | y | z | Energy (eV) |
| --- | --- | --- | --- | --- |
| 0.00 | -0.107 | 0.220 | 0.386 | 0.121 |
| 0.71 | -0.106 | 0.204 | 0.399 | 0.170 |
| 1.43 | -0.089 | 0.179 | 0.419 | 0.318 |
| 2.15 | -0.054 | 0.151 | 0.444 | 0.493 |
| 2.88 | -0.008 | 0.125 | 0.472 | 0.570 |
| 3.68 | 0.043 | 0.107 | 0.511 | 0.499 |
| 4.50 | 0.095 | 0.098 | 0.549 | 0.293 |
| 5.32 | 0.149 | 0.091 | 0.577 | 0.131 |
| 6.16 | 0.185 | 0.088 | 0.590 | 0.094 |

Hop 20 takes the ion from the site of atom 23 in cell [0 0 0] to that of atom 11. At the highest image its neighbours are Tl at 2.99, Tl at 3.01, Tl at 3.04, Br at 3.76, Br at 3.78, Cl at 4.17 Å. The tries that converged had saddles at 0.821, 0.822 and 0.824 eV.

| Path (Å) | x | y | z | Energy (eV) |
| --- | --- | --- | --- | --- |
| 0.00 | 0.982 | 0.346 | 0.590 | 0.507 |
| 0.74 | 0.976 | 0.366 | 0.593 | 0.575 |
| 1.47 | 0.945 | 0.404 | 0.607 | 0.765 |
| 2.18 | 0.911 | 0.450 | 0.613 | 0.821 |
| 2.79 | 0.880 | 0.489 | 0.616 | 0.755 |
| 3.40 | 0.852 | 0.526 | 0.616 | 0.532 |
| 4.02 | 0.819 | 0.559 | 0.618 | 0.196 |
| 4.64 | 0.776 | 0.578 | 0.623 | 0.060 |
| 5.27 | 0.749 | 0.587 | 0.623 | 0.031 |

Hop 21 takes the ion from the site of atom 29 in cell [−1 0 0] to that of atom 21. At the highest image its neighbours are Tl at 2.98, Tl at 3.04, Tl at 3.10, Br at 3.63, Br at 3.69, Cl at 3.91 Å. The tries that converged had saddles at 0.378, 0.377 and 0.378 eV.

| Path (Å) | x | y | z | Energy (eV) |
| --- | --- | --- | --- | --- |
| 0.00 | -0.269 | 0.530 | 0.251 | 0.031 |
| 0.58 | -0.233 | 0.530 | 0.248 | 0.044 |
| 1.16 | -0.191 | 0.533 | 0.242 | 0.076 |
| 1.75 | -0.145 | 0.551 | 0.230 | 0.162 |
| 2.35 | -0.103 | 0.573 | 0.208 | 0.302 |
| 2.97 | -0.065 | 0.595 | 0.181 | 0.377 |
| 3.67 | -0.027 | 0.618 | 0.148 | 0.313 |
| 4.39 | -0.017 | 0.640 | 0.117 | 0.107 |
| 5.10 | 0.008 | 0.653 | 0.101 | 0.001 |

Hop 22 takes the ion from the site of atom 29 in cell [0 0 0] to that of atom 26. At the highest image its neighbours are Tl at 2.96, Tl at 2.97, Tl at 3.06, Br at 3.60, Br at 3.66, Br at 3.96 Å. The tries that converged had saddles at 0.431, 0.429 and 0.431 eV.

| Path (Å) | x | y | z | Energy (eV) |
| --- | --- | --- | --- | --- |
| 0.00 | 0.685 | 0.536 | 0.254 | 0.013 |
| 0.65 | 0.653 | 0.544 | 0.249 | 0.028 |
| 1.30 | 0.616 | 0.563 | 0.229 | 0.155 |
| 1.94 | 0.583 | 0.587 | 0.199 | 0.350 |
| 2.58 | 0.554 | 0.612 | 0.169 | 0.429 |
| 3.23 | 0.530 | 0.636 | 0.141 | 0.366 |
| 3.87 | 0.521 | 0.657 | 0.115 | 0.261 |
| 4.52 | 0.534 | 0.677 | 0.090 | 0.069 |
| 5.16 | 0.523 | 0.686 | 0.077 | 0.000 |

Hop 23 takes the ion from the site of atom 17 in cell [1 0 0] to that of atom 13. At the highest image its neighbours are Sc at 2.53, Tl at 3.10, Br at 3.39, Br at 3.39, Cl at 3.44, Tl at 3.54 Å.

| Path (Å) | x | y | z | Energy (eV) |
| --- | --- | --- | --- | --- |
| 0.00 | 1.105 | 0.774 | 0.629 | 0.591 |
| 0.73 | 1.107 | 0.789 | 0.614 | 0.637 |
| 1.48 | 1.092 | 0.816 | 0.593 | 0.779 |
| 2.22 | 1.057 | 0.847 | 0.567 | 0.965 |
| 2.96 | 1.009 | 0.874 | 0.536 | 1.055 |
| 3.73 | 0.959 | 0.892 | 0.498 | 0.958 |
| 4.51 | 0.909 | 0.901 | 0.461 | 0.715 |
| 5.29 | 0.856 | 0.907 | 0.434 | 0.518 |
| 6.06 | 0.809 | 0.912 | 0.420 | 0.451 |

Hop 24 takes the ion from the site of atom 30 in cell [0 0 0] to that of atom 26. At the highest image its neighbours are Tl at 2.98, Tl at 3.00, Tl at 3.03, Br at 3.63, Br at 3.74, Br at 3.92 Å. The tries that converged had saddles at 0.535, 0.535 and 0.535 eV.

| Path (Å) | x | y | z | Energy (eV) |
| --- | --- | --- | --- | --- |
| 0.00 | 0.323 | 0.842 | 0.254 | 0.013 |
| 0.70 | 0.358 | 0.836 | 0.244 | 0.042 |
| 1.41 | 0.399 | 0.809 | 0.221 | 0.227 |
| 2.12 | 0.433 | 0.779 | 0.190 | 0.446 |
| 2.84 | 0.463 | 0.748 | 0.158 | 0.535 |
| 3.42 | 0.486 | 0.725 | 0.132 | 0.476 |
| 3.99 | 0.513 | 0.715 | 0.106 | 0.325 |
| 4.56 | 0.526 | 0.704 | 0.085 | 0.156 |
| 5.11 | 0.528 | 0.698 | 0.076 | 0.141 |

Hop 25 takes the ion from the site of atom 27 in cell [0 0 0] to that of atom 19. At the highest image its neighbours are Tl at 2.98, Tl at 3.00, Tl at 3.45, Br at 3.72, Br at 4.04, Br at 4.29 Å.

| Path (Å) | x | y | z | Energy (eV) |
| --- | --- | --- | --- | --- |
| 0.00 | 0.380 | 0.130 | 0.135 | 0.229 |
| 0.68 | 0.372 | 0.128 | 0.153 | 0.304 |
| 1.35 | 0.390 | 0.109 | 0.184 | 0.699 |
| 2.02 | 0.413 | 0.090 | 0.218 | 0.881 |
| 2.70 | 0.431 | 0.078 | 0.255 | 0.933 |
| 3.37 | 0.420 | 0.085 | 0.295 | 0.943 |
| 4.09 | 0.399 | 0.101 | 0.333 | 0.903 |
| 4.80 | 0.374 | 0.123 | 0.362 | 0.730 |
| 5.50 | 0.372 | 0.131 | 0.382 | 0.615 |

Hop 27 takes the ion from the site of atom 31 in cell [0 0 0] to that of atom 11. At the highest image its neighbours are Tl at 3.00, Tl at 3.01, Tl at 3.02, Br at 3.58, Br at 3.82, Cl at 4.02 Å. The tries that converged had saddles at 0.859, 0.859 and 0.860 eV.

| Path (Å) | x | y | z | Energy (eV) |
| --- | --- | --- | --- | --- |
| 0.00 | 0.319 | 0.473 | 0.757 | 0.507 |
| 0.87 | 0.368 | 0.478 | 0.749 | 0.520 |
| 1.74 | 0.439 | 0.493 | 0.725 | 0.689 |
| 2.62 | 0.518 | 0.516 | 0.690 | 0.859 |
| 3.25 | 0.573 | 0.536 | 0.668 | 0.780 |
| 3.88 | 0.623 | 0.558 | 0.650 | 0.539 |
| 4.49 | 0.670 | 0.578 | 0.635 | 0.159 |
| 5.09 | 0.710 | 0.584 | 0.628 | 0.021 |
| 5.69 | 0.735 | 0.586 | 0.625 | 0.001 |

Hop 28 takes the ion from the site of atom 13 in cell [−1 −1 0] to that of atom 12. At the highest image its neighbours are Tl at 3.03, Tl at 3.06, Tl at 3.22, Br at 3.68, Br at 3.69, Sc at 3.71 Å.

| Path (Å) | x | y | z | Energy (eV) |
| --- | --- | --- | --- | --- |
| 0.00 | -0.158 | -0.086 | 0.429 | 0.124 |
| 0.70 | -0.135 | -0.079 | 0.440 | 0.150 |
| 1.41 | -0.095 | -0.066 | 0.465 | 0.326 |
| 2.14 | -0.055 | -0.055 | 0.497 | 0.593 |
| 2.88 | -0.011 | -0.037 | 0.530 | 0.891 |
| 3.61 | 0.033 | -0.002 | 0.549 | 1.125 |
| 4.42 | 0.084 | 0.039 | 0.566 | 0.933 |
| 5.22 | 0.129 | 0.076 | 0.571 | 0.629 |
| 5.99 | 0.156 | 0.084 | 0.580 | 0.593 |

Hop 29 takes the ion from the site of atom 30 in cell [0 0 0] to that of atom 21. At the highest image its neighbours are Tl at 2.95, Tl at 3.03, Tl at 3.14, Br at 3.53, Br at 3.54, Fe at 4.01 Å. The tries that converged had saddles at 0.564, 0.564 and 0.564 eV.

| Path (Å) | x | y | z | Energy (eV) |
| --- | --- | --- | --- | --- |
| 0.00 | 0.293 | 0.844 | 0.256 | 0.032 |
| 0.64 | 0.247 | 0.834 | 0.253 | 0.051 |
| 1.28 | 0.205 | 0.820 | 0.244 | 0.127 |
| 1.92 | 0.163 | 0.795 | 0.223 | 0.303 |
| 2.55 | 0.130 | 0.765 | 0.198 | 0.487 |
| 3.19 | 0.102 | 0.734 | 0.173 | 0.564 |
| 3.97 | 0.068 | 0.700 | 0.140 | 0.484 |
| 4.76 | 0.030 | 0.685 | 0.108 | 0.224 |
| 5.54 | 0.015 | 0.665 | 0.094 | 0.140 |

Hop 30 takes the ion from the site of atom 17 in cell [0 −1 0] to that of atom 12. At the highest image its neighbours are Tl at 3.01, Tl at 3.17, Tl at 3.24, Sc at 3.74, Br at 3.79, Br at 3.86 Å. The tries that converged had saddles at 0.799, 0.801 and 0.803 eV.

| Path (Å) | x | y | z | Energy (eV) |
| --- | --- | --- | --- | --- |
| 0.00 | 0.105 | -0.215 | 0.622 | 0.127 |
| 0.83 | 0.109 | -0.189 | 0.620 | 0.155 |
| 1.66 | 0.105 | -0.152 | 0.614 | 0.271 |
| 2.48 | 0.090 | -0.110 | 0.602 | 0.398 |
| 3.29 | 0.075 | -0.062 | 0.592 | 0.539 |
| 4.09 | 0.108 | -0.014 | 0.599 | 0.799 |
| 5.10 | 0.152 | 0.040 | 0.605 | 0.632 |
| 6.09 | 0.158 | 0.081 | 0.581 | 0.492 |
| 7.07 | 0.155 | 0.086 | 0.582 | 0.454 |

Hop 31 takes the ion from the site of atom 15 in cell [0 0 0] to that of atom 14. At the highest image its neighbours are Tl at 2.95, Tl at 2.99, Br at 3.68, Br at 3.87, Br at 3.91, Tl at 3.96 Å.

| Path (Å) | x | y | z | Energy (eV) |
| --- | --- | --- | --- | --- |
| 0.00 | 0.259 | 0.409 | 0.126 | 0.032 |
| 0.86 | 0.224 | 0.400 | 0.149 | 0.116 |
| 1.72 | 0.187 | 0.387 | 0.185 | 0.422 |
| 2.57 | 0.171 | 0.393 | 0.229 | 0.887 |
| 3.40 | 0.159 | 0.397 | 0.276 | 0.970 |
| 4.11 | 0.165 | 0.403 | 0.314 | 0.913 |
| 4.81 | 0.187 | 0.401 | 0.350 | 0.769 |
| 5.52 | 0.209 | 0.395 | 0.375 | 0.552 |
| 6.23 | 0.238 | 0.399 | 0.387 | 0.507 |

Hop 32 takes the ion from the site of atom 25 in cell [0 0 0] to that of atom 18. At the highest image its neighbours are Tl at 2.96, Tl at 3.02, Tl at 3.12, Br at 3.43, Fe at 3.47, Br at 3.60 Å.

| Path (Å) | x | y | z | Energy (eV) |
| --- | --- | --- | --- | --- |
| 0.00 | 0.890 | 0.211 | 0.395 | 0.014 |
| 0.86 | 0.871 | 0.217 | 0.405 | 0.065 |
| 1.74 | 0.824 | 0.228 | 0.416 | 0.365 |
| 2.62 | 0.733 | 0.241 | 0.425 | 0.779 |
| 3.50 | 0.643 | 0.257 | 0.450 | 0.977 |
| 4.43 | 0.551 | 0.272 | 0.479 | 0.613 |
| 5.36 | 0.505 | 0.294 | 0.516 | 0.329 |
| 6.28 | 0.480 | 0.305 | 0.549 | 0.157 |
| 7.19 | 0.469 | 0.308 | 0.570 | 0.097 |

Hop 33 takes the ion from the site of atom 29 in cell [0 0 0] to that of atom 14. At the highest image its neighbours are Tl at 2.97, Tl at 3.02, Tl at 3.06, Cl at 3.51, Tl at 3.76, Br at 3.82 Å. The tries that converged had saddles at 0.465, 0.462 and 0.468 eV.

| Path (Å) | x | y | z | Energy (eV) |
| --- | --- | --- | --- | --- |
| 0.00 | 0.680 | 0.527 | 0.257 | 0.033 |
| 0.72 | 0.644 | 0.525 | 0.263 | 0.044 |
| 1.45 | 0.595 | 0.518 | 0.277 | 0.142 |
| 2.18 | 0.531 | 0.506 | 0.304 | 0.353 |
| 2.91 | 0.467 | 0.487 | 0.333 | 0.462 |
| 3.67 | 0.401 | 0.463 | 0.356 | 0.390 |
| 4.45 | 0.335 | 0.438 | 0.371 | 0.259 |
| 5.23 | 0.281 | 0.410 | 0.385 | 0.058 |
| 6.01 | 0.240 | 0.404 | 0.389 | 0.001 |

Hop 34 takes the ion from the site of atom 26 in cell [0 0 0] to that of atom 15. At the highest image its neighbours are Tl at 3.00, Tl at 3.01, Tl at 3.20, Tl at 3.54, Br at 3.58, Br at 3.66 Å.

| Path (Å) | x | y | z | Energy (eV) |
| --- | --- | --- | --- | --- |
| 0.00 | 0.533 | 0.692 | 0.068 | 0.511 |
| 0.91 | 0.527 | 0.682 | 0.075 | 0.576 |
| 1.82 | 0.508 | 0.657 | 0.093 | 0.837 |
| 2.73 | 0.479 | 0.612 | 0.116 | 0.993 |
| 3.65 | 0.451 | 0.557 | 0.129 | 1.073 |
| 4.70 | 0.395 | 0.494 | 0.129 | 0.910 |
| 5.74 | 0.335 | 0.440 | 0.120 | 0.402 |
| 6.76 | 0.290 | 0.417 | 0.119 | 0.093 |
| 7.78 | 0.256 | 0.409 | 0.123 | 0.013 |

Hop 35 takes the ion from the site of atom 30 in cell [1 0 0] to that of atom 13. At the highest image its neighbours are Tl at 3.01, Tl at 3.08, Tl at 3.13, Cl at 3.50, Tl at 3.78, Sc at 4.01 Å.

| Path (Å) | x | y | z | Energy (eV) |
| --- | --- | --- | --- | --- |
| 0.00 | 1.307 | 0.847 | 0.257 | 0.593 |
| 0.72 | 1.245 | 0.845 | 0.263 | 0.634 |
| 1.43 | 1.184 | 0.845 | 0.279 | 0.727 |
| 2.15 | 1.124 | 0.846 | 0.305 | 0.872 |
| 2.87 | 1.061 | 0.854 | 0.335 | 0.959 |
| 3.62 | 0.999 | 0.859 | 0.368 | 0.776 |
| 4.37 | 0.936 | 0.874 | 0.398 | 0.375 |
| 5.11 | 0.881 | 0.897 | 0.415 | 0.193 |
| 5.84 | 0.837 | 0.909 | 0.424 | 0.140 |

Hop 36 takes the ion from the site of atom 30 in cell [1 0 0] to that of atom 16. At the highest image its neighbours are Tl at 3.02, Tl at 3.02, Tl at 3.05, Br at 3.54, Fe at 4.12, Tl at 4.32 Å. The tries that converged had saddles at 0.660, 0.661 and 0.662 eV.

| Path (Å) | x | y | z | Energy (eV) |
| --- | --- | --- | --- | --- |
| 0.00 | 1.311 | 0.848 | 0.257 | 0.124 |
| 0.82 | 1.247 | 0.845 | 0.253 | 0.162 |
| 1.63 | 1.178 | 0.848 | 0.237 | 0.295 |
| 2.46 | 1.107 | 0.857 | 0.206 | 0.528 |
| 3.29 | 1.031 | 0.875 | 0.171 | 0.660 |
| 3.98 | 0.967 | 0.893 | 0.144 | 0.583 |
| 4.68 | 0.914 | 0.898 | 0.114 | 0.403 |
| 5.38 | 0.870 | 0.901 | 0.091 | 0.188 |
| 6.09 | 0.840 | 0.912 | 0.084 | 0.142 |

Hop 37 takes the ion from the site of atom 32 in cell [0 1 0] to that of atom 24. At the highest image its neighbours are Tl at 3.07, Tl at 3.14, Br at 3.49, Br at 3.71, Tl at 3.74, Tl at 3.77 Å.

| Path (Å) | x | y | z | Energy (eV) |
| --- | --- | --- | --- | --- |
| 0.00 | 0.700 | 1.154 | 0.761 | 0.612 |
| 0.77 | 0.640 | 1.127 | 0.757 | 0.655 |
| 1.52 | 0.585 | 1.085 | 0.751 | 0.793 |
| 2.26 | 0.538 | 1.042 | 0.738 | 0.924 |
| 3.00 | 0.511 | 0.998 | 0.718 | 0.981 |
| 3.74 | 0.523 | 0.955 | 0.694 | 0.914 |
| 4.47 | 0.557 | 0.920 | 0.667 | 0.735 |
| 5.22 | 0.593 | 0.887 | 0.642 | 0.294 |
| 5.98 | 0.609 | 0.868 | 0.631 | 0.140 |

Hop 38 takes the ion from the site of atom 30 in cell [0 −1 0] to that of atom 19. At the highest image its neighbours are Tl at 3.05, Tl at 3.12, Br at 3.50, Tl at 3.66, Br at 3.69, Tl at 3.87 Å. The tries that converged had saddles at 0.663, 0.665 and 0.671 eV.

| Path (Å) | x | y | z | Energy (eV) |
| --- | --- | --- | --- | --- |
| 0.00 | 0.294 | -0.154 | 0.255 | 0.224 |
| 0.81 | 0.355 | -0.128 | 0.259 | 0.271 |
| 1.60 | 0.411 | -0.083 | 0.265 | 0.427 |
| 2.38 | 0.456 | -0.039 | 0.281 | 0.592 |
| 3.15 | 0.477 | 0.008 | 0.302 | 0.663 |
| 3.89 | 0.463 | 0.049 | 0.328 | 0.598 |
| 4.63 | 0.433 | 0.084 | 0.353 | 0.499 |
| 5.37 | 0.396 | 0.117 | 0.376 | 0.273 |
| 6.12 | 0.380 | 0.134 | 0.386 | 0.141 |

Hop 39 takes the ion from the site of atom 25 in cell [0 0 0] to that of atom 20. At the highest image its neighbours are Tl at 2.97, Tl at 2.98, Tl at 3.57, Br at 3.70, Br at 3.94, Br at 4.03 Å.

| Path (Å) | x | y | z | Energy (eV) |
| --- | --- | --- | --- | --- |
| 0.00 | 0.889 | 0.211 | 0.397 | 0.452 |
| 0.79 | 0.901 | 0.221 | 0.385 | 0.486 |
| 1.57 | 0.887 | 0.236 | 0.351 | 0.801 |
| 2.33 | 0.886 | 0.252 | 0.311 | 0.952 |
| 3.09 | 0.899 | 0.266 | 0.269 | 0.987 |
| 3.95 | 0.905 | 0.261 | 0.221 | 0.912 |
| 4.82 | 0.922 | 0.252 | 0.175 | 0.513 |
| 5.69 | 0.901 | 0.230 | 0.135 | 0.140 |
| 6.56 | 0.889 | 0.220 | 0.118 | 0.098 |

Hop 40 takes the ion from the site of atom 24 in cell [0 −1 0] to that of atom 12. At the highest image its neighbours are Tl at 3.16, Tl at 3.20, Tl at 3.33, Tl at 3.50, Br at 3.66, Br at 3.88 Å.

| Path (Å) | x | y | z | Energy (eV) |
| --- | --- | --- | --- | --- |
| 0.00 | 0.613 | -0.132 | 0.630 | 0.121 |
| 0.85 | 0.582 | -0.118 | 0.634 | 0.230 |
| 1.69 | 0.524 | -0.082 | 0.656 | 0.716 |
| 2.53 | 0.451 | -0.046 | 0.673 | 0.895 |
| 3.36 | 0.380 | -0.011 | 0.669 | 0.939 |
| 4.16 | 0.317 | 0.021 | 0.648 | 0.918 |
| 4.97 | 0.249 | 0.047 | 0.626 | 0.858 |
| 5.79 | 0.194 | 0.074 | 0.599 | 0.742 |
| 6.62 | 0.158 | 0.088 | 0.582 | 0.611 |

Hop 41 takes the ion from the site of atom 28 in cell [0 −1 0] to that of atom 9. At the highest image its neighbours are Tl at 3.19, Tl at 3.31, Tl at 3.41, Tl at 3.45, Br at 3.61, Tl at 3.76 Å.

| Path (Å) | x | y | z | Energy (eV) |
| --- | --- | --- | --- | --- |
| 0.00 | 0.624 | -0.134 | 0.887 | 0.591 |
| 0.81 | 0.602 | -0.126 | 0.884 | 0.663 |
| 1.62 | 0.552 | -0.092 | 0.864 | 0.925 |
| 2.43 | 0.486 | -0.061 | 0.848 | 1.005 |
| 3.23 | 0.417 | -0.032 | 0.840 | 1.048 |
| 4.13 | 0.346 | 0.009 | 0.859 | 1.004 |
| 5.03 | 0.280 | 0.046 | 0.888 | 0.820 |
| 5.94 | 0.217 | 0.078 | 0.916 | 0.325 |
| 6.86 | 0.165 | 0.089 | 0.927 | 0.223 |

Hop 42 takes the ion from the site of atom 29 in cell [−1 0 0] to that of atom 14. At the highest image its neighbours are Tl at 3.08, Tl at 3.11, Tl at 3.44, Tl at 3.55, Br at 3.55, Br at 3.62 Å. The tries that converged had saddles at 0.550, 0.553 and 0.551 eV.

| Path (Å) | x | y | z | Energy (eV) |
| --- | --- | --- | --- | --- |
| 0.00 | -0.285 | 0.527 | 0.259 | 0.033 |
| 0.84 | -0.219 | 0.511 | 0.261 | 0.105 |
| 1.68 | -0.140 | 0.486 | 0.265 | 0.255 |
| 2.53 | -0.068 | 0.455 | 0.274 | 0.451 |
| 3.38 | 0.007 | 0.430 | 0.291 | 0.550 |
| 4.24 | 0.085 | 0.418 | 0.322 | 0.498 |
| 5.09 | 0.145 | 0.405 | 0.353 | 0.328 |
| 5.95 | 0.196 | 0.397 | 0.375 | 0.072 |
| 6.80 | 0.245 | 0.400 | 0.387 | 0.001 |

Hop 43 takes the ion from the site of atom 30 in cell [0 0 0] to that of atom 13. At the highest image its neighbours are Tl at 2.99, Tl at 3.21, Tl at 3.23, Br at 3.49, Br at 4.01, Cl at 4.04 Å.

| Path (Å) | x | y | z | Energy (eV) |
| --- | --- | --- | --- | --- |
| 0.00 | 0.293 | 0.844 | 0.258 | 0.592 |
| 0.85 | 0.353 | 0.859 | 0.260 | 0.611 |
| 1.71 | 0.437 | 0.892 | 0.264 | 0.761 |
| 2.56 | 0.527 | 0.925 | 0.277 | 0.942 |
| 3.41 | 0.616 | 0.942 | 0.305 | 1.007 |
| 4.21 | 0.680 | 0.940 | 0.344 | 0.943 |
| 5.02 | 0.734 | 0.925 | 0.381 | 0.676 |
| 5.84 | 0.796 | 0.911 | 0.414 | 0.197 |
| 6.67 | 0.839 | 0.912 | 0.426 | 0.141 |

Hop 44 takes the ion from the site of atom 31 in cell [1 0 0] to that of atom 11. At the highest image its neighbours are Tl at 3.06, Tl at 3.12, Tl at 3.51, Br at 3.56, Br at 3.61, Br at 3.67 Å.

| Path (Å) | x | y | z | Energy (eV) |
| --- | --- | --- | --- | --- |
| 0.00 | 1.297 | 0.471 | 0.755 | 0.510 |
| 0.83 | 1.230 | 0.487 | 0.752 | 0.588 |
| 1.65 | 1.151 | 0.511 | 0.748 | 0.731 |
| 2.49 | 1.080 | 0.543 | 0.737 | 0.907 |
| 3.34 | 1.002 | 0.572 | 0.716 | 1.044 |
| 4.16 | 0.930 | 0.593 | 0.686 | 0.805 |
| 5.00 | 0.851 | 0.603 | 0.659 | 0.272 |
| 5.84 | 0.784 | 0.597 | 0.641 | 0.071 |
| 6.70 | 0.729 | 0.591 | 0.627 | 0.000 |

Hop 45 takes the ion from the site of atom 30 in cell [0 0 0] to that of atom 16. At the highest image its neighbours are Tl at 2.96, Tl at 3.15, Tl at 3.19, Br at 3.48, Br at 4.00, Br at 4.07 Å. The tries that converged had saddles at 0.596, 0.596 and 0.596 eV.

| Path (Å) | x | y | z | Energy (eV) |
| --- | --- | --- | --- | --- |
| 0.00 | 0.294 | 0.843 | 0.259 | 0.123 |
| 0.95 | 0.356 | 0.858 | 0.257 | 0.145 |
| 1.90 | 0.449 | 0.896 | 0.252 | 0.325 |
| 2.84 | 0.550 | 0.930 | 0.235 | 0.527 |
| 3.77 | 0.644 | 0.943 | 0.200 | 0.596 |
| 4.67 | 0.715 | 0.943 | 0.158 | 0.521 |
| 5.57 | 0.790 | 0.935 | 0.121 | 0.357 |
| 6.48 | 0.823 | 0.911 | 0.089 | 0.172 |
| 7.38 | 0.846 | 0.911 | 0.084 | 0.141 |

Hop 46 takes the ion from the site of atom 28 in cell [−1 −1 0] to that of atom 9. At the highest image its neighbours are Tl at 2.82, Tl at 2.93, Br at 3.34, Br at 3.39, Fe at 3.70, Br at 3.92 Å.

| Path (Å) | x | y | z | Energy (eV) |
| --- | --- | --- | --- | --- |
| 0.00 | -0.383 | -0.130 | 0.885 | 0.593 |
| 0.99 | -0.351 | -0.131 | 0.887 | 0.646 |
| 1.97 | -0.285 | -0.122 | 0.888 | 0.956 |
| 2.93 | -0.197 | -0.088 | 0.885 | 1.696 |
| 3.88 | -0.104 | -0.046 | 0.886 | 2.092 |
| 4.94 | 0.007 | 0.000 | 0.897 | 1.677 |
| 5.99 | 0.085 | 0.050 | 0.913 | 0.907 |
| 7.03 | 0.141 | 0.084 | 0.924 | 0.278 |
| 8.08 | 0.162 | 0.090 | 0.926 | 0.230 |

Hop 47 takes the ion from the site of atom 31 in cell [0 0 0] to that of atom 17. At the highest image its neighbours are Tl at 2.98, Tl at 3.00, Br at 3.53, Tl at 3.63, Br at 3.67, Br at 3.80 Å.

| Path (Å) | x | y | z | Energy (eV) |
| --- | --- | --- | --- | --- |
| 0.00 | 0.297 | 0.467 | 0.759 | 0.453 |
| 0.96 | 0.233 | 0.488 | 0.754 | 0.535 |
| 1.91 | 0.157 | 0.531 | 0.746 | 0.717 |
| 2.85 | 0.123 | 0.587 | 0.732 | 0.942 |
| 3.78 | 0.109 | 0.646 | 0.712 | 1.065 |
| 4.60 | 0.089 | 0.690 | 0.686 | 0.866 |
| 5.41 | 0.072 | 0.728 | 0.657 | 0.324 |
| 6.21 | 0.091 | 0.765 | 0.633 | 0.050 |
| 6.99 | 0.103 | 0.785 | 0.621 | 0.005 |

Hop 48 takes the ion from the site of atom 24 in cell [−1 −1 0] to that of atom 12. At the highest image its neighbours are Tl at 2.94, Tl at 3.01, Br at 3.34, Br at 3.36, Sc at 3.43, Tl at 3.45 Å.

| Path (Å) | x | y | z | Energy (eV) |
| --- | --- | --- | --- | --- |
| 0.00 | -0.391 | -0.130 | 0.631 | 0.121 |
| 1.04 | -0.349 | -0.128 | 0.630 | 0.200 |
| 2.07 | -0.255 | -0.110 | 0.625 | 0.695 |
| 3.12 | -0.137 | -0.080 | 0.611 | 1.415 |
| 4.16 | -0.026 | -0.033 | 0.605 | 1.845 |
| 5.04 | 0.043 | 0.009 | 0.606 | 1.487 |
| 5.94 | 0.109 | 0.048 | 0.605 | 0.998 |
| 6.85 | 0.142 | 0.083 | 0.585 | 0.666 |
| 7.78 | 0.158 | 0.089 | 0.584 | 0.615 |

Hop 49 takes the ion from the site of atom 29 in cell [0 0 0] to that of atom 25. At the highest image its neighbours are Tl at 2.97, Tl at 2.97, Br at 3.53, Br at 3.59, Tl at 3.83, Br at 3.88 Å. The tries that converged had saddles at 0.817, 0.817 and 0.817 eV.

| Path (Å) | x | y | z | Energy (eV) |
| --- | --- | --- | --- | --- |
| 0.00 | 0.704 | 0.532 | 0.255 | 0.095 |
| 1.06 | 0.750 | 0.516 | 0.256 | 0.164 |
| 2.12 | 0.837 | 0.476 | 0.262 | 0.335 |
| 3.18 | 0.877 | 0.413 | 0.275 | 0.617 |
| 4.25 | 0.890 | 0.345 | 0.298 | 0.817 |
| 5.12 | 0.896 | 0.294 | 0.325 | 0.683 |
| 6.00 | 0.916 | 0.259 | 0.358 | 0.367 |
| 6.88 | 0.910 | 0.225 | 0.385 | 0.040 |
| 7.76 | 0.896 | 0.208 | 0.395 | 0.005 |

A hop's forward barrier is its saddle less its start, and its backward one the saddle less its end. The last column is the furthest that any other atom ends from where it began, which is large when the hop rearranges its surroundings.

| Hop | Length (Å) | Start (eV) | Saddle (eV) | End (eV) | Forward (eV) | Back (eV) | Steps | Others move (Å) |
| --- | --- | --- | --- | --- | --- | --- | --- | --- |
| 1 | 3.47 | 0.033 | 0.319 | 0.013 | 0.285 | 0.306 | 69 | 0.78 |
| 2 | 3.50 | 0.032 | 0.032 | 0.013 | 0.000 | 0.019 | 32 | 0.43 |
| 3 | 3.51 | 0.121 | 0.304 | 0.229 | 0.183 | 0.075 | 46 | 0.69 |
| 4 | 3.52 | 0.036 | 0.097 | 0.097 | 0.061 | 0.000 | 46 | 1.21 |
| 5 | 3.55 | 0.029 | 0.226 | 0.097 | 0.196 | 0.129 | 49 | 0.55 |
| 6 | 3.55 | 0.128 | 0.180 | 0.030 | 0.053 | 0.150 | 52 | 0.55 |
| 7 | 3.58 | 0.222 | 0.254 | 0.094 | 0.032 | 0.160 | 58 | 0.52 |
| 8 | 3.63 | 0.594 | 0.814 | 0.617 | 0.220 | 0.197 | 47 | 0.69 |
| 9 | 3.64 | 0.121 | 0.407 | 0.012 | 0.286 | 0.395 | 55 | 0.92 |
| 10 | 3.65 | 0.017 | 0.564 | 0.031 | 0.547 | 0.533 | 55 | 0.70 |
| 11 | 3.65 | 0.508 | 0.511 | 0.451 | 0.003 | 0.059 | 42 | 0.98 |
| 12 | 3.68 | 0.455 | 0.659 | 0.616 | 0.204 | 0.043 | 42 | 0.53 |
| 13 | 3.70 | 0.033 | 0.527 | 0.223 | 0.495 | 0.304 | 57 | 1.22 |
| 14 | 3.72 | 0.452 | 1.125 | 0.617 | 0.673 | 0.507 | 59 | 0.39 |
| 15 | 3.73 | 0.034 | 0.549 | 0.032 | 0.516 | 0.518 | 52 | 1.20 |
| 16 | 3.75 | 0.013 | 0.415 | 0.230 | 0.402 | 0.185 | 61 | 0.74 |
| 17 | 3.76 | 0.222 | 0.560 | 0.097 | 0.338 | 0.463 | 52 | 0.42 |
| 18 | 3.80 | 0.511 | 0.961 | 0.617 | 0.450 | 0.344 | 48 | 0.84 |
| 19 | 3.82 | 0.121 | 0.570 | 0.094 | 0.449 | 0.476 | 55 | 0.63 |
| 20 | 3.83 | 0.507 | 0.821 | 0.031 | 0.314 | 0.790 | 48 | 0.87 |
| 21 | 3.84 | 0.031 | 0.377 | 0.001 | 0.346 | 0.376 | 52 | 0.51 |
| 22 | 3.90 | 0.013 | 0.429 | 0.000 | 0.416 | 0.429 | 50 | 0.68 |
| 23 | 3.96 | 0.591 | 1.055 | 0.451 | 0.463 | 0.604 | 45 | 0.60 |
| 24 | 3.96 | 0.013 | 0.535 | 0.141 | 0.522 | 0.394 | 54 | 0.69 |
| 25 | 4.03 | 0.229 | 0.943 | 0.615 | 0.713 | 0.327 | 42 | 0.43 |
| 26 | 4.03 | did not converge |  |  |  |  |  |  |
| 27 | 4.06 | 0.507 | 0.859 | 0.001 | 0.351 | 0.858 | 60 | 0.83 |
| 28 | 4.08 | 0.124 | 1.125 | 0.593 | 1.001 | 0.532 | 58 | 0.52 |
| 29 | 4.11 | 0.032 | 0.564 | 0.140 | 0.532 | 0.424 | 50 | 0.46 |
| 30 | 4.14 | 0.127 | 0.799 | 0.454 | 0.672 | 0.345 | 71 | 0.51 |
| 31 | 4.20 | 0.032 | 0.970 | 0.507 | 0.938 | 0.463 | 54 | 1.19 |
| 32 | 4.22 | 0.014 | 0.977 | 0.097 | 0.963 | 0.880 | 53 | 0.77 |
| 33 | 4.24 | 0.033 | 0.462 | 0.001 | 0.429 | 0.462 | 51 | 1.14 |
| 34 | 4.28 | 0.511 | 1.073 | 0.013 | 0.561 | 1.060 | 104 | 0.83 |
| 35 | 4.29 | 0.593 | 0.959 | 0.140 | 0.366 | 0.819 | 35 | 0.56 |
| 36 | 4.34 | 0.124 | 0.660 | 0.142 | 0.537 | 0.519 | 57 | 0.48 |
| 37 | 4.36 | 0.612 | 0.981 | 0.140 | 0.369 | 0.841 | 48 | 0.44 |
| 38 | 4.37 | 0.224 | 0.663 | 0.141 | 0.439 | 0.521 | 49 | 0.43 |
| 39 | 4.42 | 0.452 | 0.987 | 0.098 | 0.535 | 0.889 | 85 | 0.42 |
| 40 | 4.45 | 0.121 | 0.939 | 0.611 | 0.818 | 0.328 | 44 | 0.55 |
| 41 | 4.47 | 0.591 | 1.048 | 0.223 | 0.456 | 0.825 | 54 | 0.59 |
| 42 | 4.65 | 0.033 | 0.550 | 0.001 | 0.518 | 0.549 | 71 | 1.21 |
| 43 | 4.72 | 0.592 | 1.007 | 0.141 | 0.414 | 0.866 | 53 | 0.58 |
| 44 | 4.74 | 0.510 | 1.044 | 0.000 | 0.534 | 1.044 | 60 | 0.86 |
| 45 | 4.80 | 0.123 | 0.596 | 0.141 | 0.473 | 0.455 | 55 | 0.57 |
| 46 | 4.85 | 0.593 | 2.092 | 0.230 | 1.499 | 1.862 | 58 | 0.57 |
| 47 | 4.87 | 0.453 | 1.065 | 0.005 | 0.612 | 1.060 | 69 | 0.40 |
| 48 | 4.89 | 0.121 | 1.845 | 0.615 | 1.724 | 1.230 | 101 | 0.55 |
| 49 | 4.99 | 0.095 | 0.817 | 0.005 | 0.722 | 0.812 | 59 | 0.45 |

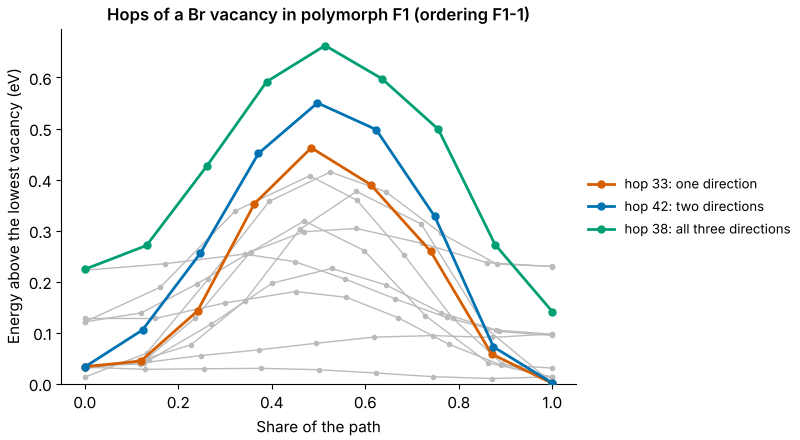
The energy along the ten lowest hops of a Br vacancy in polymorph F1 (ordering F1-1), and 3 more that open a way across, with a point for each image of the band. The coloured ones are those that first open a way across the crystal.

The ends also give a vacancy's energy on each kind of site. Where the lowest and highest differ, the vacancy can relax in more than one way.

| Atoms | Lowest end (eV) | Highest end (eV) |
| --- | --- | --- |
| 29 and 31 | 0.000 | 0.005 |
| 18 and 26 | 0.012 | 0.017 |
| 21 and 23 | 0.029 | 0.033 |
| 10 and 14 | 0.032 | 0.036 |
| 22 and 25 | 0.094 | 0.098 |
| 12 and 16 | 0.121 | 0.128 |
| 30 and 32 | 0.140 | 0.142 |
| 19 and 28 | 0.222 | 0.230 |
| 17 and 20 | 0.451 | 0.455 |
| 11 and 15 | 0.507 | 0.511 |
| 9 and 13 | 0.591 | 0.594 |
| 24 and 27 | 0.611 | 0.617 |

An easy hop may only rattle a vacancy between two sites. So the hops and their copies under the symmetry were added in order of their saddles, until they joined a site to its own image in another cell. That saddle, measured from the lowest vacancy, is the barrier to crossing the crystal.

| Crosses | Barrier (eV) | Set by hop |
| --- | --- | --- |
| along [0 0 1] | 0.462 | 33 |
| within the (0 1 0) planes | 0.550 | 42 |
| in all three directions | 0.663 | 38 |

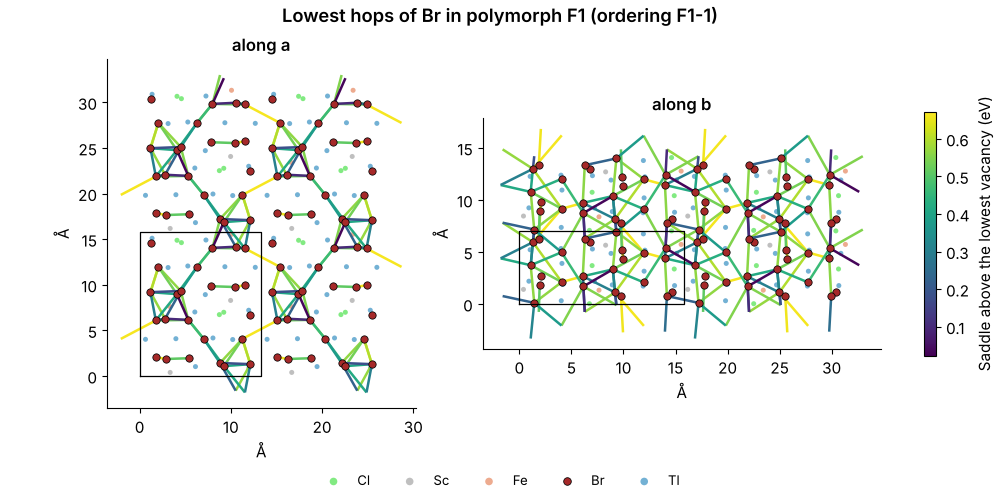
The Br sites of polymorph F1 (ordering F1-1) (outlined) and the hops between them whose saddles lie at most 0.66 eV above the lowest vacancy, drawn as straight lines and coloured by that height. They cross the crystal in all three directions. The black outline is the smallest cell (a, b, c = 7.04, 13.33, 15.78 Å; α, β, γ = 90°, 90°, 90°), whose axes needn't be the conventional cell's. Hops that overlap in projection may lie at different depths.

A vacancy's strain and charge reach its images, so the limiting hops were found again in 3×2×2 cells (576 sites, 21.1 Å wide). The largest of the changes in a hop's forward barrier, its backward barrier and its saddle's height above the band's lowest point is taken as the error, or 0.01 eV if it's less.

| Hop | The band's energies in the larger box (eV) | Forward and back there (eV) | In the first box (eV) |
| --- | --- | --- | --- |
| 33 | 0.000, 0.019, 0.111, 0.317, 0.431, 0.366, 0.242, 0.034, -0.008 | 0.431, 0.439 | 0.429, 0.462 |
| 38 | 0.000, 0.043, 0.189, 0.348, 0.430, 0.375, 0.286, 0.082, -0.069 | 0.430, 0.499 | 0.439, 0.521 |
| 42 | 0.000, 0.067, 0.223, 0.422, 0.496, 0.453, 0.289, 0.046, -0.003 | 0.496, 0.499 | 0.518, 0.549 |

A Br vacancy crosses the crystal along [0 0 1] over 0.46 ± 0.02 eV, within the (0 1 0) planes over 0.55 ± 0.05 eV and in all three directions over 0.66 ± 0.02 eV. The error is the change in the limiting hop's own barrier in a larger box,
  though a way in more directions may need an earlier row's hop too, and share its error. It leaves out any change in that hop's height above the lowest vacancy, and the potential's own error. Of the 49 bands, 1 did not converge and is left out, so an easier way may exist.

With no vacancies put in, no diffusion of Br through the framework was resolved in 40 ps at up to 625 K.

#### Diffusion of Cl with vacancies

A perfect crystal this small has no vacancies, so 1 of its 24 Cl ions was taken out, at random, and the cell was given a charge of +1. That stands for a doped sample whose dopants don't trap the vacancies. Each run had the lattice of the perfect crystal at its temperature, settled for 10 ps and was followed for 120 ps. D is a sixth of the slope of the mean squared displacement, between a tenth and four tenths of the run, with an error from resampling the ions. A hop is a move of over 1.8 Å in 2 ps. A run counts if under a tenth of the other atoms ended over 2 Å from where they began, and either D is over three times its error with ten ions beyond 2 Å, or over twice its error with five beyond 6 Å.

| Time (ps) | 450 K (Å²) | 490 K (Å²) | 540 K (Å²) | 580 K (Å²) | 620 K (Å²) |
| --- | --- | --- | --- | --- | --- |
| 0.1 | 0.166 | 0.185 | 0.205 | 0.218 | 0.232 |
| 0.2 | 0.230 | 0.265 | 0.289 | 0.307 | 0.333 |
| 0.3 | 0.270 | 0.315 | 0.344 | 0.368 | 0.398 |
| 0.6 | 0.311 | 0.362 | 0.410 | 0.441 | 0.470 |
| 1.1 | 0.340 | 0.413 | 0.456 | 0.491 | 0.526 |
| 2.0 | 0.313 | 0.385 | 0.434 | 0.454 | 0.485 |
| 3.7 | 0.311 | 0.415 | 0.424 | 0.432 | 0.474 |
| 6.6 | 0.322 | 0.440 | 0.413 | 0.456 | 0.483 |
| 12.0 | 0.317 | 0.476 | 0.414 | 0.425 | 0.501 |
| 18.0 | 0.344 | 0.456 | 0.419 | 0.416 | 0.515 |
| 24.0 | 0.313 | 0.468 | 0.449 | 0.412 | 0.479 |
| 30.0 | 0.327 | 0.424 | 0.416 | 0.433 | 0.468 |
| 36.0 | 0.319 | 0.423 | 0.461 | 0.427 | 0.534 |
| 42.0 | 0.318 | 0.405 | 0.466 | 0.421 | 0.461 |
| 48.0 | 0.293 | 0.492 | 0.477 | 0.421 | 0.460 |

| T (K) | Hops | Ions beyond 2 Å | Beyond 6 Å | Other atoms moved (%) | D (cm²/s) |
| --- | --- | --- | --- | --- | --- |
| 450 | 2 | 0 | 0 | 1 | not resolved |
| 490 | 6 | 0 | 0 | 0 | not resolved |
| 540 | 4 | 0 | 0 | 2 | not resolved |
| 580 | 0 | 0 | 0 | 3 | not resolved |
| 620 | 0 | 0 | 0 | 3 | not resolved |

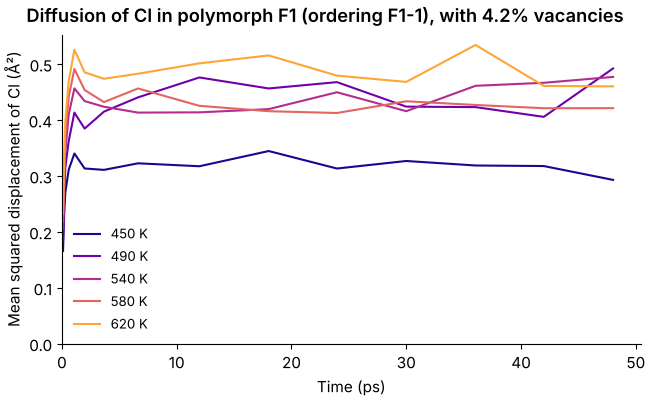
The mean squared displacement of Cl in polymorph F1 (ordering F1-1) with 4.2% of its sites empty.

With 1 vacancy on 24 Cl sites (4.2%), no run gave a diffusion coefficient. At 450, 490, 540, 580 and 620 K too little motion was seen in 120 ps. The number of vacancies was chosen and not calculated, and an undoped crystal would usually have far fewer and conduct less.

### Over the orderings

Averaged over these orderings, with their spread and their mean error in quadrature, the easiest crossing takes 0.93 ± 0.05 eV for Cl, 0.48 ± 0.05 eV for Tl and 0.46 ± 0.02 eV for Br.

## Field gradients and hyperfine fields at the nuclei of ScTl8FeBr12Cl2, polymorph F1

A nucleus with a spin above 1/2 isn't spherical, so its energy depends on its direction in the gradient of the electric field at its site. That gradient is a traceless tensor, zero at a cubic site, and comes mostly from the atom's own p and d electrons close to the nucleus. It is therefore a sensitive mark of how a site is bonded. Its principal values are ordered so that |Vxx| ≤ |Vyy| ≤ |Vzz|, and it is described by Vzz and the asymmetry η = |Vxx − Vyy|/|Vzz|. The sign of Vzz means little where η is near 1.

VASP finds the tensor from the all-electron density that the PAW method rebuilds inside each atom. The structures are held as they were relaxed in r²SCAN+rVV10, and the dispersion term, which hardly touches the density, is left out here. Each run is made in r²SCAN+U and again in LAK, a meta-GGA of another design, and the difference is the error bar. Each functional has its own zero of total energy, so the two energies can't be compared. The bar shows how far a value hangs on the functional, and leaves out the error of the structure, vibrations and spin–orbit coupling. Like atoms' values are averaged. A gradient under 0.005×10²¹ V/m² is within the numerical noise, and gets no η or coupling.

The coupling C_Q = eQVzz/h sets the levels of H = h C_Q [3Iz² − I(I + 1) + η(Ix² − Iy²)]/(4I(2I − 1)), whose transitions in no magnetic field are the lines of quadrupole resonance. Nuclear constants, which are inputs: ³⁵Cl, spin 3/2, Q = -81.7 mb; ⁴⁵Sc, spin 7/2, Q = -220 mb; ⁷⁹Br, spin 3/2, Q = 308.7 mb; ⁵⁷Fe's excited level, Q = 160 mb, Eγ = 14.41 keV. The usual NMR nuclei of Tl have no quadrupole moment, so their gradients split no NMR line.

In a magnet, the spin density at and around a nucleus gives it a field. The contact part has a share from the valence electrons and one from the core, which their exchange polarises. VASP estimates the core's share afterwards, and in PBE whatever the valence's functional. The field at an ion with a large moment also hangs strongly on how exchange is treated, so it is far less sure than the change between two meta-GGAs says. The core here is only what the PAW file freezes, so a semicore s shell that the file treats as valence counts in the valence share. The two shares have opposite signs at an ion with a large moment. The dipolar part, from the spin density round the nucleus, is a traceless tensor, of which the principal value of largest size is given. The orbital part is left out.

Orderings of polymorph F1: F1-131, P1, 48 atoms, standing for orderings with 50% of the polymorph's weight at 300 K; F1-833, P1, 48 atoms, standing for orderings with 26% of the polymorph's weight at 300 K.

Spins in F1-131 are parallel (ferromagnetic), as relaxed, which need not be the lowest order; in F1-833 are parallel (ferromagnetic), as relaxed, which need not be the lowest order; in TlFeBr4 are parallel (ferromagnetic), as relaxed, which need not be the lowest order. U − J is 2.5 eV on Fe (set by HSE06's moment), in r²SCAN and LAK alike. The orbitals' filling isn't controlled, so a shell that can be filled in several ways need not be in the lowest, or in the same one in every run.

For reference, TlBr, ScTl3Br6, TlFeBr4 and ScTl3Cl6 are relaxed in the same way and put through the same calculation. They made up the lowest mixture of competing phases at 0 K in the learned potential of the structure search. DFT may favour another mixture, so a sample that split could hold other phases, with other spectra.

### ScTl8FeBr12Cl2, polymorph F1, ordering F1-131

Within 0.02 Å its space group is P1, and its cell of 48 atoms has these vectors in Å, which fix x, y and z: a₁ = (7.1217, -0.0119, -0.0117); a₂ = (-0.1961, 13.3249, -0.0104); a₃ = (-0.0344, -0.0238, 15.8050). Each atom's number in VASP's tables for this cell (a supercell has its own), its site and its fractional coordinates are:

```
  1 Cl1   0.98718 0.84104 0.58708
  2 Cl2   0.89369 0.71131 0.40167
  3 Cl3   0.46148 0.80582 0.56980
  4 Cl4   0.36571 0.63755 0.38949
  5 Sc1   0.19315 0.74496 0.03004
  6 Sc2   0.18331 0.74640 0.48584
  7 Fe1   0.81349 0.25599 0.52731
  8 Fe2   0.81071 0.25394 0.98425
  9 Br1   0.48042 0.80813 0.93803
 10 Br2   0.00856 0.15825 0.42270
 11 Br3   0.98526 0.84323 0.92069
 12 Br4   0.52689 0.19523 0.44347
 13 Br5   0.84837 0.41054 0.43032
 14 Br6   0.24798 0.90540 0.38676
 15 Br7   0.26681 0.90437 0.12732
 16 Br8   0.84740 0.40907 0.08271
 17 Br9   0.15825 0.58512 0.92759
 18 Br10  0.74348 0.09835 0.88913
 19 Br11  0.75168 0.09944 0.62384
 20 Br12  0.14851 0.58641 0.58776
 21 Br13  0.88694 0.71352 0.12067
 22 Br14  0.53190 0.19282 0.07196
 23 Br15  0.62133 0.36419 0.88673
 24 Br16  0.10849 0.28784 0.61422
 25 Br17  0.01413 0.15894 0.08956
 26 Br18  0.38276 0.62755 0.13387
 27 Br19  0.10243 0.28501 0.89642
 28 Br20  0.62693 0.36673 0.62685
 29 Br21  0.28930 0.97435 0.75419
 30 Br22  0.69245 0.65015 0.75379
 31 Br23  0.71199 0.02230 0.25918
 32 Br24  0.30308 0.35274 0.25803
 33 Tl1   0.31601 0.40496 0.45756
 34 Tl2   0.73359 0.95472 0.45171
 35 Tl3   0.73766 0.95787 0.06748
 36 Tl4   0.30772 0.39751 0.05701
 37 Tl5   0.69269 0.59775 0.95614
 38 Tl6   0.26204 0.04510 0.94531
 39 Tl7   0.25438 0.04319 0.56555
 40 Tl8   0.68144 0.60400 0.55375
 41 Tl9   0.28300 0.10690 0.25722
 42 Tl10  0.04350 0.54948 0.26243
 43 Tl11  0.72696 0.89598 0.74940
 44 Tl12  0.95425 0.45195 0.75589
 45 Tl13  0.55944 0.79214 0.26508
 46 Tl14  0.76579 0.26378 0.25632
 47 Tl15  0.44824 0.20238 0.75504
 48 Tl16  0.23921 0.73560 0.75553
```

| Site | Atoms in the cell | Neighbours (within 1.2 times either atom's nearest, as they are or scaled by covalent radii, with no atom but hydrogen between; a cation among anions lists only those) |
| --- | --- | --- |
| Cl1 | 1 | 1 Sc at 2.48 Å; 4 Tl at 3.20–3.51 Å |
| Cl2 | 1 | 1 Sc at 2.49 Å; 4 Tl at 3.17–3.54 Å |
| Cl3 | 1 | 1 Sc at 2.50 Å; 5 Tl at 3.14–3.60 Å |
| Cl4 | 1 | 1 Sc at 2.49 Å; 4 Tl at 3.16–3.46 Å |
| Sc1 | 1 | 6 Br at 2.64–2.68 Å |
| Sc2 | 1 | 4 Cl at 2.48–2.50 Å; 2 Br at 2.67–2.68 Å |
| Fe1 | 1 | 6 Br at 2.54–2.62 Å |
| Fe2 | 1 | 6 Br at 2.53–2.60 Å |
| Br1 | 1 | 1 Sc at 2.64 Å; 5 Tl at 3.22–3.65 Å |
| Br2 | 1 | 1 Fe at 2.54 Å; 4 Tl at 3.25–3.46 Å; 1 Br at 3.77 Å |
| Br3 | 1 | 1 Sc at 2.64 Å; 4 Tl at 3.31–3.50 Å |
| Br4 | 1 | 1 Fe at 2.55 Å; 5 Tl at 3.20–3.60 Å |
| Br5 | 1 | 1 Fe at 2.58 Å; 5 Tl at 3.36–3.82 Å |
| Br6 | 1 | 1 Sc at 2.67 Å; 4 Tl at 3.32–3.65 Å |
| Br7 | 1 | 1 Sc at 2.66 Å; 4 Tl at 3.38–3.55 Å |
| Br8 | 1 | 1 Fe at 2.59 Å; 4 Tl at 3.31–3.66 Å |
| Br9 | 1 | 1 Sc at 2.68 Å; 5 Tl at 3.35–3.83 Å |
| Br10 | 1 | 1 Fe at 2.60 Å; 4 Tl at 3.30–3.60 Å |
| Br11 | 1 | 1 Fe at 2.62 Å; 3 Tl at 3.31–3.37 Å; 1 Tl at 3.72 Å |
| Br12 | 1 | 1 Sc at 2.68 Å; 4 Tl at 3.36–3.49 Å; 1 Tl at 3.84 Å |
| Br13 | 1 | 1 Sc at 2.64 Å; 4 Tl at 3.31–3.54 Å |
| Br14 | 1 | 1 Fe at 2.55 Å; 5 Tl at 3.19–3.61 Å |
| Br15 | 1 | 1 Fe at 2.53 Å; 4 Tl at 3.22–3.54 Å |
| Br16 | 1 | 1 Fe at 2.54 Å; 4 Tl at 3.27–3.52 Å |
| Br17 | 1 | 1 Fe at 2.55 Å; 5 Tl at 3.27–3.81 Å |
| Br18 | 1 | 1 Sc at 2.65 Å; 4 Tl at 3.25–3.60 Å |
| Br19 | 1 | 1 Fe at 2.53 Å; 4 Tl at 3.27–3.52 Å |
| Br20 | 1 | 1 Fe at 2.55 Å; 4 Tl at 3.24–3.51 Å |
| Br21 | 1 | 5 Tl at 3.13–3.30 Å |
| Br22 | 1 | 5 Tl at 3.22–3.44 Å |
| Br23 | 1 | 5 Tl at 3.15–3.27 Å; 1 Br at 3.77 Å |
| Br24 | 1 | 5 Tl at 3.23–3.52 Å |
| Tl1 | 1 | 7 Br at 3.20–3.82 Å; 1 Cl at 3.30 Å |
| Tl2 | 1 | 5 Br at 3.18–3.65 Å; 3 Cl at 3.20–3.54 Å |
| Tl3 | 1 | 8 Br at 3.15–3.55 Å |
| Tl4 | 1 | 8 Br at 3.19–3.81 Å |
| Tl5 | 1 | 8 Br at 3.22–3.83 Å |
| Tl6 | 1 | 8 Br at 3.17–3.60 Å |
| Tl7 | 1 | 6 Br at 3.13–3.72 Å; 2 Cl at 3.29–3.51 Å |
| Tl8 | 1 | 3 Cl at 3.14–3.46 Å; 4 Br at 3.22–3.46 Å; 1 Br at 3.84 Å |
| Tl9 | 1 | 8 Br at 3.27–3.61 Å |
| Tl10 | 1 | 5 Br at 3.23–3.66 Å; 2 Cl at 3.25–3.27 Å |
| Tl11 | 1 | 2 Cl at 3.26–3.60 Å; 6 Br at 3.28–3.65 Å |
| Tl12 | 1 | 7 Br at 3.26–3.53 Å |
| Tl13 | 1 | 2 Cl at 3.16–3.40 Å; 5 Br at 3.24–3.44 Å |
| Tl14 | 1 | 8 Br at 3.23–3.53 Å |
| Tl15 | 1 | 7 Br at 3.22–3.52 Å |
| Tl16 | 1 | 6 Br at 3.20–3.50 Å; 2 Cl at 3.46–3.51 Å |

The main run is in r²SCAN+U, on a 3×2×2 mesh of k-points. Its settings, its last cycles and its gradients are:

```
ENCUT = 600
LASPH = True
EDIFF = 9.6e-06
ISMEAR = 0
SIGMA = 0.03
ISPIN = 2
LDAU = True
LDAUL = -1 -1 2 -1 -1
LDAUU = 0.0 0.0 2.5 0.0 0.0
METAGGA = R2SCAN
LEFG = True
LHYPERFINE = True
NGYROMAG = 1 1 1 1 1

       N       E                     dE             d eps       ncg     rms          rms(c)
DAV:  21    -0.130411613172E+04   -0.24977E-04   -0.57275E-05 10995   0.532E-02    0.272E-02
DAV:  22    -0.130411611442E+04    0.17305E-04   -0.19922E-05  8595   0.599E-02    0.148E-02
DAV:  23    -0.130411610734E+04    0.70786E-05   -0.50924E-05  9795   0.362E-02
   1 F= -.13041161E+04 E0= -.13041161E+04  d E =-.265469E-20  mag=    10.0000

Electric field gradients (V/A^2)
---------------------------------------------------------------------
 ion       V_xx      V_yy      V_zz      V_xy      V_xz      V_yz
---------------------------------------------------------------------
   1     -11.214    -0.990    12.204   -21.001   -30.348     8.692
   2      15.642   -18.771     3.129     2.869    28.350     4.519
   3      10.931    -4.002    -6.928    14.958    25.178    12.295
   4      -7.998     2.403     5.595    -6.945   -10.216    17.944
   5       1.782     3.966    -5.748     0.682     2.586     4.911
   6      -6.073     9.726    -3.652     3.619    -2.496   -15.045
   7      -4.139     7.678    -3.539     2.773    -4.548   -10.444
   8      -2.255     6.867    -4.612     1.907     4.336     8.213
   9       6.546    -3.486    -3.060    32.171   -56.951   -33.481
  10     -40.165   -14.483    54.648   -93.577  -124.451    65.561
  11     -42.292    -1.563    43.855   -44.751    74.335   -21.376
  12      60.894   -36.099   -24.796    73.650   121.278    53.148
  13     -72.284    66.346     5.939    24.698   -11.354  -149.640
  14     -49.755    44.587     5.168     4.407   -54.724   -57.723
  15     -54.234    51.228     3.006     5.785    55.980    58.989
  16     -74.037    62.613    11.424    22.963     9.231   143.725
  17     -22.871    15.366     7.505    14.187     4.995    78.412
  18     -94.998    86.073     8.925    22.999    75.900   122.697
  19     -99.300    92.644     6.656    18.876   -72.573  -117.203
  20     -26.441    19.750     6.691    13.461    -5.808   -76.011
  21      23.623   -39.476    15.854    -5.415   -71.936    -9.964
  22      50.185   -38.882   -11.303    68.808  -120.717   -56.530
  23     -31.694    11.810    19.884   -64.875    75.533   -90.636
  24      86.245   -87.698     1.454    17.460   137.292    24.594
  25     -33.980   -19.025    53.005   -87.175   125.016   -66.403
  26     -26.353     5.234    21.119   -18.056    21.230   -38.273
  27      82.992   -87.633     4.641    13.612  -140.612   -26.853
  28     -32.382     8.438    23.944   -65.152   -69.611    91.658
  29     -30.052    44.396   -14.345    -4.331    -0.037     1.816
  30     -17.474    19.872    -2.398   -42.216     3.073    -7.317
  31     -32.201    44.012   -11.811   -11.116    -4.186    -5.813
  32     -16.911    16.372     0.539   -44.982    -0.232     6.884
  33      40.954    -0.415   -40.539    33.278    13.420    -7.968
  34      59.025    15.985   -75.009   -13.043   -19.699    33.707
  35      56.696    11.997   -68.692   -13.901    20.109   -45.380
  36      37.422    -5.618   -31.804    31.647   -15.258    -2.975
  37      42.394   -18.494   -23.900    31.130   -18.437     0.198
  38      51.355     9.951   -61.305   -10.481    20.940   -51.268
  39      68.151    23.485   -91.636     0.330   -25.200    49.725
  40      38.200     6.147   -44.348    24.816    12.528    -4.942
  41       0.950   -36.994    36.044    33.706    -1.040    -0.166
  42       6.077   -22.619    16.542    52.618    11.463    16.819
  43       5.076   -45.764    40.689    25.996     0.533    12.110
  44      11.590   -17.450     5.860    42.112    -7.764    -0.709
  45      32.679   -53.347    20.667   -28.744     9.003   -12.019
  46      48.348   -38.463    -9.886    -5.119    -3.838     0.767
  47      37.335   -52.939    15.604   -32.815    -4.464    -0.358
  48      45.105   -51.754     6.649    -7.215    -1.949   -14.718
```

For an error bar it is repeated in LAK+U, on a 3×2×2 mesh of k-points. Its settings, its last cycles and its gradients are:

```
ENCUT = 600
LASPH = True
EDIFF = 9.6e-06
ISMEAR = 0
SIGMA = 0.03
ISPIN = 2
LDAU = True
LDAUL = -1 -1 2 -1 -1
LDAUU = 0.0 0.0 2.5 0.0 0.0
METAGGA = LAK
LEFG = True
LHYPERFINE = True
NGYROMAG = 1 1 1 1 1

       N       E                     dE             d eps       ncg     rms          rms(c)
DAV:  22     0.125399633077E+04    0.70210E-04   -0.46288E-05 10170   0.410E-02    0.150E-02
DAV:  23     0.125399635961E+04    0.28835E-04   -0.11226E-05  8070   0.538E-02    0.580E-03
DAV:  24     0.125399635759E+04   -0.20148E-05   -0.20725E-05  8130   0.267E-02
   1 F= 0.12539964E+04 E0= 0.12539964E+04  d E =-.427199E-34  mag=    10.0000

Electric field gradients (V/A^2)
---------------------------------------------------------------------
 ion       V_xx      V_yy      V_zz      V_xy      V_xz      V_yz
---------------------------------------------------------------------
   1     -10.464    -0.659    11.123   -19.793   -30.128     9.772
   2      16.143   -18.429     2.286     3.697    28.408     4.145
   3      11.375    -5.830    -5.544    15.777    25.523    13.248
   4      -6.214     1.251     4.963    -9.081   -10.702    20.244
   5       1.783     4.211    -5.994     0.703     2.704     5.171
   6      -5.705     9.515    -3.811     3.573    -2.390   -14.697
   7      -5.025     8.740    -3.715     3.168    -4.609   -12.112
   8      -3.088     8.003    -4.915     2.298     4.435     9.690
   9       7.587    -7.129    -0.458    34.761   -59.856   -36.025
  10     -39.688   -11.927    51.615   -89.285  -122.922    66.285
  11     -42.328     0.310    42.018   -44.248    75.948   -24.574
  12      59.255   -37.740   -21.515    73.780   119.376    53.757
  13     -70.500    65.226     5.273    22.863    -7.613  -148.786
  14     -47.874    43.746     4.128     7.076   -48.761   -58.697
  15     -52.209    50.387     1.822     7.382    51.138    59.437
  16     -72.610    61.324    11.286    22.087     6.302   144.358
  17     -23.802    16.352     7.449    13.190     1.384    82.383
  18     -90.963    82.793     8.170    24.258    68.998   120.344
  19     -94.132    88.615     5.517    20.042   -65.435  -114.020
  20     -26.269    20.895     5.374    12.405    -2.282   -80.473
  21      25.553   -39.779    14.225    -2.075   -72.488    -8.070
  22      48.819   -40.627    -8.191    69.712  -119.394   -57.117
  23     -28.473     9.306    19.168   -68.137    75.405   -94.359
  24      84.645   -86.227     1.581    19.414   134.648    22.452
  25     -34.066   -16.825    50.891   -84.145   123.376   -67.013
  26     -23.584     2.882    20.702   -24.111    23.914   -44.720
  27      81.390   -86.306     4.916    15.597  -138.334   -24.047
  28     -29.619     7.145    22.475   -68.327   -70.278    94.888
  29     -19.031    38.322   -19.291    -8.384     0.043     2.787
  30     -10.221    17.676    -7.455   -31.975     2.899    -7.527
  31     -22.337    39.088   -16.751   -14.313    -4.244    -5.485
  32      -8.673    14.868    -6.194   -34.742    -0.185     6.317
  33      39.838    -0.135   -39.703    31.261    13.456    -8.148
  34      57.011    15.743   -72.753   -12.683   -18.048    33.099
  35      54.366    12.380   -66.746   -13.350    18.697   -44.079
  36      36.512    -5.115   -31.397    29.903   -14.839    -2.297
  37      41.056   -17.068   -23.989    29.415   -17.981     0.539
  38      49.349    10.375   -59.724   -10.219    19.437   -49.669
  39      65.564    23.536   -89.100     0.420   -23.484    48.551
  40      37.442     6.753   -44.196    23.228    11.990    -5.405
  41       0.086   -36.124    36.038    32.004    -1.114    -0.238
  42       3.572   -21.494    17.922    50.343    11.275    16.373
  43       4.074   -44.219    40.145    24.377     0.290    11.290
  44       8.870   -16.664     7.795    40.322    -7.723    -0.797
  45      29.143   -50.867    21.724   -27.489     8.197   -11.370
  46      46.076   -39.019    -7.057    -4.330    -3.661     0.703
  47      33.402   -50.728    17.327   -31.506    -4.267    -0.432
  48      42.847   -51.501     8.654    -6.543    -1.825   -13.919
```

In r²SCAN, every nucleus was given a gyromagnetic ratio of 1 MHz/T, so a coupling in MHz, times half of the cell's moment of 10.000 μB, is a field in tesla.

```
Fermi contact (isotropic) hyperfine coupling parameter (MHz)
 -------------------------------------------------------------
  ion      A_pw      A_1PS     A_1AE     A_1c      A_tot
 -------------------------------------------------------------
   1      -0.001    -0.001     0.012    -0.001     0.012
   2      -0.001    -0.001     0.018    -0.001     0.018
   3      -0.001    -0.001     0.013    -0.001     0.013
   4      -0.001    -0.000     0.013    -0.001     0.013
   5       0.001     0.001     0.010    -0.002     0.010
   6       0.001     0.001     0.008    -0.001     0.008
   7      12.321    12.316    15.566   -20.841    15.571
   8      12.323    12.317    15.546   -20.843    15.551
   9      -0.001    -0.001     0.033    -0.000     0.033
  10      -0.044    -0.046     1.550    -0.032     1.552
  11      -0.001    -0.001     0.045    -0.000     0.045
  12      -0.043    -0.045     1.451    -0.031     1.454
  13      -0.042    -0.045     1.450    -0.031     1.453
  14      -0.001    -0.001     0.072    -0.001     0.072
  15      -0.001    -0.001     0.066    -0.001     0.066
  16      -0.041    -0.044     1.432    -0.030     1.435
  17      -0.001    -0.001     0.035    -0.000     0.035
  18      -0.041    -0.043     1.455    -0.029     1.457
  19      -0.038    -0.040     1.414    -0.027     1.417
  20      -0.001    -0.001     0.034    -0.000     0.034
  21      -0.001    -0.001     0.051    -0.001     0.051
  22      -0.042    -0.044     1.467    -0.030     1.470
  23      -0.043    -0.045     1.555    -0.031     1.557
  24      -0.044    -0.047     1.480    -0.032     1.483
  25      -0.042    -0.044     1.542    -0.030     1.544
  26      -0.001    -0.001     0.036    -0.000     0.036
  27      -0.044    -0.047     1.485    -0.032     1.487
  28      -0.041    -0.044     1.525    -0.030     1.528
  29      -0.002    -0.003     0.060    -0.002     0.060
  30      -0.003    -0.003     0.127    -0.002     0.127
  31      -0.003    -0.004     0.091    -0.003     0.091
  32      -0.002    -0.002     0.016    -0.002     0.016
  33      -0.000    -0.000     3.653     0.014     3.653
  34      -0.000    -0.000     1.871     0.007     1.871
  35      -0.000    -0.000     2.216     0.009     2.216
  36       0.000    -0.000     3.938     0.015     3.939
  37       0.000     0.000     3.302     0.013     3.302
  38       0.000     0.000     3.548     0.014     3.548
  39       0.000     0.000     3.544     0.014     3.544
  40       0.000     0.000     3.008     0.012     3.009
  41      -0.000    -0.000     9.019     0.035     9.019
  42      -0.000    -0.000     5.238     0.020     5.238
  43       0.000     0.000     6.832     0.027     6.832
  44      -0.000    -0.000     6.280     0.024     6.280
  45      -0.000    -0.000     0.118     0.000     0.118
  46       0.000     0.000     4.146     0.016     4.146
  47      -0.000    -0.000    11.593     0.045    11.593
  48       0.000     0.000     0.109     0.000     0.109

Dipolar hyperfine coupling parameters (MHz)
 ---------------------------------------------------------------------
  ion      A_xx      A_yy      A_zz      A_xy      A_xz      A_yz
 ---------------------------------------------------------------------
   1      -0.006     0.015    -0.009    -0.001    -0.001    -0.001
   2      -0.012     0.018    -0.006     0.002    -0.005    -0.004
   3      -0.006     0.015    -0.009    -0.003    -0.001    -0.000
   4      -0.004     0.008    -0.004     0.001     0.004    -0.003
   5      -0.005     0.011    -0.006     0.000     0.000     0.000
   6      -0.005     0.011    -0.006     0.000    -0.000    -0.001
   7       0.012    -0.011    -0.001     0.005    -0.014    -0.001
   8       0.016    -0.016    -0.000     0.001     0.011    -0.001
   9      -0.012     0.025    -0.013    -0.008     0.004    -0.001
  10      -0.030    -0.067     0.096    -0.618    -0.733     0.692
  11      -0.008     0.021    -0.013    -0.002     0.004     0.001
  12       0.777    -0.583    -0.194     0.444     0.849     0.305
  13      -0.653     0.657    -0.004     0.206    -0.035    -1.002
  14      -0.011     0.030    -0.019    -0.018    -0.003     0.009
  15      -0.010     0.027    -0.017    -0.015     0.002    -0.009
  16      -0.643     0.643     0.000     0.215     0.039     1.006
  17      -0.004     0.011    -0.007     0.004     0.002    -0.004
  18      -0.720     0.734    -0.013     0.185     0.284     0.956
  19      -0.720     0.695     0.025     0.170    -0.257    -0.969
  20      -0.007     0.013    -0.005     0.006    -0.002     0.005
  21      -0.027     0.036    -0.009     0.003     0.013     0.010
  22       0.719    -0.566    -0.153     0.436    -0.865    -0.336
  23       0.074    -0.097     0.023    -0.558     0.632    -0.643
  24       0.730    -0.555    -0.175     0.388     0.843     0.150
  25       0.018    -0.103     0.085    -0.619     0.770    -0.656
  26      -0.001     0.006    -0.004     0.005    -0.012     0.003
  27       0.714    -0.550    -0.164     0.400    -0.848    -0.156
  28       0.041    -0.099     0.058    -0.545    -0.639     0.645
  29      -0.038     0.026     0.013     0.020     0.005    -0.002
  30      -0.058     0.098    -0.040     0.003     0.001    -0.001
  31       0.007    -0.007     0.001    -0.008     0.007     0.008
  32      -0.006    -0.034     0.040    -0.008     0.001    -0.002
  33       0.040    -0.013    -0.028     0.003    -0.010    -0.011
  34      -0.016     0.037    -0.021     0.010     0.007     0.016
  35      -0.018     0.035    -0.017     0.006    -0.006    -0.017
  36       0.040    -0.014    -0.026     0.002     0.010     0.010
  37      -0.011     0.024    -0.013    -0.005     0.001     0.002
  38       0.018     0.005    -0.023    -0.012     0.001     0.004
  39       0.019     0.006    -0.025    -0.014    -0.000    -0.005
  40      -0.010     0.024    -0.014    -0.006    -0.001    -0.003
  41      -0.021    -0.105     0.126    -0.012    -0.000    -0.000
  42      -0.038     0.001     0.037     0.020    -0.005    -0.007
  43      -0.074     0.051     0.023     0.001    -0.001    -0.014
  44      -0.020    -0.004     0.024     0.028     0.001     0.002
  45      -0.004     0.006    -0.002    -0.002    -0.000    -0.001
  46      -0.025    -0.049     0.074    -0.006     0.001     0.000
  47       0.041    -0.085     0.044    -0.011     0.007    -0.000
  48      -0.006     0.013    -0.007    -0.000     0.000    -0.000
```

In LAK, every nucleus was given a gyromagnetic ratio of 1 MHz/T, so a coupling in MHz, times half of the cell's moment of 10.000 μB, is a field in tesla.

```
Fermi contact (isotropic) hyperfine coupling parameter (MHz)
 -------------------------------------------------------------
  ion      A_pw      A_1PS     A_1AE     A_1c      A_tot
 -------------------------------------------------------------
   1      -0.001    -0.001     0.021    -0.001     0.021
   2      -0.001    -0.001     0.028    -0.001     0.028
   3      -0.001    -0.001     0.020    -0.001     0.020
   4      -0.001    -0.001     0.022    -0.001     0.022
   5       0.001     0.001     0.011    -0.002     0.011
   6       0.001     0.001     0.009    -0.001     0.009
   7      12.692    12.673    17.225   -21.357    17.245
   8      12.693    12.674    17.215   -21.359    17.234
   9      -0.001    -0.001     0.053    -0.000     0.053
  10      -0.051    -0.048     2.023    -0.029     2.019
  11      -0.001    -0.001     0.070    -0.000     0.069
  12      -0.050    -0.047     1.940    -0.028     1.937
  13      -0.049    -0.046     1.924    -0.028     1.921
  14      -0.001    -0.001     0.103    -0.000     0.103
  15      -0.001    -0.001     0.098    -0.000     0.097
  16      -0.048    -0.045     1.908    -0.027     1.905
  17      -0.001    -0.001     0.052    -0.000     0.052
  18      -0.047    -0.045     1.916    -0.027     1.913
  19      -0.044    -0.042     1.840    -0.025     1.838
  20      -0.001    -0.001     0.049    -0.000     0.049
  21      -0.001    -0.001     0.081    -0.001     0.080
  22      -0.049    -0.046     1.949    -0.027     1.946
  23      -0.049    -0.047     2.084    -0.028     2.081
  24      -0.051    -0.048     1.968    -0.029     1.965
  25      -0.049    -0.046     1.997    -0.027     1.994
  26      -0.001    -0.001     0.062    -0.000     0.062
  27      -0.051    -0.048     1.977    -0.029     1.974
  28      -0.048    -0.045     2.043    -0.027     2.040
  29      -0.003    -0.002     0.097    -0.001     0.097
  30      -0.003    -0.003     0.201    -0.002     0.201
  31      -0.004    -0.003     0.150    -0.002     0.150
  32      -0.002    -0.002     0.036    -0.001     0.036
  33      -0.000    -0.000     3.026     0.012     3.026
  34      -0.000    -0.000     1.541     0.006     1.541
  35      -0.000    -0.000     1.832     0.007     1.832
  36      -0.000    -0.000     3.269     0.012     3.270
  37       0.000     0.000     3.015     0.012     3.015
  38       0.000     0.000     3.125     0.012     3.126
  39       0.000     0.000     3.108     0.012     3.108
  40       0.000     0.000     2.779     0.011     2.779
  41       0.000     0.000     8.722     0.034     8.722
  42      -0.000    -0.000     5.855     0.022     5.855
  43       0.000     0.000     6.728     0.026     6.728
  44      -0.001    -0.001     5.518     0.021     5.518
  45       0.000     0.000     0.099     0.000     0.099
  46      -0.000    -0.000     3.674     0.014     3.674
  47      -0.000    -0.000    11.120     0.043    11.120
  48       0.000     0.000     0.077     0.000     0.077

Dipolar hyperfine coupling parameters (MHz)
 ---------------------------------------------------------------------
  ion      A_xx      A_yy      A_zz      A_xy      A_xz      A_yz
 ---------------------------------------------------------------------
   1      -0.006     0.014    -0.008    -0.001    -0.002    -0.001
   2      -0.012     0.019    -0.006     0.001    -0.005    -0.004
   3      -0.006     0.014    -0.008    -0.003    -0.001     0.000
   4      -0.003     0.007    -0.004     0.002     0.005    -0.002
   5      -0.005     0.011    -0.006     0.000     0.001     0.001
   6      -0.005     0.011    -0.006     0.000    -0.000    -0.001
   7       0.014    -0.015     0.001     0.003    -0.009     0.003
   8       0.016    -0.017     0.001    -0.001     0.006    -0.005
   9      -0.012     0.023    -0.011    -0.007     0.003    -0.002
  10      -0.034    -0.081     0.116    -0.638    -0.769     0.722
  11      -0.008     0.020    -0.012    -0.002     0.005     0.001
  12       0.778    -0.591    -0.188     0.476     0.888     0.328
  13      -0.679     0.677     0.002     0.207    -0.040    -1.043
  14      -0.011     0.031    -0.020    -0.017    -0.002     0.007
  15      -0.010     0.028    -0.018    -0.015     0.001    -0.007
  16      -0.672     0.664     0.007     0.214     0.044     1.048
  17      -0.004     0.011    -0.007     0.002     0.001    -0.003
  18      -0.735     0.746    -0.010     0.209     0.298     0.991
  19      -0.736     0.711     0.025     0.191    -0.270    -1.002
  20      -0.007     0.012    -0.005     0.004    -0.001     0.003
  21      -0.028     0.038    -0.010     0.002     0.014     0.008
  22       0.718    -0.575    -0.143     0.466    -0.903    -0.357
  23       0.054    -0.088     0.034    -0.586     0.657    -0.684
  24       0.760    -0.590    -0.170     0.389     0.893     0.160
  25       0.014    -0.120     0.106    -0.640     0.805    -0.685
  26       0.001     0.003    -0.004     0.006    -0.016     0.001
  27       0.739    -0.585    -0.153     0.396    -0.900    -0.164
  28       0.021    -0.087     0.066    -0.575    -0.664     0.688
  29      -0.034     0.025     0.010     0.020     0.005    -0.002
  30      -0.059     0.105    -0.047     0.008     0.001    -0.002
  31       0.013    -0.010    -0.002    -0.011     0.006     0.007
  32      -0.005    -0.033     0.038    -0.007     0.001    -0.002
  33       0.038    -0.012    -0.026     0.004    -0.009    -0.010
  34      -0.015     0.036    -0.020     0.010     0.007     0.015
  35      -0.018     0.034    -0.016     0.005    -0.006    -0.015
  36       0.038    -0.013    -0.024     0.004     0.009     0.009
  37      -0.009     0.021    -0.012    -0.005     0.000     0.003
  38       0.017     0.004    -0.022    -0.012     0.001     0.003
  39       0.018     0.005    -0.023    -0.013    -0.001    -0.004
  40      -0.008     0.020    -0.012    -0.006    -0.001    -0.004
  41      -0.025    -0.098     0.123    -0.011    -0.000    -0.001
  42      -0.044     0.004     0.040     0.012    -0.004    -0.005
  43      -0.070     0.044     0.026    -0.004    -0.001    -0.014
  44      -0.019    -0.003     0.022     0.030     0.001     0.002
  45      -0.004     0.006    -0.003    -0.002    -0.000    -0.001
  46      -0.023    -0.047     0.070    -0.006     0.001     0.000
  47       0.035    -0.080     0.045    -0.003     0.006    -0.000
  48      -0.006     0.013    -0.007    -0.000     0.000    -0.000
```

At Br2, atom 10 of the table, the tensor's principal values are -52.38, -143.78 and 196.16 V/Å². As 1 V/Å² is 10²⁰ V/m², Vzz = 19.616×10²¹ V/m², and η = |-5.238 − (-14.378)|/19.616 = 0.47. Its coupling is C_Q = eQVzz/h = 0.02418 × (308.7) × (19.616) = 146.420 MHz. At Fe1 the Mössbauer line splits by (e|QVzz|/2)√(1 + η²/3) c/Eγ = (160×10⁻³¹ × 1.509×10²¹/2) × 1.031 × c/(14.41×10³) = 0.26 mm/s.

| Site | Atoms | Vzz (10²¹ V/m²) | η |
| --- | --- | --- | --- |
| Cl1 | 1 | +4.191 ± 0.035 | 0.77 ± 0.06 |
| Cl2 | 1 | +3.886 ± 0.011 | 0.09 ± 0.03 |
| Cl3 | 1 | +3.767 ± 0.152 | 0.32 ± 0.09 |
| Cl4 | 1 | +2.637 ± 0.265 | 0.14 ± 0.05 |
| Sc1 | 1 | -0.826 ± 0.038 | 0.60 ± 0.01 |
| Sc2 | 1 | +2.024 ± 0.052 | 0.33 ± 0.02 |
| Fe1 | 1 | +1.509 ± 0.221 | 0.44 ± 0.05 |
| Fe2 | 1 | +1.213 ± 0.207 | 0.67 ± 0.09 |
| Br1 | 1 | +8.358 ± 0.587 | 0.33 ± 0.07 |
| Br2 | 1 | +19.616 ± 0.366 | 0.47 ± 0.02 |
| Br3 | 1 | +10.329 ± 0.214 | 0.83 ± 0.03 |
| Br4 | 1 | +18.413 ± 0.143 | 0.20 ± 0.03 |
| Br5 | 1 | +19.143 ± 0.245 | 0.23 ± 0.02 |
| Br6 | 1 | +9.539 ± 0.072 | 0.88 ± 0.13 |
| Br7 | 1 | +10.007 ± 0.120 | 0.88 ± 0.09 |
| Br8 | 1 | +18.514 ± 0.062 | 0.20 ± 0.02 |
| Br9 | 1 | +9.159 ± 0.374 | 0.48 ± 0.03 |
| Br10 | 1 | +19.063 ± 0.560 | 0.51 ± 0.06 |
| Br11 | 1 | +18.625 ± 0.691 | 0.55 ± 0.06 |
| Br12 | 1 | +9.114 ± 0.379 | 0.40 ± 0.05 |
| Br13 | 1 | +9.184 ± 0.087 | 0.28 ± 0.07 |
| Br14 | 1 | +18.019 ± 0.030 | 0.17 ± 0.03 |
| Br15 | 1 | +15.856 ± 0.416 | 0.08 ± 0.05 |
| Br16 | 1 | +19.049 ± 0.340 | 0.11 ± 0.03 |
| Br17 | 1 | +19.407 ± 0.302 | 0.41 ± 0.01 |
| Br18 | 1 | +6.114 ± 0.851 | 0.15 ± 0.06 |
| Br19 | 1 | +19.241 ± 0.309 | 0.15 ± 0.03 |
| Br20 | 1 | +15.634 ± 0.417 | 0.03 ± <0.01 |
| Br21 | 1 | +4.470 ± 0.505 | 0.36 ± 0.33 |
| Br22 | 1 | +4.856 ± 0.863 | 0.85 ± 0.29 |
| Br23 | 1 | +4.606 ± 0.347 | 0.51 ± 0.20 |
| Br24 | 1 | -4.852 ± 0.815 | 0.99 ± 0.31 |
| Tl1 | 1 | +6.008 ± 0.247 | 0.58 ± 0.04 |
| Tl2 | 1 | -8.762 ± 0.262 | 0.57 ± 0.01 |
| Tl3 | 1 | -9.019 ± 0.279 | 0.54 ± 0.02 |
| Tl4 | 1 | +5.668 ± 0.219 | 0.26 ± 0.03 |
| Tl5 | 1 | +5.897 ± 0.227 | 0.25 ± 0.01 |
| Tl6 | 1 | -8.947 ± 0.282 | 0.46 ± 0.01 |
| Tl7 | 1 | -11.325 ± 0.331 | 0.30 ± 0.02 |
| Tl8 | 1 | +5.250 ± 0.187 | 0.82 ± 0.06 |
| Tl9 | 1 | -5.670 ± 0.191 | 0.27 ± 0.04 |
| Tl10 | 1 | -6.335 ± 0.204 | 0.76 ± 0.03 |
| Tl11 | 1 | -5.792 ± 0.243 | 0.48 ± 0.03 |
| Tl12 | 1 | -4.777 ± 0.129 | 0.79 ± 0.08 |
| Tl13 | 1 | -6.303 ± 0.275 | 0.49 ± 0.05 |
| Tl14 | 1 | +4.890 ± 0.235 | 0.59 ± 0.10 |
| Tl15 | 1 | -6.364 ± 0.239 | 0.52 ± 0.07 |
| Tl16 | 1 | -5.581 ± 0.077 | 0.64 ± 0.06 |

| Site | Nucleus | C_Q (MHz) | Lines with no applied or hyperfine field (MHz) |
| --- | --- | --- | --- |
| Cl1 | ³⁵Cl | -8.28 ± 0.07 | 4.53 |
| Cl2 | ³⁵Cl | -7.68 ± 0.02 | 3.84 |
| Cl3 | ³⁵Cl | -7.44 ± 0.30 | 3.78 |
| Cl4 | ³⁵Cl | -5.21 ± 0.52 | 2.61 |
| Sc1 | ⁴⁵Sc | +4.39 ± 0.20 | 0.58, 0.57, 0.91 |
| Sc2 | ⁴⁵Sc | -10.76 ± 0.28 | 1.02, 1.47, 2.28 |
| Br1 | ⁷⁹Br | +62.4 ± 4.4 | 31.8 |
| Br2 | ⁷⁹Br | +146.4 ± 2.7 | 75.8 |
| Br3 | ⁷⁹Br | +77.1 ± 1.6 | 42.8 |
| Br4 | ⁷⁹Br | +137.4 ± 1.1 | 69.2 |
| Br5 | ⁷⁹Br | +142.9 ± 1.8 | 72.1 |
| Br6 | ⁷⁹Br | +71.2 ± 0.5 | 39.9 |
| Br7 | ⁷⁹Br | +74.7 ± 0.9 | 41.9 |
| Br8 | ⁷⁹Br | +138.2 ± 0.5 | 69.5 |
| Br9 | ⁷⁹Br | +68.4 ± 2.8 | 35.5 |
| Br10 | ⁷⁹Br | +142.3 ± 4.2 | 74.1 |
| Br11 | ⁷⁹Br | +139.0 ± 5.2 | 72.9 |
| Br12 | ⁷⁹Br | +68.0 ± 2.8 | 34.9 |
| Br13 | ⁷⁹Br | +68.6 ± 0.7 | 34.7 |
| Br14 | ⁷⁹Br | +134.5 ± 0.2 | 67.6 |
| Br15 | ⁷⁹Br | +118.4 ± 3.1 | 59.2 |
| Br16 | ⁷⁹Br | +142.2 ± 2.5 | 71.2 |
| Br17 | ⁷⁹Br | +144.9 ± 2.3 | 74.4 |
| Br18 | ⁷⁹Br | +45.6 ± 6.4 | 22.9 |
| Br19 | ⁷⁹Br | +143.6 ± 2.3 | 72.1 |
| Br20 | ⁷⁹Br | +116.7 ± 3.1 | 58.4 |
| Br21 | ⁷⁹Br | +33.4 ± 3.8 | 17.0 |
| Br22 | ⁷⁹Br | +36.2 ± 6.4 | 20.2 |
| Br23 | ⁷⁹Br | +34.4 ± 2.6 | 17.9 |
| Br24 | ⁷⁹Br | -36.2 ± 6.1 | 20.9 |

| Site | Nucleus | Quadrupole splitting (mm/s) |
| --- | --- | --- |
| Fe1 | ⁵⁷Fe | 0.26 ± 0.04 |
| Fe2 | ⁵⁷Fe | 0.22 ± 0.03 |

A contact field is the valence coupling A_tot and the core's A_1c together. The table's values are r²SCAN's, but for its last column. At Fe1 the field is (15.571 + (-20.841)) × 5.000 = -26.35 T. A negative field opposes the cell's net magnetic moment. Moments are those inside a sphere round each atom.

| Site | Moment (μB) | Valence part (T) | Core part (T) | Contact field (T) | Largest dipolar part (T) | Contact field in LAK (T) |
| --- | --- | --- | --- | --- | --- | --- |
| Cl1 | +0.001 | +0.06 | -0.01 | +0.06 ± 0.05 | +0.08 | +0.10 |
| Cl2 | +0.002 | +0.09 | -0.01 | +0.09 ± 0.05 | +0.09 | +0.14 |
| Cl3 | +0.001 | +0.07 | -0.01 | +0.06 ± 0.04 | +0.08 | +0.10 |
| Cl4 | +0.001 | +0.07 | -0.01 | +0.06 ± 0.05 | +0.04 | +0.11 |
| Sc1 | +0.001 | +0.05 | -0.01 | +0.04 ± 0.01 | +0.06 | +0.05 |
| Sc2 | +0.001 | +0.04 | -0.01 | +0.04 ± 0.01 | +0.06 | +0.04 |
| Fe1 | +4.063 | +77.86 | -104.21 | -26.35 ± 5.79 | +0.11 | -20.56 |
| Fe2 | +4.063 | +77.76 | -104.22 | -26.46 ± 5.83 | +0.11 | -20.63 |
| Br1 | +0.002 | +0.17 | +0.00 | +0.17 ± 0.10 | +0.13 | +0.27 |
| Br2 | +0.097 | +7.76 | -0.16 | +7.60 ± 2.35 | +6.84 | +9.95 |
| Br3 | +0.002 | +0.23 | +0.00 | +0.23 ± 0.12 | +0.11 | +0.35 |
| Br4 | +0.094 | +7.27 | -0.16 | +7.12 ± 2.43 | +7.07 | +9.55 |
| Br5 | +0.093 | +7.27 | -0.16 | +7.11 ± 2.36 | +6.99 | +9.47 |
| Br6 | +0.003 | +0.36 | -0.01 | +0.36 ± 0.16 | +0.19 | +0.52 |
| Br7 | +0.002 | +0.33 | -0.01 | +0.33 ± 0.16 | +0.17 | +0.49 |
| Br8 | +0.092 | +7.18 | -0.15 | +7.03 ± 2.37 | +6.98 | +9.39 |
| Br9 | +0.001 | +0.18 | +0.00 | +0.18 ± 0.09 | +0.06 | +0.26 |
| Br10 | +0.091 | +7.29 | -0.15 | +7.14 ± 2.29 | +7.16 | +9.43 |
| Br11 | +0.085 | +7.09 | -0.14 | +6.95 ± 2.12 | +7.12 | +9.07 |
| Br12 | +0.001 | +0.17 | +0.00 | +0.17 ± 0.08 | +0.08 | +0.25 |
| Br13 | +0.003 | +0.26 | -0.01 | +0.25 ± 0.15 | +0.19 | +0.40 |
| Br14 | +0.093 | +7.35 | -0.15 | +7.20 ± 2.40 | +7.02 | +9.60 |
| Br15 | +0.095 | +7.79 | -0.16 | +7.63 ± 2.64 | +6.13 | +10.27 |
| Br16 | +0.097 | +7.42 | -0.16 | +7.26 ± 2.43 | +6.62 | +9.68 |
| Br17 | +0.093 | +7.72 | -0.15 | +7.57 ± 2.27 | +6.87 | +9.84 |
| Br18 | +0.001 | +0.18 | +0.00 | +0.18 ± 0.13 | -0.08 | +0.31 |
| Br19 | +0.098 | +7.44 | -0.16 | +7.28 ± 2.45 | +6.63 | +9.73 |
| Br20 | +0.092 | +7.64 | -0.15 | +7.49 ± 2.58 | +6.12 | +10.07 |
| Br21 | +0.006 | +0.30 | -0.01 | +0.29 ± 0.19 | -0.22 | +0.48 |
| Br22 | +0.007 | +0.64 | -0.01 | +0.63 ± 0.37 | +0.49 | +1.00 |
| Br23 | +0.008 | +0.46 | -0.02 | +0.44 ± 0.30 | -0.08 | +0.74 |
| Br24 | +0.005 | +0.08 | -0.01 | +0.07 ± 0.11 | +0.20 | +0.18 |
| Tl1 | +0.003 | +18.27 | +0.07 | +18.34 ± 3.14 | +0.21 | +15.19 |
| Tl2 | +0.002 | +9.36 | +0.04 | +9.39 ± 1.65 | +0.22 | +7.74 |
| Tl3 | +0.002 | +11.08 | +0.05 | +11.13 ± 1.93 | +0.21 | +9.20 |
| Tl4 | +0.003 | +19.70 | +0.08 | +19.77 ± 3.36 | +0.21 | +16.41 |
| Tl5 | +0.003 | +16.51 | +0.07 | +16.58 ± 1.44 | +0.12 | +15.14 |
| Tl6 | +0.003 | +17.74 | +0.07 | +17.81 ± 2.12 | +0.13 | +15.69 |
| Tl7 | +0.003 | +17.72 | +0.07 | +17.79 ± 2.19 | +0.14 | +15.60 |
| Tl8 | +0.003 | +15.05 | +0.06 | +15.11 ± 1.15 | +0.13 | +13.95 |
| Tl9 | +0.013 | +45.10 | +0.18 | +45.27 ± 1.49 | +0.63 | +43.78 |
| Tl10 | +0.006 | +26.19 | +0.10 | +26.29 ± 3.10 | -0.23 | +29.39 |
| Tl11 | +0.009 | +34.16 | +0.14 | +34.30 ± 0.52 | -0.37 | +33.77 |
| Tl12 | +0.007 | +31.40 | +0.12 | +31.52 ± 3.82 | -0.21 | +27.70 |
| Tl13 | +0.000 | +0.59 | +0.00 | +0.59 ± 0.09 | +0.03 | +0.50 |
| Tl14 | +0.004 | +20.73 | +0.08 | +20.81 ± 2.37 | +0.37 | +18.44 |
| Tl15 | +0.012 | +57.97 | +0.23 | +58.19 ± 2.37 | -0.43 | +55.82 |
| Tl16 | +0.000 | +0.55 | +0.00 | +0.55 ± 0.16 | +0.07 | +0.39 |

### ScTl8FeBr12Cl2, polymorph F1, ordering F1-833

Within 0.02 Å its space group is P1, and its cell of 48 atoms has these vectors in Å, which fix x, y and z: a₁ = (7.1334, 0.0005, 0.0004); a₂ = (0.2115, 13.3370, -0.0058); a₃ = (0.0548, 0.0432, 15.7911). Each atom's number in VASP's tables for this cell (a supercell has its own), its site and its fractional coordinates are:

```
  1 Cl1   0.01112 0.84082 0.41386
  2 Cl2   0.11051 0.70966 0.59956
  3 Cl3   0.90731 0.29117 0.09551
  4 Cl4   0.63603 0.63592 0.61268
  5 Sc1   0.19098 0.25480 0.47140
  6 Sc2   0.82373 0.74402 0.51714
  7 Fe1   0.80824 0.74635 0.97147
  8 Fe2   0.18060 0.25670 0.01691
  9 Br1   0.52790 0.80536 0.06031
 10 Br2   0.98685 0.15583 0.58158
 11 Br3   0.00954 0.84162 0.07637
 12 Br4   0.48126 0.19175 0.56191
 13 Br5   0.15589 0.41397 0.57320
 14 Br6   0.75460 0.90235 0.61650
 15 Br7   0.73707 0.90124 0.87689
 16 Br8   0.15264 0.41084 0.91555
 17 Br9   0.84596 0.59066 0.06920
 18 Br10  0.23997 0.10153 0.11370
 19 Br11  0.26388 0.09429 0.37465
 20 Br12  0.85375 0.58605 0.41319
 21 Br13  0.10231 0.71649 0.88298
 22 Br14  0.46673 0.19387 0.93132
 23 Br15  0.37677 0.36670 0.11254
 24 Br16  0.88448 0.28511 0.38136
 25 Br17  0.98530 0.15952 0.91046
 26 Br18  0.62260 0.63440 0.87326
 27 Br19  0.52597 0.80957 0.42742
 28 Br20  0.38028 0.37032 0.36601
 29 Br21  0.71238 0.97347 0.24450
 30 Br22  0.29950 0.64800 0.24412
 31 Br23  0.28587 0.01949 0.74500
 32 Br24  0.69661 0.35358 0.74420
 33 Tl1   0.68691 0.40495 0.54451
 34 Tl2   0.25350 0.95245 0.55352
 35 Tl3   0.26550 0.95855 0.93659
 36 Tl4   0.69319 0.39887 0.94526
 37 Tl5   0.30559 0.60054 0.04127
 38 Tl6   0.74272 0.04321 0.05353
 39 Tl7   0.74100 0.04015 0.43475
 40 Tl8   0.31782 0.59967 0.44501
 41 Tl9   0.71230 0.10508 0.74758
 42 Tl10  0.95333 0.55086 0.74228
 43 Tl11  0.27138 0.89296 0.24678
 44 Tl12  0.03926 0.45116 0.23821
 45 Tl13  0.44449 0.79161 0.73920
 46 Tl14  0.23567 0.26249 0.74669
 47 Tl15  0.55842 0.20240 0.23763
 48 Tl16  0.76098 0.73466 0.24269
```

| Site | Atoms in the cell | Neighbours (within 1.2 times either atom's nearest, as they are or scaled by covalent radii, with no atom but hydrogen between; a cation among anions lists only those) |
| --- | --- | --- |
| Cl1 | 1 | 1 Sc at 2.48 Å; 4 Tl at 3.19–3.55 Å |
| Cl2 | 1 | 1 Sc at 2.46 Å; 4 Tl at 3.20–3.49 Å |
| Cl3 | 1 | 1 Fe at 2.35 Å; 4 Tl at 3.16–3.59 Å |
| Cl4 | 1 | 1 Sc at 2.49 Å; 4 Tl at 3.18–3.53 Å |
| Sc1 | 1 | 6 Br at 2.63–2.68 Å |
| Sc2 | 1 | 3 Cl at 2.46–2.49 Å; 3 Br at 2.67–2.69 Å |
| Fe1 | 1 | 6 Br at 2.54–2.60 Å |
| Fe2 | 1 | 1 Cl at 2.35 Å; 5 Br at 2.55–2.61 Å |
| Br1 | 1 | 1 Fe at 2.55 Å; 5 Tl at 3.20–3.65 Å |
| Br2 | 1 | 1 Sc at 2.63 Å; 4 Tl at 3.31–3.48 Å |
| Br3 | 1 | 1 Fe at 2.55 Å; 4 Tl at 3.27–3.48 Å |
| Br4 | 1 | 1 Sc at 2.65 Å; 5 Tl at 3.23–3.61 Å |
| Br5 | 1 | 1 Sc at 2.67 Å; 5 Tl at 3.38–3.81 Å |
| Br6 | 1 | 1 Sc at 2.67 Å; 5 Tl at 3.30–3.76 Å |
| Br7 | 1 | 1 Fe at 2.59 Å; 4 Tl at 3.37–3.56 Å |
| Br8 | 1 | 1 Fe at 2.61 Å; 4 Tl at 3.32–3.59 Å |
| Br9 | 1 | 1 Fe at 2.60 Å; 4 Tl at 3.31–3.52 Å |
| Br10 | 1 | 1 Fe at 2.60 Å; 5 Tl at 3.31–3.78 Å |
| Br11 | 1 | 1 Sc at 2.68 Å; 4 Tl at 3.35–3.60 Å |
| Br12 | 1 | 1 Sc at 2.68 Å; 4 Tl at 3.36–3.54 Å |
| Br13 | 1 | 1 Fe at 2.54 Å; 4 Tl at 3.27–3.55 Å |
| Br14 | 1 | 1 Fe at 2.57 Å; 5 Tl at 3.21–3.58 Å |
| Br15 | 1 | 1 Fe at 2.55 Å; 4 Tl at 3.21–3.50 Å |
| Br16 | 1 | 1 Sc at 2.64 Å; 4 Tl at 3.33–3.54 Å |
| Br17 | 1 | 1 Fe at 2.56 Å; 4 Tl at 3.25–3.43 Å; 1 Tl at 3.82 Å |
| Br18 | 1 | 1 Fe at 2.55 Å; 4 Tl at 3.23–3.51 Å |
| Br19 | 1 | 1 Sc at 2.69 Å; 5 Tl at 3.20–3.55 Å |
| Br20 | 1 | 1 Sc at 2.65 Å; 4 Tl at 3.26–3.61 Å |
| Br21 | 1 | 5 Tl at 3.14–3.34 Å |
| Br22 | 1 | 5 Tl at 3.24–3.51 Å |
| Br23 | 1 | 5 Tl at 3.13–3.27 Å |
| Br24 | 1 | 5 Tl at 3.23–3.52 Å |
| Tl1 | 1 | 7 Br at 3.23–3.81 Å; 1 Cl at 3.28 Å |
| Tl2 | 1 | 7 Br at 3.17–3.76 Å; 2 Cl at 3.19–3.49 Å |
| Tl3 | 1 | 8 Br at 3.13–3.56 Å |
| Tl4 | 1 | 1 Cl at 3.16 Å; 7 Br at 3.21–3.82 Å |
| Tl5 | 1 | 7 Br at 3.20–3.51 Å |
| Tl6 | 1 | 8 Br at 3.16–3.78 Å; 1 Cl at 3.59 Å |
| Tl7 | 1 | 7 Br at 3.14–3.60 Å; 1 Cl at 3.28 Å |
| Tl8 | 1 | 2 Cl at 3.20–3.53 Å; 5 Br at 3.20–3.41 Å |
| Tl9 | 1 | 8 Br at 3.27–3.58 Å |
| Tl10 | 1 | 5 Br at 3.23–3.59 Å; 2 Cl at 3.25–3.30 Å |
| Tl11 | 1 | 7 Br at 3.27–3.65 Å; 1 Cl at 3.30 Å |
| Tl12 | 1 | 6 Br at 3.24–3.54 Å; 1 Cl at 3.26 Å |
| Tl13 | 1 | 2 Cl at 3.18–3.44 Å; 5 Br at 3.23–3.48 Å |
| Tl14 | 1 | 8 Br at 3.26–3.52 Å |
| Tl15 | 1 | 6 Br at 3.21–3.45 Å; 1 Cl at 3.56 Å |
| Tl16 | 1 | 7 Br at 3.20–3.51 Å; 1 Cl at 3.55 Å |

The main run is in r²SCAN+U, on a 3×2×2 mesh of k-points. Its settings, its last cycles and its gradients are:

```
ENCUT = 600
LASPH = True
EDIFF = 9.6e-06
ISMEAR = 0
SIGMA = 0.03
ISPIN = 2
LDAU = True
LDAUL = -1 -1 2 -1 -1
LDAUU = 0.0 0.0 2.5 0.0 0.0
METAGGA = R2SCAN
LEFG = True
LHYPERFINE = True
NGYROMAG = 1 1 1 1 1

       N       E                     dE             d eps       ncg     rms          rms(c)
DAV:  22    -0.130406558666E+04    0.50775E-04   -0.46301E-05  9990   0.932E-02    0.228E-02
DAV:  23    -0.130406557691E+04    0.97509E-05   -0.34877E-05  9840   0.427E-02    0.125E-02
DAV:  24    -0.130406557099E+04    0.59177E-05   -0.18852E-05  8040   0.343E-02
   1 F= -.13040656E+04 E0= -.13040656E+04  d E =-.163784E-18  mag=    10.0000

Electric field gradients (V/A^2)
---------------------------------------------------------------------
 ion       V_xx      V_yy      V_zz      V_xy      V_xz      V_yz
---------------------------------------------------------------------
   1     -16.250     0.266    15.984    20.373   -29.713   -10.269
   2      15.416   -18.505     3.089    -2.462    28.949    -4.917
   3      42.733   -41.704    -1.029   -16.310   -60.089    13.403
   4      -8.096     2.006     6.091     7.198   -10.613   -18.112
   5       0.705     4.859    -5.565    -1.355    -2.194     5.971
   6      -1.730     6.848    -5.117    -7.046     2.821    12.982
   7      -1.505     6.407    -4.902    -1.780     3.907    -7.417
   8      -6.496     8.961    -2.465    -0.305     7.729    -9.142
   9      53.271   -41.001   -12.270   -69.230  -121.847    57.884
  10     -41.823    -2.668    44.491    44.335   -75.329   -17.519
  11     -34.787   -12.644    47.431    86.300   128.926    65.330
  12       8.017    -3.770    -4.247   -34.731    60.153   -34.550
  13     -22.594    17.202     5.392   -14.934    -6.498    79.861
  14     -46.939    39.741     7.198    -3.235   -59.594    61.824
  15    -102.108    96.361     5.747   -30.677    75.832  -119.650
  16     -77.373    61.479    15.893   -19.057     8.595  -143.201
  17     -72.695    63.781     8.914   -25.064    10.598  -147.246
  18     -93.072    87.232     5.840   -14.957    73.416  -126.615
  19     -55.185    51.032     4.153    -2.331   -60.346    57.571
  20     -24.771    17.534     7.237   -13.633    -1.249    77.132
  21      83.954   -89.611     5.657   -16.300  -139.833    23.319
  22      54.654   -36.312   -18.342   -72.337  -115.696    53.732
  23     -17.634     9.594     8.040    63.727    72.888    86.779
  24      26.286   -40.019    13.734     5.515    72.731    -8.534
  25     -37.290   -16.632    53.923    92.936   119.779    64.324
  26     -30.676     5.920    24.755    66.022    69.729    93.401
  27      12.654    -1.544   -11.111   -36.253    59.994   -24.830
  28     -26.849     7.774    19.075    16.689   -24.517   -35.836
  29     -29.071    43.288   -14.216     3.079     6.324    -1.680
  30     -16.926    19.810    -2.884    42.478     3.839     4.119
  31     -33.563    42.231    -8.667     8.742     0.681     3.497
  32     -20.818    18.389     2.429    45.195    -0.356    -6.444
  33      45.307    -2.685   -42.622   -33.104    12.759    13.170
  34      56.156    15.241   -71.397    22.403    -8.735   -50.535
  35      57.786    17.481   -75.267     8.416    23.468    48.329
  36      31.682    -2.391   -29.291   -34.870    -8.752    -5.578
  37      34.906    -9.636   -25.270   -32.527   -15.957     2.832
  38      56.230    17.329   -73.559    18.184    22.423    56.148
  39      63.890    13.439   -77.328    -3.117   -21.961   -47.636
  40      44.447   -18.264   -26.183   -36.175    12.886     7.374
  41      -4.798   -25.750    30.548   -36.067    -4.016     2.572
  42       8.194   -23.515    15.321   -51.967     7.042   -20.248
  43      13.157   -48.569    35.412   -21.775   -10.540    -8.023
  44       0.949   -14.166    13.217   -40.149     4.966     3.136
  45      32.788   -53.230    20.442    31.041     5.477    18.373
  46      46.698   -33.762   -12.936     2.164     2.258    -4.516
  47      38.240   -60.227    21.987    37.212   -23.463     4.769
  48      52.402   -48.708    -3.694    14.242     7.099     6.494
```

For an error bar it is repeated in LAK+U, on a 3×2×2 mesh of k-points. Its settings, its last cycles and its gradients are:

```
ENCUT = 600
LASPH = True
EDIFF = 9.6e-06
ISMEAR = 0
SIGMA = 0.03
ISPIN = 2
LDAU = True
LDAUL = -1 -1 2 -1 -1
LDAUU = 0.0 0.0 2.5 0.0 0.0
METAGGA = LAK
LEFG = True
LHYPERFINE = True
NGYROMAG = 1 1 1 1 1

       N       E                     dE             d eps       ncg     rms          rms(c)
DAV:  22     0.125404177506E+04    0.68125E-04   -0.52061E-05 10905   0.520E-02    0.153E-02
DAV:  23     0.125404181378E+04    0.38721E-04   -0.23110E-05  8715   0.455E-02    0.744E-03
DAV:  24     0.125404181545E+04    0.16676E-05   -0.12977E-05  7650   0.315E-02
   1 F= 0.12540418E+04 E0= 0.12540418E+04  d E =-.186493E-31  mag=    10.0000

Electric field gradients (V/A^2)
---------------------------------------------------------------------
 ion       V_xx      V_yy      V_zz      V_xy      V_xz      V_yz
---------------------------------------------------------------------
   1     -16.016     0.798    15.217    19.485   -29.622   -11.392
   2      15.968   -18.390     2.422    -3.276    29.012    -4.470
   3      41.008   -39.744    -1.264   -15.534   -58.361    12.008
   4      -6.202     0.718     5.484     9.336   -11.112   -20.174
   5       0.698     5.136    -5.834    -1.383    -2.285     6.244
   6      -1.521     6.810    -5.289    -6.842     2.671    12.726
   7      -2.225     7.372    -5.147    -2.308     3.952    -8.870
   8      -7.402    10.096    -2.694    -0.264     8.008   -11.130
   9      51.580   -42.298    -9.281   -69.960  -120.728    58.719
  10     -41.856    -0.939    42.795    43.450   -76.519   -21.154
  11     -34.464   -10.810    45.274    83.110   127.668    65.955
  12       9.147    -6.649    -2.498   -36.581    62.136   -36.535
  13     -23.556    18.277     5.279   -13.888    -2.698    83.835
  14     -45.578    39.445     6.132    -6.453   -53.236    62.413
  15     -96.604    91.885     4.718   -30.746    69.796  -116.460
  16     -75.461    60.155    15.305   -17.984     5.379  -144.092
  17     -70.853    62.727     8.126   -23.529     6.933  -147.038
  18     -88.973    83.636     5.337   -17.393    66.032  -123.688
  19     -52.655    50.266     2.388    -4.046   -55.069    57.779
  20     -25.347    18.855     6.491   -12.364     1.652    81.516
  21      82.190   -87.321     5.131   -17.861  -137.163    20.715
  22      53.875   -38.597   -15.278   -73.342  -114.843    54.599
  23     -13.695     6.847     6.848    67.460    73.179    90.625
  24      28.174   -40.861    12.687     2.084    72.846    -6.761
  25     -37.222   -14.148    51.370    89.213   118.417    65.571
  26     -27.979     4.227    23.752    69.042    69.853    96.899
  27      15.439    -6.541    -8.897   -38.809    62.429   -27.490
  28     -23.765     5.558    18.207    22.448   -27.390   -42.190
  29     -17.644    37.249   -19.604     6.698     6.970    -1.363
  30      -9.080    17.632    -8.552    32.564     3.106     4.042
  31     -23.228    37.430   -14.202    11.916     0.097     3.081
  32     -12.463    16.878    -4.415    34.591    -0.441    -6.077
  33      43.806    -1.994   -41.812   -31.230    12.644    13.095
  34      53.976    15.090   -69.066    21.963    -7.528   -48.973
  35      55.708    17.792   -73.499     8.042    21.799    46.908
  36      31.076    -1.909   -29.166   -33.098    -8.489    -6.035
  37      33.986    -8.782   -25.204   -30.627   -15.698     2.259
  38      53.847    17.204   -71.050    17.745    21.037    54.532
  39      61.480    13.796   -75.276    -3.277   -20.217   -46.338
  40      43.363   -17.141   -26.223   -34.463    12.186     7.644
  41      -5.303   -24.940    30.243   -34.336    -3.832     2.545
  42       5.562   -22.330    16.768   -49.888     7.142   -19.513
  43      12.051   -46.968    34.916   -20.411    -9.894    -7.452
  44      -1.454   -13.214    14.668   -38.428     4.668     3.322
  45      29.296   -50.894    21.599    29.500     4.924    17.372
  46      44.504   -34.296   -10.208     1.414     1.988    -4.125
  47      34.227   -57.208    22.981    35.523   -21.848     4.966
  48      50.034   -48.802    -1.232    13.174     6.687     6.213
```

In r²SCAN, every nucleus was given a gyromagnetic ratio of 1 MHz/T, so a coupling in MHz, times half of the cell's moment of 10.000 μB, is a field in tesla.

```
Fermi contact (isotropic) hyperfine coupling parameter (MHz)
 -------------------------------------------------------------
  ion      A_pw      A_1PS     A_1AE     A_1c      A_tot
 -------------------------------------------------------------
   1      -0.000    -0.000     0.024    -0.000     0.024
   2      -0.000    -0.000     0.018    -0.001     0.018
   3      -0.057    -0.054     0.962    -0.080     0.958
   4      -0.001    -0.001     0.022    -0.001     0.022
   5       0.001     0.001     0.013    -0.002     0.013
   6       0.001     0.001     0.010    -0.002     0.010
   7      12.321    12.316    15.538   -20.840    15.543
   8      12.385    12.379    15.563   -20.954    15.568
   9      -0.043    -0.046     1.441    -0.032     1.444
  10      -0.000    -0.000     0.058    -0.000     0.058
  11      -0.043    -0.045     1.514    -0.031     1.517
  12      -0.000    -0.000     0.037    -0.000     0.037
  13      -0.000    -0.000     0.031    -0.000     0.031
  14      -0.001    -0.001     0.064    -0.000     0.064
  15      -0.041    -0.043     1.448    -0.029     1.450
  16      -0.041    -0.044     1.390    -0.030     1.392
  17      -0.041    -0.044     1.422    -0.030     1.425
  18      -0.042    -0.044     1.403    -0.030     1.406
  19      -0.001    -0.001     0.055    -0.000     0.055
  20      -0.000    -0.000     0.031    -0.000     0.031
  21      -0.044    -0.046     1.480    -0.032     1.483
  22      -0.039    -0.042     1.462    -0.028     1.465
  23      -0.042    -0.044     1.450    -0.031     1.452
  24      -0.001    -0.001     0.043    -0.000     0.043
  25      -0.042    -0.045     1.467    -0.031     1.469
  26      -0.042    -0.044     1.504    -0.030     1.506
  27      -0.000    -0.000     0.034    -0.000     0.034
  28      -0.001    -0.001     0.051    -0.000     0.051
  29      -0.003    -0.003     0.065    -0.002     0.066
  30      -0.002    -0.003     0.067    -0.002     0.068
  31      -0.003    -0.003     0.069    -0.002     0.069
  32      -0.003    -0.003     0.071    -0.002     0.071
  33       0.000     0.000     0.165     0.001     0.165
  34       0.000     0.000     0.244     0.001     0.244
  35       0.000     0.000     5.922     0.023     5.922
  36       0.000     0.000     7.178     0.028     7.178
  37       0.000     0.000     7.126     0.028     7.126
  38       0.000     0.000     4.728     0.018     4.728
  39       0.000     0.000     0.258     0.001     0.258
  40       0.000     0.000     0.156     0.001     0.156
  41       0.000     0.000     8.739     0.034     8.739
  42      -0.000    -0.000     5.520     0.021     5.520
  43       0.000     0.000     7.710     0.030     7.710
  44      -0.000    -0.000     6.263     0.024     6.263
  45      -0.000    -0.000     5.841     0.023     5.841
  46       0.000     0.000     2.097     0.008     2.097
  47      -0.000    -0.000     4.797     0.019     4.797
  48       0.000     0.000     2.171     0.008     2.171

Dipolar hyperfine coupling parameters (MHz)
 ---------------------------------------------------------------------
  ion      A_xx      A_yy      A_zz      A_xy      A_xz      A_yz
 ---------------------------------------------------------------------
   1      -0.005    -0.008     0.013     0.001    -0.003    -0.001
   2      -0.006    -0.005     0.012     0.003    -0.002    -0.001
   3       0.309    -0.217    -0.092    -0.197    -0.362     0.079
   4      -0.005    -0.008     0.013    -0.006     0.004     0.001
   5      -0.005    -0.005     0.011     0.000    -0.000    -0.000
   6      -0.006    -0.005     0.011     0.000    -0.000     0.000
   7       0.018     0.005    -0.023    -0.002     0.012     0.004
   8       0.075    -0.046    -0.029    -0.028    -0.058     0.018
   9       0.734    -0.567    -0.167    -0.408    -0.885     0.335
  10      -0.004    -0.013     0.016     0.003    -0.008    -0.002
  11       0.008    -0.066     0.058     0.627     0.763     0.663
  12      -0.011    -0.010     0.021    -0.003     0.005    -0.004
  13      -0.009    -0.007     0.016    -0.004    -0.005     0.002
  14      -0.008    -0.007     0.015     0.012    -0.011    -0.008
  15      -0.699     0.727    -0.028    -0.203     0.278    -0.960
  16      -0.671     0.650     0.021    -0.171     0.029    -1.027
  17      -0.634     0.665    -0.030    -0.222     0.048    -0.986
  18      -0.761     0.746     0.015    -0.130     0.247    -0.999
  19      -0.013    -0.003     0.017     0.007    -0.003    -0.003
  20      -0.010    -0.007     0.017    -0.004    -0.004     0.001
  21       0.690    -0.515    -0.175    -0.396    -0.840     0.129
  22       0.716    -0.502    -0.214    -0.437    -0.817     0.308
  23       0.025    -0.046     0.021     0.598     0.666     0.648
  24      -0.011    -0.003     0.014     0.010    -0.003    -0.005
  25      -0.024    -0.050     0.074     0.625     0.769     0.684
  26       0.057    -0.063     0.006     0.578     0.622     0.656
  27      -0.008    -0.010     0.018    -0.004     0.006    -0.003
  28      -0.006    -0.014     0.020    -0.012     0.011    -0.002
  29      -0.020     0.013     0.007    -0.004    -0.008     0.005
  30      -0.030     0.029     0.001     0.005    -0.013    -0.005
  31      -0.008     0.007     0.001    -0.003    -0.008    -0.002
  32      -0.034     0.033     0.001     0.002    -0.010    -0.001
  33      -0.006    -0.005     0.012    -0.000     0.000    -0.001
  34      -0.006    -0.004     0.010     0.001     0.000     0.000
  35       0.009     0.043    -0.052     0.003    -0.004     0.013
  36       0.034     0.014    -0.048    -0.000     0.013    -0.016
  37       0.036     0.014    -0.050     0.003     0.011    -0.013
  38       0.006     0.046    -0.052     0.004    -0.008     0.016
  39      -0.007    -0.005     0.011     0.001     0.000     0.000
  40      -0.006    -0.006     0.012    -0.000     0.000    -0.001
  41      -0.048    -0.022     0.070     0.004     0.037    -0.016
  42      -0.028    -0.005     0.033    -0.024    -0.006     0.000
  43      -0.043    -0.026     0.069     0.006     0.033    -0.009
  44      -0.035    -0.000     0.035    -0.025    -0.003    -0.001
  45       0.017    -0.044     0.028     0.007     0.006    -0.018
  46      -0.015    -0.019     0.034     0.003    -0.004    -0.002
  47       0.020    -0.034     0.015    -0.001     0.023    -0.014
  48      -0.016    -0.019     0.035     0.003    -0.002    -0.002
```

In LAK, every nucleus was given a gyromagnetic ratio of 1 MHz/T, so a coupling in MHz, times half of the cell's moment of 10.000 μB, is a field in tesla.

```
Fermi contact (isotropic) hyperfine coupling parameter (MHz)
 -------------------------------------------------------------
  ion      A_pw      A_1PS     A_1AE     A_1c      A_tot
 -------------------------------------------------------------
   1      -0.000    -0.001     0.034    -0.000     0.034
   2      -0.001    -0.001     0.022    -0.001     0.022
   3      -0.055    -0.053     1.217    -0.079     1.215
   4      -0.001    -0.001     0.034    -0.001     0.034
   5       0.002     0.002     0.018    -0.002     0.018
   6       0.001     0.001     0.013    -0.002     0.013
   7      12.692    12.673    17.202   -21.357    17.222
   8      12.753    12.734    17.299   -21.467    17.318
   9      -0.050    -0.047     1.930    -0.029     1.927
  10      -0.001    -0.000     0.085     0.000     0.085
  11      -0.050    -0.047     1.971    -0.028     1.968
  12      -0.001    -0.000     0.060    -0.000     0.060
  13      -0.000    -0.000     0.040    -0.000     0.040
  14      -0.001    -0.001     0.101    -0.000     0.101
  15      -0.047    -0.044     1.900    -0.027     1.897
  16      -0.047    -0.045     1.872    -0.027     1.870
  17      -0.047    -0.045     1.893    -0.027     1.890
  18      -0.048    -0.045     1.876    -0.027     1.874
  19      -0.001    -0.001     0.087    -0.000     0.086
  20      -0.000    -0.000     0.040    -0.000     0.040
  21      -0.051    -0.048     1.970    -0.029     1.968
  22      -0.046    -0.043     1.911    -0.026     1.908
  23      -0.048    -0.046     1.963    -0.028     1.960
  24      -0.001    -0.001     0.060    -0.000     0.060
  25      -0.049    -0.046     1.919    -0.028     1.916
  26      -0.048    -0.045     2.015    -0.027     2.013
  27      -0.000    -0.000     0.056    -0.000     0.056
  28      -0.001    -0.001     0.076    -0.000     0.076
  29      -0.003    -0.003     0.112    -0.002     0.111
  30      -0.003    -0.003     0.116    -0.001     0.116
  31      -0.003    -0.003     0.121    -0.002     0.121
  32      -0.003    -0.003     0.121    -0.002     0.121
  33       0.000     0.000     0.122     0.000     0.122
  34       0.000     0.000     0.220     0.001     0.220
  35       0.000    -0.000     5.097     0.020     5.097
  36      -0.000    -0.000     6.260     0.024     6.260
  37      -0.000    -0.000     6.206     0.024     6.206
  38       0.000    -0.000     4.011     0.015     4.011
  39       0.000     0.000     0.201     0.001     0.201
  40       0.000    -0.000     0.105     0.000     0.105
  41       0.000     0.000     8.447     0.033     8.447
  42      -0.000    -0.000     5.425     0.021     5.425
  43       0.000     0.000     7.733     0.030     7.733
  44      -0.000    -0.000     6.163     0.024     6.163
  45      -0.000    -0.000     5.605     0.022     5.605
  46       0.000    -0.000     1.836     0.007     1.836
  47      -0.000    -0.000     4.508     0.017     4.508
  48      -0.000    -0.000     1.884     0.007     1.884

Dipolar hyperfine coupling parameters (MHz)
 ---------------------------------------------------------------------
  ion      A_xx      A_yy      A_zz      A_xy      A_xz      A_yz
 ---------------------------------------------------------------------
   1      -0.005    -0.009     0.014     0.001    -0.005    -0.001
   2      -0.006    -0.005     0.012     0.004    -0.002    -0.002
   3       0.315    -0.226    -0.089    -0.193    -0.375     0.081
   4      -0.005    -0.008     0.014    -0.006     0.005     0.001
   5      -0.005    -0.005     0.011     0.000    -0.000    -0.000
   6      -0.005    -0.005     0.011    -0.000    -0.000     0.000
   7       0.017     0.003    -0.021    -0.002     0.008     0.006
   8       0.074    -0.046    -0.028    -0.024    -0.057     0.020
   9       0.732    -0.575    -0.158    -0.440    -0.921     0.356
  10      -0.003    -0.014     0.017     0.003    -0.011    -0.002
  11       0.004    -0.082     0.078     0.647     0.798     0.693
  12      -0.012    -0.012     0.024    -0.004     0.007    -0.007
  13      -0.008    -0.007     0.015    -0.004    -0.005     0.003
  14      -0.008    -0.007     0.015     0.013    -0.014    -0.008
  15      -0.713     0.743    -0.029    -0.230     0.292    -0.995
  16      -0.697     0.671     0.026    -0.171     0.034    -1.067
  17      -0.663     0.686    -0.023    -0.221     0.052    -1.030
  18      -0.775     0.758     0.017    -0.150     0.255    -1.036
  19      -0.014    -0.003     0.017     0.007    -0.004    -0.003
  20      -0.010    -0.007     0.017    -0.004    -0.005     0.002
  21       0.719    -0.550    -0.169    -0.395    -0.892     0.138
  22       0.727    -0.517    -0.211    -0.473    -0.862     0.331
  23       0.011    -0.039     0.027     0.627     0.689     0.687
  24      -0.012    -0.003     0.014     0.011    -0.004    -0.007
  25      -0.025    -0.066     0.091     0.644     0.800     0.710
  26       0.037    -0.053     0.016     0.606     0.646     0.698
  27      -0.009    -0.012     0.021    -0.005     0.008    -0.005
  28      -0.005    -0.016     0.022    -0.014     0.013    -0.004
  29      -0.015     0.011     0.004    -0.003    -0.009     0.006
  30      -0.030     0.033    -0.003     0.002    -0.013    -0.003
  31      -0.002     0.004    -0.002    -0.003    -0.010    -0.000
  32      -0.034     0.037    -0.003    -0.001    -0.010     0.001
  33      -0.006    -0.005     0.011    -0.000     0.000    -0.001
  34      -0.006    -0.004     0.010     0.001    -0.000     0.000
  35       0.008     0.041    -0.050     0.003    -0.003     0.013
  36       0.034     0.011    -0.045    -0.001     0.013    -0.015
  37       0.036     0.011    -0.047     0.002     0.009    -0.012
  38       0.005     0.044    -0.049     0.005    -0.007     0.016
  39      -0.006    -0.005     0.011     0.001     0.000     0.000
  40      -0.006    -0.005     0.012    -0.000     0.000    -0.000
  41      -0.047    -0.021     0.068     0.007     0.031    -0.013
  42      -0.031    -0.003     0.033    -0.022    -0.010    -0.001
  43      -0.041    -0.025     0.066     0.008     0.027    -0.004
  44      -0.038     0.003     0.035    -0.021    -0.009    -0.001
  45       0.014    -0.043     0.029     0.003     0.007    -0.015
  46      -0.015    -0.017     0.032     0.004    -0.003    -0.003
  47       0.019    -0.033     0.014    -0.003     0.023    -0.011
  48      -0.016    -0.017     0.033     0.003    -0.002    -0.003
```

At Br7, atom 15 of the table, the tensor's principal values are -49.29, -145.82 and 195.11 V/Å². As 1 V/Å² is 10²⁰ V/m², Vzz = 19.511×10²¹ V/m², and η = |-4.929 − (-14.582)|/19.511 = 0.49. Its coupling is C_Q = eQVzz/h = 0.02418 × (308.7) × (19.511) = 145.636 MHz. At Fe1 the Mössbauer line splits by (e|QVzz|/2)√(1 + η²/3) c/Eγ = (160×10⁻³¹ × 1.099×10²¹/2) × 1.087 × c/(14.41×10³) = 0.20 mm/s.

| Site | Atoms | Vzz (10²¹ V/m²) | η |
| --- | --- | --- | --- |
| Cl1 | 1 | +4.280 ± <0.001 | 0.80 ± 0.04 |
| Cl2 | 1 | +3.928 ± 0.020 | 0.12 ± 0.03 |
| Cl3 | 1 | +8.821 ± 0.319 | 0.04 ± 0.02 |
| Cl4 | 1 | +2.690 ± 0.244 | 0.13 ± 0.04 |
| Sc1 | 1 | -0.851 ± 0.040 | 0.93 ± <0.01 |
| Sc2 | 1 | +1.632 ± 0.031 | 0.98 ± <0.01 |
| Fe1 | 1 | +1.099 ± 0.198 | 0.74 ± 0.12 |
| Fe2 | 1 | +1.486 ± 0.246 | 0.87 ± 0.10 |
| Br1 | 1 | +18.298 ± 0.029 | 0.16 ± 0.02 |
| Br2 | 1 | +10.211 ± 0.185 | 0.87 ± 0.04 |
| Br3 | 1 | +19.433 ± 0.276 | 0.44 ± 0.01 |
| Br4 | 1 | +8.835 ± 0.426 | 0.33 ± 0.05 |
| Br5 | 1 | +9.341 ± 0.365 | 0.49 ± 0.03 |
| Br6 | 1 | +9.896 ± 0.098 | 0.89 ± 0.13 |
| Br7 | 1 | +19.511 ± 0.727 | 0.49 ± 0.04 |
| Br8 | 1 | +18.523 ± 0.054 | 0.16 ± 0.03 |
| Br9 | 1 | +18.873 ± 0.178 | 0.22 ± 0.03 |
| Br10 | 1 | +19.068 ± 0.592 | 0.53 ± 0.06 |
| Br11 | 1 | +9.905 ± 0.169 | 1.00 ± 0.09 |
| Br12 | 1 | +9.070 ± 0.425 | 0.47 ± 0.03 |
| Br13 | 1 | +19.262 ± 0.389 | 0.10 ± 0.02 |
| Br14 | 1 | +17.746 ± 0.040 | 0.16 ± 0.03 |
| Br15 | 1 | +15.098 ± 0.485 | 0.09 ± <0.01 |
| Br16 | 1 | +9.303 ± 0.072 | 0.26 ± 0.07 |
| Br17 | 1 | +19.152 ± 0.281 | 0.45 ± 0.02 |
| Br18 | 1 | +15.805 ± 0.401 | 0.03 ± 0.03 |
| Br19 | 1 | +8.428 ± 0.588 | 0.44 ± 0.10 |
| Br20 | 1 | +5.975 ± 0.842 | 0.26 ± 0.16 |
| Br21 | 1 | +4.345 ± 0.539 | 0.45 ± 0.08 |
| Br22 | 1 | +4.832 ± 0.832 | 0.86 ± 0.31 |
| Br23 | 1 | +4.347 ± 0.361 | 0.59 ± 0.31 |
| Br24 | 1 | -5.068 ± 1.026 | 0.92 ± 0.16 |
| Tl1 | 1 | +6.248 ± 0.256 | 0.67 ± 0.03 |
| Tl2 | 1 | -9.465 ± 0.306 | 0.54 ± 0.01 |
| Tl3 | 1 | -9.805 ± 0.281 | 0.41 ± 0.02 |
| Tl4 | 1 | +5.370 ± 0.193 | 0.36 ± 0.03 |
| Tl5 | 1 | +5.503 ± 0.220 | 0.18 ± 0.03 |
| Tl6 | 1 | -10.136 ± 0.341 | 0.53 ± <0.01 |
| Tl7 | 1 | -10.053 ± 0.303 | 0.35 ± 0.02 |
| Tl8 | 1 | +6.183 ± 0.211 | 0.41 ± <0.01 |
| Tl9 | 1 | -5.283 ± 0.200 | 0.24 ± 0.02 |
| Tl10 | 1 | -6.390 ± 0.205 | 0.72 ± 0.03 |
| Tl11 | 1 | -5.676 ± 0.228 | 0.40 ± 0.02 |
| Tl12 | 1 | -4.797 ± 0.126 | 0.43 ± 0.08 |
| Tl13 | 1 | -6.618 ± 0.293 | 0.44 ± 0.05 |
| Tl14 | 1 | +4.683 ± 0.224 | 0.49 ± 0.09 |
| Tl15 | 1 | -7.426 ± 0.334 | 0.66 ± 0.05 |
| Tl16 | 1 | +5.544 ± 0.265 | 0.85 ± 0.08 |

| Site | Nucleus | C_Q (MHz) | Lines with no applied or hyperfine field (MHz) |
| --- | --- | --- | --- |
| Cl1 | ³⁵Cl | -8.45 ± <0.01 | 4.65 |
| Cl2 | ³⁵Cl | -7.76 ± 0.04 | 3.89 |
| Cl3 | ³⁵Cl | -17.43 ± 0.63 | 8.72 |
| Cl4 | ³⁵Cl | -5.31 ± 0.48 | 2.66 |
| Sc1 | ⁴⁵Sc | +4.53 ± 0.21 | 0.82, 0.60, 0.88 |
| Sc2 | ⁴⁵Sc | -8.68 ± 0.16 | 1.64, 1.17, 1.67 |
| Br1 | ⁷⁹Br | +136.6 ± 0.2 | 68.6 |
| Br2 | ⁷⁹Br | +76.2 ± 1.4 | 42.7 |
| Br3 | ⁷⁹Br | +145.1 ± 2.1 | 74.8 |
| Br4 | ⁷⁹Br | +65.9 ± 3.2 | 33.6 |
| Br5 | ⁷⁹Br | +69.7 ± 2.7 | 36.2 |
| Br6 | ⁷⁹Br | +73.9 ± 0.7 | 41.6 |
| Br7 | ⁷⁹Br | +145.6 ± 5.4 | 75.7 |
| Br8 | ⁷⁹Br | +138.3 ± 0.4 | 69.4 |
| Br9 | ⁷⁹Br | +140.9 ± 1.3 | 71.0 |
| Br10 | ⁷⁹Br | +142.3 ± 4.4 | 74.4 |
| Br11 | ⁷⁹Br | +73.9 ± 1.3 | 42.7 |
| Br12 | ⁷⁹Br | +67.7 ± 3.2 | 35.1 |
| Br13 | ⁷⁹Br | +143.8 ± 2.9 | 72.0 |
| Br14 | ⁷⁹Br | +132.5 ± 0.3 | 66.5 |
| Br15 | ⁷⁹Br | +112.7 ± 3.6 | 56.4 |
| Br16 | ⁷⁹Br | +69.4 ± 0.5 | 35.1 |
| Br17 | ⁷⁹Br | +143.0 ± 2.1 | 73.9 |
| Br18 | ⁷⁹Br | +118.0 ± 3.0 | 59.0 |
| Br19 | ⁷⁹Br | +62.9 ± 4.4 | 32.5 |
| Br20 | ⁷⁹Br | +44.6 ± 6.3 | 22.5 |
| Br21 | ⁷⁹Br | +32.4 ± 4.0 | 16.8 |
| Br22 | ⁷⁹Br | +36.1 ± 6.2 | 20.1 |
| Br23 | ⁷⁹Br | +32.4 ± 2.7 | 17.1 |
| Br24 | ⁷⁹Br | -37.8 ± 7.7 | 21.4 |

| Site | Nucleus | Quadrupole splitting (mm/s) |
| --- | --- | --- |
| Fe1 | ⁵⁷Fe | 0.20 ± 0.03 |
| Fe2 | ⁵⁷Fe | 0.28 ± 0.04 |

A contact field is the valence coupling A_tot and the core's A_1c together. The table's values are r²SCAN's, but for its last column. At Fe2 the field is (15.568 + (-20.954)) × 5.000 = -26.93 T. A negative field opposes the cell's net magnetic moment. Moments are those inside a sphere round each atom.

| Site | Moment (μB) | Valence part (T) | Core part (T) | Contact field (T) | Largest dipolar part (T) | Contact field in LAK (T) |
| --- | --- | --- | --- | --- | --- | --- |
| Cl1 | +0.001 | +0.12 | +0.00 | +0.12 ± 0.05 | +0.07 | +0.17 |
| Cl2 | +0.001 | +0.09 | -0.01 | +0.08 ± 0.02 | +0.06 | +0.11 |
| Cl3 | +0.105 | +4.79 | -0.40 | +4.39 ± 1.29 | +2.89 | +5.68 |
| Cl4 | +0.001 | +0.11 | -0.01 | +0.10 ± 0.06 | +0.07 | +0.17 |
| Sc1 | +0.001 | +0.07 | -0.01 | +0.05 ± 0.03 | +0.05 | +0.08 |
| Sc2 | +0.001 | +0.05 | -0.01 | +0.04 ± 0.02 | +0.05 | +0.06 |
| Fe1 | +4.010 | +77.72 | -104.20 | -26.49 ± 5.81 | -0.13 | -20.68 |
| Fe2 | +4.025 | +77.84 | -104.77 | -26.93 ± 6.18 | +0.54 | -20.75 |
| Br1 | +0.096 | +7.22 | -0.16 | +7.06 ± 2.43 | +7.07 | +9.49 |
| Br2 | +0.001 | +0.29 | +0.00 | +0.29 ± 0.14 | +0.10 | +0.43 |
| Br3 | +0.095 | +7.58 | -0.15 | +7.43 ± 2.27 | +6.87 | +9.70 |
| Br4 | +0.001 | +0.18 | +0.00 | +0.18 ± 0.12 | +0.11 | +0.30 |
| Br5 | +0.001 | +0.15 | +0.00 | +0.15 ± 0.05 | +0.09 | +0.20 |
| Br6 | +0.002 | +0.32 | +0.00 | +0.32 ± 0.19 | +0.12 | +0.51 |
| Br7 | +0.091 | +7.25 | -0.15 | +7.11 ± 2.25 | +7.15 | +9.35 |
| Br8 | +0.092 | +6.96 | -0.15 | +6.81 ± 2.41 | +7.11 | +9.22 |
| Br9 | +0.092 | +7.12 | -0.15 | +6.97 ± 2.34 | +6.92 | +9.32 |
| Br10 | +0.093 | +7.03 | -0.15 | +6.88 ± 2.36 | +7.36 | +9.24 |
| Br11 | +0.002 | +0.28 | +0.00 | +0.28 ± 0.16 | +0.09 | +0.43 |
| Br12 | +0.001 | +0.15 | +0.00 | +0.15 ± 0.05 | +0.09 | +0.20 |
| Br13 | +0.097 | +7.42 | -0.16 | +7.26 ± 2.44 | +6.47 | +9.70 |
| Br14 | +0.088 | +7.33 | -0.14 | +7.19 ± 2.23 | +6.72 | +9.41 |
| Br15 | +0.093 | +7.26 | -0.15 | +7.11 ± 2.56 | +6.38 | +9.66 |
| Br16 | +0.001 | +0.21 | +0.00 | +0.21 ± 0.09 | -0.09 | +0.30 |
| Br17 | +0.094 | +7.35 | -0.15 | +7.19 ± 2.25 | +6.96 | +9.44 |
| Br18 | +0.093 | +7.53 | -0.15 | +7.38 ± 2.55 | +6.19 | +9.93 |
| Br19 | +0.001 | +0.17 | +0.00 | +0.17 ± 0.11 | +0.10 | +0.28 |
| Br20 | +0.002 | +0.26 | +0.00 | +0.26 ± 0.13 | +0.13 | +0.38 |
| Br21 | +0.006 | +0.33 | -0.01 | +0.32 ± 0.23 | -0.11 | +0.55 |
| Br22 | +0.006 | +0.34 | -0.01 | +0.33 ± 0.25 | -0.17 | +0.58 |
| Br23 | +0.007 | +0.35 | -0.01 | +0.34 ± 0.26 | -0.07 | +0.60 |
| Br24 | +0.006 | +0.35 | -0.01 | +0.34 ± 0.25 | -0.18 | +0.60 |
| Tl1 | +0.000 | +0.83 | +0.01 | +0.83 ± 0.22 | +0.06 | +0.61 |
| Tl2 | +0.000 | +1.22 | +0.01 | +1.23 ± 0.12 | +0.05 | +1.11 |
| Tl3 | +0.005 | +29.61 | +0.11 | +29.72 ± 4.14 | -0.27 | +25.59 |
| Tl4 | +0.006 | +35.89 | +0.14 | +36.03 ± 4.61 | -0.27 | +31.42 |
| Tl5 | +0.006 | +35.63 | +0.14 | +35.77 ± 4.62 | -0.27 | +31.15 |
| Tl6 | +0.004 | +23.64 | +0.09 | +23.73 ± 3.60 | -0.28 | +20.13 |
| Tl7 | +0.000 | +1.29 | +0.01 | +1.29 ± 0.28 | +0.05 | +1.01 |
| Tl8 | +0.000 | +0.78 | +0.01 | +0.79 ± 0.26 | +0.06 | +0.53 |
| Tl9 | +0.012 | +43.70 | +0.17 | +43.87 ± 1.46 | +0.41 | +42.40 |
| Tl10 | +0.006 | +27.60 | +0.11 | +27.70 ± 0.47 | -0.22 | +27.23 |
| Tl11 | +0.010 | +38.55 | +0.15 | +38.70 ± 0.12 | +0.39 | +38.82 |
| Tl12 | +0.007 | +31.31 | +0.12 | +31.43 ± 0.50 | -0.24 | +30.94 |
| Tl13 | +0.006 | +29.21 | +0.11 | +29.32 ± 1.18 | -0.25 | +28.14 |
| Tl14 | +0.002 | +10.48 | +0.04 | +10.53 ± 1.31 | +0.17 | +9.22 |
| Tl15 | +0.005 | +23.98 | +0.10 | +24.08 ± 1.45 | +0.21 | +22.63 |
| Tl16 | +0.002 | +10.85 | +0.04 | +10.89 ± 1.44 | +0.18 | +9.46 |

### TlBr, a competing phase

Within 0.02 Å its space group is Pm-3m, and its cell of 2 atoms has these vectors in Å, which fix x, y and z: a₁ = (3.9564, 0.0000, 0.0000); a₂ = (0.0000, 3.9564, 0.0000); a₃ = (0.0000, 0.0000, 3.9564). Each atom's number in VASP's tables for this cell (a supercell has its own), its site and its fractional coordinates are:

```
  1 Br1   0.50000 0.50000 0.50000
  2 Tl1   0.00000 0.00000 0.00000
```

| Site | Atoms in the cell | Neighbours (within 1.2 times either atom's nearest, as they are or scaled by covalent radii, with no atom but hydrogen between; a cation among anions lists only those) |
| --- | --- | --- |
| Br1 | 1 | 8 Tl at 3.43 Å; 6 Br at 3.96 Å |
| Tl1 | 1 | 8 Br at 3.43 Å |

The main run is in r²SCAN, on a 6×6×6 mesh of k-points. Its settings, its last cycles and its gradients are:

```
ENCUT = 600
LASPH = True
EDIFF = 4e-07
ISMEAR = 0
SIGMA = 0.03
METAGGA = R2SCAN
LEFG = True

       N       E                     dE             d eps       ncg     rms          rms(c)
DAV:   6    -0.682942472989E+02   -0.19022E-05   -0.33735E-07  1728   0.353E-03    0.158E-03
DAV:   7    -0.682942485060E+02   -0.12071E-05   -0.25412E-07  1584   0.293E-03    0.420E-04
DAV:   8    -0.682942486871E+02   -0.18106E-06   -0.47408E-09  1056   0.495E-04
   1 F= -.68294249E+02 E0= -.68294249E+02  d E =-.227486E-87

Electric field gradients (V/A^2)
---------------------------------------------------------------------
 ion       V_xx      V_yy      V_zz      V_xy      V_xz      V_yz
---------------------------------------------------------------------
   1      -0.000    -0.000     0.000     0.000     0.000    -0.000
   2      -0.000    -0.000     0.000     0.000    -0.000    -0.000
```

For an error bar it is repeated in LAK, on a 6×6×6 mesh of k-points. Its settings, its last cycles and its gradients are:

```
ENCUT = 600
LASPH = True
EDIFF = 4e-07
ISMEAR = 0
SIGMA = 0.03
METAGGA = LAK
LEFG = True

       N       E                     dE             d eps       ncg     rms          rms(c)
DAV:   6     0.711588132439E+02   -0.62429E-05   -0.63417E-06  1728   0.126E-02    0.391E-03
DAV:   7     0.711588141775E+02    0.93367E-06   -0.22544E-06  1600   0.114E-02    0.894E-04
DAV:   8     0.711588141719E+02   -0.56666E-08   -0.97359E-08  1280   0.280E-03
   1 F= 0.71158814E+02 E0= 0.71158814E+02  d E =-.479889E-13

Electric field gradients (V/A^2)
---------------------------------------------------------------------
 ion       V_xx      V_yy      V_zz      V_xy      V_xz      V_yz
---------------------------------------------------------------------
   1       0.000    -0.000     0.000     0.000    -0.000    -0.000
   2      -0.000    -0.000     0.000     0.000     0.000     0.000
```

Every gradient is under 0.005×10²¹ V/m², which is the numerical noise.

| Site | Atoms | Vzz (10²¹ V/m²) | η |
| --- | --- | --- | --- |
| Br1 | 1 | +0.000 ± <0.001 | none |
| Tl1 | 1 | +0.000 ± <0.001 | none |

### ScTl3Br6, a competing phase

Within 0.02 Å its space group is P42/m, and its cell of 20 atoms has these vectors in Å, which fix x, y and z: a₁ = (0.0000, 0.0000, 7.4887); a₂ = (9.1022, 0.0000, 0.0000); a₃ = (0.0000, 9.1022, 0.0000). Each atom's number in VASP's tables for this cell (a supercell has its own), its site and its fractional coordinates are:

```
  1 Sc1   0.00000 0.00000 0.50000
  2 Sc1   0.50000 0.50000 0.00000
  3 Br1   0.74826 0.43928 0.80254
  4 Br1   0.74826 0.56072 0.19746
  5 Br1   0.24826 0.80254 0.56072
  6 Br1   0.24826 0.19746 0.43928
  7 Br1   0.25174 0.56072 0.19746
  8 Br1   0.25174 0.43928 0.80254
  9 Br1   0.75174 0.19746 0.43928
 10 Br1   0.75174 0.80254 0.56072
 11 Br2   0.50000 0.78285 0.92960
 12 Br2   0.50000 0.21715 0.07040
 13 Br2   0.00000 0.92960 0.21715
 14 Br2   0.00000 0.07040 0.78285
 15 Tl1   0.00000 0.50000 0.50000
 16 Tl1   0.50000 0.50000 0.50000
 17 Tl2   0.00000 0.73440 0.91142
 18 Tl2   0.00000 0.26560 0.08858
 19 Tl2   0.50000 0.91142 0.26560
 20 Tl2   0.50000 0.08858 0.73440
```

| Site | Atoms in the cell | Neighbours (within 1.2 times either atom's nearest, as they are or scaled by covalent radii, with no atom but hydrogen between; a cation among anions lists only those) |
| --- | --- | --- |
| Sc1 | 2 | 6 Br at 2.64–2.65 Å |
| Br1 | 8 | 1 Sc at 2.64 Å; 5 Tl at 3.37–3.75 Å |
| Br2 | 4 | 1 Sc at 2.65 Å; 2 Tl at 3.27–3.30 Å; 2 Tl at 3.77 Å |
| Tl1 | 2 | 8 Br at 3.37–3.38 Å |
| Tl2 | 4 | 10 Br at 3.27–3.77 Å |

The main run is in r²SCAN, on a 3×3×3 mesh of k-points. Its settings, its last cycles and its gradients are:

```
ENCUT = 600
LASPH = True
EDIFF = 4e-06
ISMEAR = 0
SIGMA = 0.03
METAGGA = R2SCAN
LEFG = True

       N       E                     dE             d eps       ncg     rms          rms(c)
DAV:   6    -0.533307485753E+03   -0.70922E-04   -0.81636E-04  2296   0.166E-01    0.221E-02
DAV:   7    -0.533307495762E+03   -0.10009E-04   -0.78350E-05  1944   0.609E-02    0.608E-03
DAV:   8    -0.533307497723E+03   -0.19613E-05   -0.79056E-06  1128   0.241E-02
   1 F= -.53330750E+03 E0= -.53330750E+03  d E =-.440493E-62

Electric field gradients (V/A^2)
---------------------------------------------------------------------
 ion       V_xx      V_yy      V_zz      V_xy      V_xz      V_yz
---------------------------------------------------------------------
   1      -0.260    -1.470     1.730     3.393     0.000     0.000
   2      -1.470    -0.260     1.730    -3.393    -0.000    -0.000
   3     -72.370    55.963    16.407    17.455    -0.536   -53.981
   4     -72.370    55.963    16.407    17.455     0.536    53.981
   5      55.963   -72.370    16.407   -17.455   -53.981     0.536
   6      55.963   -72.370    16.407   -17.455    53.981    -0.536
   7     -72.370    55.963    16.407    17.455    -0.536   -53.981
   8     -72.370    55.963    16.407    17.455     0.536    53.981
   9      55.963   -72.370    16.407   -17.455   -53.981     0.536
  10      55.963   -72.370    16.407   -17.455    53.981    -0.536
  11     109.494   -57.312   -52.182   -37.631    -0.000     0.000
  12     109.494   -57.312   -52.182   -37.631     0.000     0.000
  13     -57.312   109.494   -52.182    37.631     0.000    -0.000
  14     -57.312   109.494   -52.182    37.631     0.000    -0.000
  15     -20.365    23.998    -3.632   -13.964    -0.000     0.000
  16      23.998   -20.365    -3.632    13.964     0.000    -0.000
  17     -57.630    10.573    47.057    -0.928     0.000     0.000
  18     -57.630    10.573    47.057    -0.928     0.000    -0.000
  19      10.573   -57.630    47.057     0.928    -0.000    -0.000
  20      10.573   -57.630    47.057     0.928    -0.000     0.000
```

For an error bar it is repeated in LAK, on a 3×3×3 mesh of k-points. Its settings, its last cycles and its gradients are:

```
ENCUT = 600
LASPH = True
EDIFF = 4e-06
ISMEAR = 0
SIGMA = 0.03
METAGGA = LAK
LEFG = True

       N       E                     dE             d eps       ncg     rms          rms(c)
DAV:   7     0.508510111626E+03   -0.60709E-04   -0.29646E-04  1984   0.776E-02    0.192E-02
DAV:   8     0.508510102229E+03   -0.93975E-05   -0.48394E-05  1696   0.406E-02    0.692E-03
DAV:   9     0.508510102542E+03    0.31305E-06   -0.82365E-06  1148   0.260E-02
   1 F= 0.50851010E+03 E0= 0.50851010E+03  d E =-.184321-102

Electric field gradients (V/A^2)
---------------------------------------------------------------------
 ion       V_xx      V_yy      V_zz      V_xy      V_xz      V_yz
---------------------------------------------------------------------
   1      -0.420    -1.396     1.816     3.593     0.000     0.000
   2      -1.396    -0.420     1.816    -3.593    -0.000    -0.000
   3     -67.854    51.086    16.768    19.150    -4.302   -56.673
   4     -67.854    51.086    16.768    19.150     4.302    56.673
   5      51.086   -67.854    16.768   -19.150   -56.673     4.302
   6      51.086   -67.854    16.768   -19.150    56.673    -4.302
   7     -67.854    51.086    16.768    19.150    -4.302   -56.673
   8     -67.854    51.086    16.768    19.150     4.302    56.673
   9      51.086   -67.854    16.768   -19.150   -56.673     4.302
  10      51.086   -67.854    16.768   -19.150    56.673    -4.302
  11     108.467   -62.216   -46.251   -34.541    -0.000     0.000
  12     108.467   -62.216   -46.251   -34.541     0.000     0.000
  13     -62.216   108.467   -46.251    34.541     0.000    -0.000
  14     -62.216   108.467   -46.251    34.541     0.000    -0.000
  15     -21.480    22.569    -1.089   -12.852    -0.000     0.000
  16      22.569   -21.480    -1.089    12.852     0.000    -0.000
  17     -55.211    10.783    44.429    -1.087    -0.000    -0.000
  18     -55.211    10.783    44.429    -1.087     0.000    -0.000
  19      10.783   -55.211    44.429     1.087    -0.000     0.000
  20      10.783   -55.211    44.429     1.087    -0.000     0.000
```

At Br2, atom 11 of the table, the tensor's principal values are -52.18, -65.41 and 117.59 V/Å². As 1 V/Å² is 10²⁰ V/m², Vzz = 11.759×10²¹ V/m², and η = |-5.218 − (-6.541)|/11.759 = 0.11. Its coupling is C_Q = eQVzz/h = 0.02418 × (308.7) × (11.759) = 87.773 MHz.

| Site | Atoms | Vzz (10²¹ V/m²) | η |
| --- | --- | --- | --- |
| Sc1 | 2 | -0.431 ± 0.022 | 0.20 ± <0.01 |
| Br1 | 8 | +9.496 ± 0.016 | 0.59 ± 0.09 |
| Br2 | 4 | +11.759 ± 0.240 | 0.11 ± 0.08 |
| Tl1 | 2 | +2.803 ± 0.198 | 0.74 ± 0.18 |
| Tl2 | 4 | -5.764 ± 0.241 | 0.63 ± 0.02 |

| Site | Nucleus | C_Q (MHz) | Lines with no applied or hyperfine field (MHz) |
| --- | --- | --- | --- |
| Sc1 | ⁴⁵Sc | +2.29 ± 0.12 | 0.19, 0.32, 0.49 |
| Br1 | ⁷⁹Br | +70.9 ± 0.1 | 37.4 |
| Br2 | ⁷⁹Br | +87.8 ± 1.8 | 44.0 |

### TlFeBr4, a competing phase

Within 0.02 Å its space group is Pnna, and its cell of 24 atoms has these vectors in Å, which fix x, y and z: a₁ = (7.7134, 0.0000, 0.0000); a₂ = (0.0000, 10.0756, 0.0000); a₃ = (0.0000, 0.0000, 10.1103). Each atom's number in VASP's tables for this cell (a supercell has its own), its site and its fractional coordinates are:

```
  1 Fe1   0.75000 0.00000 0.81795
  2 Fe1   0.25000 0.50000 0.31795
  3 Fe1   0.25000 0.00000 0.18205
  4 Fe1   0.75000 0.50000 0.68205
  5 Br1   0.48999 0.54806 0.18316
  6 Br1   0.01001 0.04806 0.31683
  7 Br1   0.01001 0.45194 0.18316
  8 Br1   0.48999 0.95194 0.31683
  9 Br2   0.66732 0.81893 0.94889
 10 Br2   0.66732 0.68107 0.55111
 11 Br2   0.83268 0.18107 0.94889
 12 Br2   0.83268 0.31893 0.55111
 13 Br2   0.33268 0.18107 0.05111
 14 Br2   0.33268 0.31893 0.44889
 15 Br2   0.16732 0.81893 0.05111
 16 Br2   0.16732 0.68107 0.44889
 17 Br1   0.98999 0.95194 0.68316
 18 Br1   0.98999 0.54806 0.81684
 19 Br1   0.51001 0.04806 0.68316
 20 Br1   0.51001 0.45194 0.81684
 21 Tl1   0.83206 0.75000 0.25000
 22 Tl1   0.66793 0.25000 0.25000
 23 Tl1   0.16793 0.25000 0.75000
 24 Tl1   0.33206 0.75000 0.75000
```

| Site | Atoms in the cell | Neighbours (within 1.2 times either atom's nearest, as they are or scaled by covalent radii, with no atom but hydrogen between; a cation among anions lists only those) |
| --- | --- | --- |
| Fe1 | 4 | 4 Br at 2.34–2.35 Å |
| Br1 | 8 | 1 Fe at 2.35 Å; 2 Tl at 3.37–3.40 Å |
| Br2 | 8 | 1 Fe at 2.34 Å; 2 Tl at 3.35–3.37 Å |
| Tl1 | 4 | 8 Br at 3.35–3.40 Å |

The main run is in r²SCAN+U, on a 3×3×3 mesh of k-points. Its settings, its last cycles and its gradients are:

```
ENCUT = 600
LASPH = True
EDIFF = 4.8e-06
ISMEAR = 0
SIGMA = 0.03
ISPIN = 2
LDAU = True
LDAUL = 2 -1 -1
LDAUU = 2.5 0.0 0.0
METAGGA = R2SCAN
LEFG = True
LHYPERFINE = True
NGYROMAG = 1 1 1

       N       E                     dE             d eps       ncg     rms          rms(c)
DAV:  24    -0.502764751724E+03   -0.87041E-05   -0.47782E-05  5984   0.149E-01    0.523E-02
DAV:  25    -0.502764741242E+03    0.10482E-04   -0.73822E-06  3760   0.763E-02    0.142E-02
DAV:  26    -0.502764744668E+03   -0.34257E-05   -0.60667E-06  3352   0.297E-02
   1 F= -.50276474E+03 E0= -.50276474E+03  d E =-.123707E-13  mag=    20.0000

Electric field gradients (V/A^2)
---------------------------------------------------------------------
 ion       V_xx      V_yy      V_zz      V_xy      V_xz      V_yz
---------------------------------------------------------------------
   1      -6.287     2.693     3.594    -8.549    -0.000    -0.000
   2      -6.287     2.693     3.594     8.549     0.000     0.000
   3      -6.287     2.693     3.594    -8.549     0.000    -0.000
   4      -6.287     2.693     3.594     8.549     0.000     0.000
   5      97.285   -64.312   -32.972    44.631  -132.800   -34.232
   6      97.285   -64.312   -32.972   -44.631  -132.800    34.232
   7      97.285   -64.312   -32.972    44.631   132.800    34.232
   8      97.285   -64.312   -32.972   -44.631   132.800   -34.232
   9     -77.084    57.447    19.638    80.160    -5.177  -127.202
  10     -77.084    57.447    19.638   -80.160     5.177  -127.202
  11     -77.084    57.447    19.638    80.160     5.177   127.202
  12     -77.084    57.447    19.638   -80.160    -5.177   127.202
  13     -77.084    57.447    19.638    80.160    -5.177  -127.202
  14     -77.084    57.447    19.638   -80.160     5.177  -127.202
  15     -77.084    57.447    19.638    80.160     5.177   127.202
  16     -77.084    57.447    19.638   -80.160    -5.177   127.202
  17      97.285   -64.312   -32.972   -44.631  -132.800    34.232
  18      97.285   -64.312   -32.972    44.631   132.800    34.232
  19      97.285   -64.312   -32.972   -44.631   132.800   -34.232
  20      97.285   -64.312   -32.972    44.631  -132.800   -34.232
  21     -15.557     3.175    12.382     0.000     0.000     2.078
  22     -15.557     3.175    12.382    -0.000    -0.000    -2.078
  23     -15.557     3.175    12.382    -0.000     0.000     2.078
  24     -15.557     3.175    12.382     0.000    -0.000    -2.078
```

For an error bar it is repeated in LAK+U, on a 3×3×3 mesh of k-points. Its settings, its last cycles and its gradients are:

```
ENCUT = 600
LASPH = True
EDIFF = 4.8e-06
ISMEAR = 0
SIGMA = 0.03
ISPIN = 2
LDAU = True
LDAUL = 2 -1 -1
LDAUU = 2.5 0.0 0.0
METAGGA = LAK
LEFG = True
LHYPERFINE = True
NGYROMAG = 1 1 1

       N       E                     dE             d eps       ncg     rms          rms(c)
DAV:  24     0.491631231629E+03    0.64665E-05   -0.31151E-06  3344   0.354E-02    0.714E-03
DAV:  25     0.491631245031E+03    0.13402E-04   -0.25670E-06  3224   0.249E-02    0.503E-03
DAV:  26     0.491631247965E+03    0.29342E-05   -0.17614E-06  3200   0.379E-02
   1 F= 0.49163125E+03 E0= 0.49163125E+03  d E =-.162555E-35  mag=    20.0000

Electric field gradients (V/A^2)
---------------------------------------------------------------------
 ion       V_xx      V_yy      V_zz      V_xy      V_xz      V_yz
---------------------------------------------------------------------
   1      -4.379     1.796     2.583    -5.864    -0.000    -0.000
   2      -4.379     1.796     2.583     5.864     0.000     0.000
   3      -4.379     1.796     2.583    -5.864     0.000    -0.000
   4      -4.379     1.796     2.583     5.864     0.000     0.000
   5      93.576   -66.685   -26.892    41.869  -127.894   -30.938
   6      93.576   -66.685   -26.892   -41.869  -127.894    30.938
   7      93.576   -66.685   -26.892    41.869   127.894    30.938
   8      93.576   -66.685   -26.892   -41.869   127.894   -30.938
   9     -74.699    59.706    14.993    75.352   -11.608  -120.073
  10     -74.699    59.706    14.993   -75.352    11.608  -120.073
  11     -74.699    59.706    14.993    75.352    11.608   120.073
  12     -74.699    59.706    14.993   -75.352   -11.608   120.073
  13     -74.699    59.706    14.993    75.352   -11.608  -120.073
  14     -74.699    59.706    14.993   -75.352    11.608  -120.073
  15     -74.699    59.706    14.993    75.352    11.608   120.073
  16     -74.699    59.706    14.993   -75.352   -11.608   120.073
  17      93.576   -66.685   -26.892   -41.869  -127.894    30.938
  18      93.576   -66.685   -26.892    41.869   127.894    30.938
  19      93.576   -66.685   -26.892   -41.869   127.894   -30.938
  20      93.576   -66.685   -26.892    41.869  -127.894   -30.938
  21     -13.731     2.624    11.106     0.000     0.000     1.774
  22     -13.731     2.624    11.106    -0.000    -0.000    -1.774
  23     -13.731     2.624    11.106    -0.000     0.000     1.774
  24     -13.731     2.624    11.106     0.000    -0.000    -1.774
```

In r²SCAN, every nucleus was given a gyromagnetic ratio of 1 MHz/T, so a coupling in MHz, times half of the cell's moment of 20.000 μB, is a field in tesla.

```
Fermi contact (isotropic) hyperfine coupling parameter (MHz)
 -------------------------------------------------------------
  ion      A_pw      A_1PS     A_1AE     A_1c      A_tot
 -------------------------------------------------------------
   1       6.062     6.059     8.238   -10.241     8.242
   2       6.062     6.059     8.238   -10.241     8.242
   3       6.062     6.059     8.238   -10.241     8.242
   4       6.062     6.059     8.238   -10.241     8.242
   5      -0.035    -0.036     0.798    -0.027     0.799
   6      -0.035    -0.036     0.798    -0.027     0.799
   7      -0.035    -0.036     0.798    -0.027     0.799
   8      -0.035    -0.036     0.798    -0.027     0.799
   9      -0.034    -0.036     0.730    -0.027     0.732
  10      -0.034    -0.036     0.730    -0.027     0.732
  11      -0.034    -0.036     0.730    -0.027     0.732
  12      -0.034    -0.036     0.730    -0.027     0.732
  13      -0.034    -0.036     0.730    -0.027     0.732
  14      -0.034    -0.036     0.730    -0.027     0.732
  15      -0.034    -0.036     0.730    -0.027     0.732
  16      -0.034    -0.036     0.730    -0.027     0.732
  17      -0.035    -0.036     0.798    -0.027     0.799
  18      -0.035    -0.036     0.798    -0.027     0.799
  19      -0.035    -0.036     0.798    -0.027     0.799
  20      -0.035    -0.036     0.798    -0.027     0.799
  21      -0.000    -0.000     8.609     0.033     8.609
  22      -0.000    -0.000     8.609     0.033     8.609
  23      -0.000    -0.000     8.609     0.033     8.609
  24      -0.000    -0.000     8.609     0.033     8.609

Dipolar hyperfine coupling parameters (MHz)
 ---------------------------------------------------------------------
  ion      A_xx      A_yy      A_zz      A_xy      A_xz      A_yz
 ---------------------------------------------------------------------
   1      -0.013     0.006     0.007    -0.009     0.000     0.000
   2      -0.013     0.006     0.007     0.009     0.000     0.000
   3      -0.013     0.006     0.007    -0.009     0.000     0.000
   4      -0.013     0.006     0.007     0.009     0.000     0.000
   5       0.062    -0.112     0.050     0.030    -0.186    -0.035
   6       0.062    -0.112     0.050    -0.030    -0.186     0.035
   7       0.062    -0.112     0.050     0.030     0.186     0.035
   8       0.062    -0.112     0.050    -0.030     0.186    -0.035
   9      -0.066     0.129    -0.063     0.077    -0.108    -0.142
  10      -0.066     0.129    -0.063    -0.077     0.108    -0.142
  11      -0.066     0.129    -0.063     0.077     0.108     0.142
  12      -0.066     0.129    -0.063    -0.077    -0.108     0.142
  13      -0.066     0.129    -0.063     0.077    -0.108    -0.142
  14      -0.066     0.129    -0.063    -0.077     0.108    -0.142
  15      -0.066     0.129    -0.063     0.077     0.108     0.142
  16      -0.066     0.129    -0.063    -0.077    -0.108     0.142
  17       0.062    -0.112     0.050    -0.030    -0.186     0.035
  18       0.062    -0.112     0.050     0.030     0.186     0.035
  19       0.062    -0.112     0.050    -0.030     0.186    -0.035
  20       0.062    -0.112     0.050     0.030    -0.186    -0.035
  21       0.020    -0.008    -0.012    -0.000     0.000    -0.032
  22       0.020    -0.008    -0.012     0.000     0.000     0.032
  23       0.020    -0.008    -0.012    -0.000     0.000    -0.032
  24       0.020    -0.008    -0.012     0.000     0.000     0.032
```

In LAK, every nucleus was given a gyromagnetic ratio of 1 MHz/T, so a coupling in MHz, times half of the cell's moment of 20.000 μB, is a field in tesla.

```
Fermi contact (isotropic) hyperfine coupling parameter (MHz)
 -------------------------------------------------------------
  ion      A_pw      A_1PS     A_1AE     A_1c      A_tot
 -------------------------------------------------------------
   1       6.261     6.250     9.366   -10.507     9.378
   2       6.261     6.250     9.366   -10.507     9.378
   3       6.261     6.250     9.366   -10.507     9.378
   4       6.261     6.250     9.366   -10.507     9.378
   5      -0.040    -0.037     1.204    -0.024     1.201
   6      -0.040    -0.037     1.204    -0.024     1.201
   7      -0.040    -0.037     1.204    -0.024     1.201
   8      -0.040    -0.037     1.204    -0.024     1.201
   9      -0.039    -0.036     1.103    -0.024     1.100
  10      -0.039    -0.036     1.103    -0.024     1.100
  11      -0.039    -0.036     1.103    -0.024     1.100
  12      -0.039    -0.036     1.103    -0.024     1.100
  13      -0.039    -0.036     1.103    -0.024     1.100
  14      -0.039    -0.036     1.103    -0.024     1.100
  15      -0.039    -0.036     1.103    -0.024     1.100
  16      -0.039    -0.036     1.103    -0.024     1.100
  17      -0.040    -0.037     1.204    -0.024     1.201
  18      -0.040    -0.037     1.204    -0.024     1.201
  19      -0.040    -0.037     1.204    -0.024     1.201
  20      -0.040    -0.037     1.204    -0.024     1.201
  21      -0.000    -0.000     7.998     0.031     7.998
  22      -0.000    -0.000     7.998     0.031     7.998
  23      -0.000    -0.000     7.998     0.031     7.998
  24      -0.000    -0.000     7.998     0.031     7.998

Dipolar hyperfine coupling parameters (MHz)
 ---------------------------------------------------------------------
  ion      A_xx      A_yy      A_zz      A_xy      A_xz      A_yz
 ---------------------------------------------------------------------
   1      -0.011     0.006     0.005    -0.006     0.000     0.000
   2      -0.011     0.006     0.005     0.006     0.000     0.000
   3      -0.011     0.006     0.005    -0.006     0.000     0.000
   4      -0.011     0.006     0.005     0.006     0.000     0.000
   5       0.091    -0.136     0.045     0.046    -0.222    -0.043
   6       0.091    -0.136     0.045    -0.046    -0.222     0.043
   7       0.091    -0.136     0.045     0.046     0.222     0.043
   8       0.091    -0.136     0.045    -0.046     0.222    -0.043
   9      -0.087     0.145    -0.058     0.102    -0.113    -0.183
  10      -0.087     0.145    -0.058    -0.102     0.113    -0.183
  11      -0.087     0.145    -0.058     0.102     0.113     0.183
  12      -0.087     0.145    -0.058    -0.102    -0.113     0.183
  13      -0.087     0.145    -0.058     0.102    -0.113    -0.183
  14      -0.087     0.145    -0.058    -0.102     0.113    -0.183
  15      -0.087     0.145    -0.058     0.102     0.113     0.183
  16      -0.087     0.145    -0.058    -0.102    -0.113     0.183
  17       0.091    -0.136     0.045    -0.046    -0.222     0.043
  18       0.091    -0.136     0.045     0.046     0.222     0.043
  19       0.091    -0.136     0.045    -0.046     0.222    -0.043
  20       0.091    -0.136     0.045     0.046    -0.222    -0.043
  21       0.018    -0.007    -0.011    -0.000     0.000    -0.030
  22       0.018    -0.007    -0.011     0.000     0.000     0.030
  23       0.018    -0.007    -0.011    -0.000     0.000    -0.030
  24       0.018    -0.007    -0.011     0.000     0.000     0.030
```

At Br1, atom 5 of the table, the tensor's principal values are -75.82, -116.47 and 192.29 V/Å². As 1 V/Å² is 10²⁰ V/m², Vzz = 19.229×10²¹ V/m², and η = |-7.582 − (-11.647)|/19.229 = 0.21. Its coupling is C_Q = eQVzz/h = 0.02418 × (308.7) × (19.229) = 143.529 MHz. At Fe1 the Mössbauer line splits by (e|QVzz|/2)√(1 + η²/3) c/Eγ = (160×10⁻³¹ × 1.145×10²¹/2) × 1.023 × c/(14.41×10³) = 0.19 mm/s.

| Site | Atoms | Vzz (10²¹ V/m²) | η |
| --- | --- | --- | --- |
| Fe1 | 4 | -1.145 ± 0.353 | 0.37 ± 0.02 |
| Br1 | 8 | +19.229 ± 0.688 | 0.21 ± 0.04 |
| Br2 | 8 | +18.344 ± 0.656 | 0.51 ± 0.08 |
| Tl1 | 4 | -1.556 ± 0.183 | 0.65 ± 0.02 |

| Site | Nucleus | C_Q (MHz) | Lines with no applied or hyperfine field (MHz) |
| --- | --- | --- | --- |
| Br1 | ⁷⁹Br | +143.5 ± 5.1 | 72.3 |
| Br2 | ⁷⁹Br | +136.9 ± 4.9 | 71.4 |

| Site | Nucleus | Quadrupole splitting (mm/s) |
| --- | --- | --- |
| Fe1 | ⁵⁷Fe | 0.19 ± 0.06 |

A contact field is the valence coupling A_tot and the core's A_1c together. The table's values are r²SCAN's, but for its last column. At Fe1 the field is (8.242 + (-10.241)) × 10.000 = -19.99 T. A negative field opposes the cell's net magnetic moment. Moments are those inside a sphere round each atom.

| Site | Moment (μB) | Valence part (T) | Core part (T) | Contact field (T) | Largest dipolar part (T) | Contact field in LAK (T) |
| --- | --- | --- | --- | --- | --- | --- |
| Fe1 | +3.942 | +82.42 | -102.41 | -19.99 ± 8.70 | -0.17 | -11.29 |
| Br1 | +0.133 | +7.99 | -0.27 | +7.72 ± 4.05 | +2.48 | +11.77 |
| Br2 | +0.131 | +7.32 | -0.27 | +7.05 ± 3.71 | +2.50 | +10.76 |
| Tl1 | +0.023 | +86.09 | +0.33 | +86.42 ± 6.13 | -0.42 | +80.29 |

### ScTl3Cl6, a competing phase

Within 0.02 Å its space group is P42/m, and its cell of 20 atoms has these vectors in Å, which fix x, y and z: a₁ = (0.0000, 0.0000, 7.1529); a₂ = (8.6990, 0.0000, 0.0000); a₃ = (0.0000, 8.6990, 0.0000). Each atom's number in VASP's tables for this cell (a supercell has its own), its site and its fractional coordinates are:

```
  1 Cl1   0.74504 0.43918 0.80613
  2 Cl1   0.74504 0.56082 0.19387
  3 Cl1   0.24504 0.80613 0.56082
  4 Cl1   0.24504 0.19387 0.43918
  5 Cl1   0.25496 0.56082 0.19387
  6 Cl1   0.25496 0.43918 0.80613
  7 Cl1   0.75496 0.19387 0.43918
  8 Cl1   0.75496 0.80613 0.56082
  9 Cl2   0.50000 0.77652 0.92680
 10 Cl2   0.50000 0.22348 0.07320
 11 Cl2   0.00000 0.92680 0.22348
 12 Cl2   0.00000 0.07320 0.77652
 13 Sc1   0.00000 0.00000 0.50000
 14 Sc1   0.50000 0.50000 0.00000
 15 Tl1   0.00000 0.50000 0.50000
 16 Tl1   0.50000 0.50000 0.50000
 17 Tl2   0.00000 0.73656 0.91377
 18 Tl2   0.00000 0.26344 0.08623
 19 Tl2   0.50000 0.91377 0.26344
 20 Tl2   0.50000 0.08623 0.73656
```

| Site | Atoms in the cell | Neighbours (within 1.2 times either atom's nearest, as they are or scaled by covalent radii, with no atom but hydrogen between; a cation among anions lists only those) |
| --- | --- | --- |
| Cl1 | 8 | 1 Sc at 2.49 Å; 5 Tl at 3.23–3.59 Å |
| Cl2 | 4 | 1 Sc at 2.49 Å; 2 Tl at 3.16 Å; 2 Tl at 3.60 Å |
| Sc1 | 2 | 6 Cl at 2.49 Å |
| Tl1 | 2 | 8 Cl at 3.23–3.27 Å |
| Tl2 | 4 | 10 Cl at 3.16–3.60 Å |

The main run is in r²SCAN, on a 3×3×3 mesh of k-points. Its settings, its last cycles and its gradients are:

```
ENCUT = 600
LASPH = True
EDIFF = 4e-06
ISMEAR = 0
SIGMA = 0.03
METAGGA = R2SCAN
LEFG = True

       N       E                     dE             d eps       ncg     rms          rms(c)
DAV:   5    -0.453229562398E+03   -0.13197E-03   -0.54329E-04  2464   0.160E-01    0.791E-02
DAV:   6    -0.453229582595E+03   -0.20198E-04   -0.66404E-05  2128   0.569E-02    0.149E-02
DAV:   7    -0.453229584586E+03   -0.19910E-05   -0.25337E-06  1024   0.161E-02
   1 F= -.45322958E+03 E0= -.45322958E+03  d E =-.269122E-13

Electric field gradients (V/A^2)
---------------------------------------------------------------------
 ion       V_xx      V_yy      V_zz      V_xy      V_xz      V_yz
---------------------------------------------------------------------
   1     -30.696    23.853     6.843     6.730     0.062   -21.388
   2     -30.696    23.853     6.843     6.730    -0.062    21.388
   3      23.853   -30.696     6.843    -6.730   -21.388    -0.062
   4      23.853   -30.696     6.843    -6.730    21.388     0.062
   5     -30.696    23.853     6.843     6.730     0.062   -21.388
   6     -30.696    23.853     6.843     6.730    -0.062    21.388
   7      23.853   -30.696     6.843    -6.730   -21.388    -0.062
   8      23.853   -30.696     6.843    -6.730    21.388     0.062
   9      46.070   -26.199   -19.871   -16.019     0.000    -0.000
  10      46.070   -26.199   -19.871   -16.019     0.000     0.000
  11     -26.199    46.070   -19.871    16.019     0.000    -0.000
  12     -26.199    46.070   -19.871    16.019    -0.000     0.000
  13       0.757    -3.299     2.542     2.797    -0.000    -0.000
  14      -3.299     0.757     2.542    -2.797     0.000     0.000
  15     -23.376    27.740    -4.363   -13.502     0.000    -0.000
  16      27.740   -23.376    -4.363    13.502    -0.000     0.000
  17     -41.830     3.687    38.143     1.528     0.000     0.000
  18     -41.830     3.687    38.143     1.528     0.000     0.000
  19       3.687   -41.830    38.143    -1.528    -0.000    -0.000
  20       3.687   -41.830    38.143    -1.528     0.000    -0.000
```

For an error bar it is repeated in LAK, on a 3×3×3 mesh of k-points. Its settings, its last cycles and its gradients are:

```
ENCUT = 600
LASPH = True
EDIFF = 4e-06
ISMEAR = 0
SIGMA = 0.03
METAGGA = LAK
LEFG = True

       N       E                     dE             d eps       ncg     rms          rms(c)
DAV:   7     0.298406606522E+03   -0.15136E-04   -0.10426E-04  1772   0.526E-02    0.270E-02
DAV:   8     0.298406599348E+03   -0.71743E-05   -0.88641E-06  1136   0.339E-02    0.823E-03
DAV:   9     0.298406598790E+03   -0.55792E-06   -0.81764E-06  1108   0.271E-02
   1 F= 0.29840660E+03 E0= 0.29840660E+03  d E =-.877686E-19

Electric field gradients (V/A^2)
---------------------------------------------------------------------
 ion       V_xx      V_yy      V_zz      V_xy      V_xz      V_yz
---------------------------------------------------------------------
   1     -28.065    21.055     7.011     7.424    -1.645   -22.360
   2     -28.065    21.055     7.011     7.424     1.645    22.360
   3      21.055   -28.065     7.011    -7.424   -22.360     1.645
   4      21.055   -28.065     7.011    -7.424    22.360    -1.645
   5     -28.065    21.055     7.011     7.424    -1.645   -22.360
   6     -28.065    21.055     7.011     7.424     1.645    22.360
   7      21.055   -28.065     7.011    -7.424   -22.360     1.645
   8      21.055   -28.065     7.011    -7.424    22.360    -1.645
   9      44.850   -27.537   -17.313   -14.444     0.000    -0.000
  10      44.850   -27.537   -17.313   -14.444     0.000     0.000
  11     -27.537    44.850   -17.313    14.444     0.000    -0.000
  12     -27.537    44.850   -17.313    14.444    -0.000    -0.000
  13       0.738    -3.329     2.591     2.929    -0.000    -0.000
  14      -3.329     0.738     2.591    -2.929     0.000     0.000
  15     -24.063    25.309    -1.246   -12.039    -0.000     0.000
  16      25.309   -24.063    -1.246    12.039    -0.000    -0.000
  17     -39.560     3.820    35.740     1.217    -0.000     0.000
  18     -39.560     3.820    35.740     1.217     0.000    -0.000
  19       3.820   -39.560    35.740    -1.217    -0.000    -0.000
  20       3.820   -39.560    35.740    -1.217     0.000    -0.000
```

At Cl2, atom 9 of the table, the tensor's principal values are -19.87, -29.59 and 49.46 V/Å². As 1 V/Å² is 10²⁰ V/m², Vzz = 4.946×10²¹ V/m², and η = |-1.987 − (-2.959)|/4.946 = 0.20. Its coupling is C_Q = eQVzz/h = 0.02418 × (-81.7) × (4.946) = -9.771 MHz.

| Site | Atoms | Vzz (10²¹ V/m²) | η |
| --- | --- | --- | --- |
| Cl1 | 8 | +3.881 ± 0.061 | 0.64 ± 0.10 |
| Cl2 | 4 | +4.946 ± 0.184 | 0.20 ± 0.08 |
| Sc1 | 2 | -0.473 ± 0.014 | 0.08 ± 0.01 |
| Tl1 | 2 | +3.109 ± 0.300 | 0.72 ± 0.19 |
| Tl2 | 4 | -4.188 ± 0.229 | 0.82 ± 0.02 |

| Site | Nucleus | C_Q (MHz) | Lines with no applied or hyperfine field (MHz) |
| --- | --- | --- | --- |
| Cl1 | ³⁵Cl | -7.67 ± 0.12 | 4.08 |
| Cl2 | ³⁵Cl | -9.77 ± 0.36 | 4.92 |
| Sc1 | ⁴⁵Sc | +2.51 ± 0.07 | 0.18, 0.36, 0.54 |

### Mössbauer parameters from our DFT code

A Mössbauer spectrum senses three things at a nucleus. The electrons' density there moves the centre of the lines, which is the isomer shift. An electric field gradient splits them through the nucleus's quadrupole moment, and a magnetic field splits them through its magnetic moment.

The VASP runs don't give the electrons' total density at a nucleus, so a second plane-wave program, our DFT code, was given the same cell and atomic positions for F1-131, F1-833 and TlFeBr4. It was set to use r²SCAN and HSE06, a cutoff of 500 eV, Gaussian smearing and no spin–orbit coupling, with the atoms held still. Its PAW datasets are its own defaults, not VASP's. It was given no Hubbard U, since a value found for VASP doesn't carry over to it, so for F1-131, F1-833 and TlFeBr4 the two programs also differ in that. Spins in F1-131, F1-833 and TlFeBr4 were collinear and started from the same moments as in VASP's runs for the field gradients.

Our DFT code returns values at every nucleus. Those at Fe, which this study treats as a Mössbauer element, are listed below, rounded and with the atoms numbered as in VASP's tables. The column 'density' is the electrons' density at the nucleus in e/Å³. The column 'spin' is the density of spin-up minus spin-down electrons there, inner shells included, in the same unit, and 'moment' is the atom's spin moment in μB. The last six columns are the Cartesian components of the electric field gradient in 10²¹ V/m².

```
F1-131, r²SCAN, 3×2×1 k-points, smearing of 0.03 eV
warnings on these values: gradients_without_spin_orbit, stability_check_not_made
atom site       density      spin  moment       xx       yy       zz       xy       xz       yz
   7 Fe1     100465.216   -2.5165   3.914   -0.333    0.700   -0.367    0.338   -0.445   -1.008
   8 Fe2     100465.192   -2.5290   3.912   -0.142    0.574   -0.432    0.237    0.406    0.793

F1-131, HSE06, 3×2×1 k-points, smearing of 0.03 eV
warnings on these values: gradients_without_spin_orbit, stability_check_not_made
atom site       density      spin  moment       xx       yy       zz       xy       xz       yz
   7 Fe1     100460.098   -5.0222   4.053   -0.422    0.840   -0.419    0.308   -0.508   -1.118
   8 Fe2     100460.093   -5.0350   4.052   -0.213    0.750   -0.537    0.214    0.493    0.871
```

```
F1-833, r²SCAN, 3×2×1 k-points, smearing of 0.03 eV
warnings on these values: gradients_without_spin_orbit, stability_check_not_made
atom site       density      spin  moment       xx       yy       zz       xy       xz       yz
   7 Fe1     100465.102   -2.5333   3.915   -0.059    0.566   -0.506   -0.235    0.360   -0.722
   8 Fe2     100465.221   -2.5951   3.873   -0.622    0.865   -0.243   -0.044    0.821   -0.913

F1-833, HSE06, 3×2×1 k-points, smearing of 0.03 eV
warnings on these values: gradients_without_spin_orbit, stability_check_not_made
atom site       density      spin  moment       xx       yy       zz       xy       xz       yz
   7 Fe1     100460.003   -5.0389   4.055   -0.129    0.699   -0.570   -0.188    0.433   -0.796
   8 Fe2     100460.136   -5.0965   4.015   -0.718    1.011   -0.293   -0.045    0.885   -0.958
```

```
TlFeBr4, r²SCAN, 3×2×2 k-points, smearing of 0.03 eV
warnings on these values: gradients_without_spin_orbit, stability_check_not_made
atom site       density      spin  moment       xx       yy       zz       xy       xz       yz
   1 Fe1     100470.939   -2.0339   3.768   -0.647    0.238    0.409   -0.866    0.000    0.000
   2 Fe1     100470.939   -2.0339   3.768   -0.647    0.238    0.409    0.866    0.000    0.000
   3 Fe1     100470.939   -2.0339   3.768   -0.647    0.238    0.409   -0.866    0.000    0.000
   4 Fe1     100470.939   -2.0339   3.768   -0.647    0.238    0.409    0.866    0.000    0.000

TlFeBr4, HSE06, 3×2×2 k-points, smearing of 0.03 eV
warnings on these values: gradients_without_spin_orbit, stability_check_not_made
atom site       density      spin  moment       xx       yy       zz       xy       xz       yz
   1 Fe1     100465.979   -4.5394   3.917   -0.699    0.308    0.391   -0.997    0.000    0.000
   2 Fe1     100465.979   -4.5394   3.917   -0.699    0.308    0.391    0.997    0.000    0.000
   3 Fe1     100465.979   -4.5394   3.917   -0.699    0.308    0.391   -0.997    0.000    0.000
   4 Fe1     100465.979   -4.5394   3.917   -0.699    0.308    0.391    0.997    0.000    0.000
```

The warning gradients_without_spin_orbit means that spin–orbit coupling, which was left out, can change the field gradients at and near heavy atoms. The warning stability_check_not_made means that the run didn't test whether a lower electronic state lies close to the one that it found.

Where a site has several atoms, its value is their mean. Where r²SCAN gives a and HSE06 gives b, the result is (a + b)/2 ± |a − b|/2. That ± shows how much the choice of functional matters. It leaves out any error that both runs share, such as from the structure or from the atoms' vibrations.

The isomer shift between two sites of one isotope is δ = α Δρ, where Δρ is the difference between the electrons' densities at their nuclei. The factor α depends on how the nucleus's size changes when it is excited, and can have either sign. These runs don't give α, so no shift is stated in mm/s, and whether a spectrometer would resolve two sites is left open. The ratios between one element's differences in density are still those between its differences in isomer shift. A measured line also moves with the atoms' vibrations (the second-order Doppler shift), which isn't included.

Nearly all of the density at a nucleus comes from the innermost shells, which bonding hardly changes, and its total depends on the functional. So a difference is only taken within one functional, from a calculated site that serves as the element's zero. The zero for Fe is Fe1 of TlFeBr4. There r²SCAN's total minus HSE06's is 100470.939 − 100465.979 = +4.960 e/Å³.

| Phase | Site | Atoms | r²SCAN | HSE06 | Density difference Δρ (e/Å³) |
| --- | --- | --- | --- | --- | --- |
| F1-131 | Fe1 | 1 | 100465.216 − 100470.939 = -5.723 | 100460.098 − 100465.979 = -5.881 | -5.80 ± 0.08 |
| F1-131 | Fe2 | 1 | 100465.192 − 100470.939 = -5.747 | 100460.093 − 100465.979 = -5.886 | -5.82 ± 0.07 |
| F1-833 | Fe1 | 1 | 100465.102 − 100470.939 = -5.837 | 100460.003 − 100465.979 = -5.976 | -5.91 ± 0.07 |
| F1-833 | Fe2 | 1 | 100465.221 − 100470.939 = -5.718 | 100460.136 − 100465.979 = -5.843 | -5.78 ± 0.06 |
| TlFeBr4 | Fe1 | 4 | 100470.939 − 100470.939 = +0.000 | 100465.979 − 100465.979 = +0.000 | 0 (by definition) |

Between F1-131 and a competing phase, the two sites of Fe in the table that an isomer shift would separate least are Fe1 of F1-131 and Fe1 of TlFeBr4. Their difference is 100465.216 − 100470.939 = -5.723 e/Å³ in r²SCAN and 100460.098 − 100465.979 = -5.881 e/Å³ in HSE06, or -5.80 ± 0.08 e/Å³. Between F1-833 and a competing phase, the two sites of Fe in the table that an isomer shift would separate least are Fe2 of F1-833 and Fe1 of TlFeBr4. Their difference is 100465.221 − 100470.939 = -5.718 e/Å³ in r²SCAN and 100460.136 − 100465.979 = -5.843 e/Å³ in HSE06, or -5.78 ± 0.06 e/Å³.

The field gradient sets the quadrupole splitting, and our DFT code's is a second program's value to set beside VASP's. Each atom's tensor above is diagonalised by itself, and the site's eigenvalues are named so that |Vzz| ≥ |Vyy| ≥ |Vxx|. The asymmetry is η = (Vxx − Vyy)/Vzz. The eigenvalues are in 10²¹ V/m².

| Phase | Site | Functional | Vxx | Vyy | Vzz | η |
| --- | --- | --- | --- | --- | --- | --- |
| F1-131 | Fe1 | r²SCAN | -0.413 | -1.046 | +1.459 | (-0.413 − (-1.046))/1.459 = 0.434 |
| F1-131 | Fe1 | HSE06 | -0.437 | -1.192 | +1.629 | (-0.437 − (-1.192))/1.629 = 0.463 |
| F1-131 | Fe2 | r²SCAN | -0.191 | -0.949 | +1.140 | (-0.191 − (-0.949))/1.140 = 0.665 |
| F1-131 | Fe2 | HSE06 | -0.187 | -1.119 | +1.306 | (-0.187 − (-1.119))/1.306 = 0.714 |
| F1-833 | Fe1 | r²SCAN | -0.127 | -0.928 | +1.056 | (-0.127 − (-0.928))/1.056 = 0.759 |
| F1-833 | Fe1 | HSE06 | -0.121 | -1.062 | +1.183 | (-0.121 − (-1.062))/1.183 = 0.795 |
| F1-833 | Fe2 | r²SCAN | -0.063 | -1.419 | +1.482 | (-0.063 − (-1.419))/1.482 = 0.915 |
| F1-833 | Fe2 | HSE06 | -0.062 | -1.554 | +1.616 | (-0.062 − (-1.554))/1.616 = 0.923 |
| TlFeBr4 | Fe1 | r²SCAN | +0.409 | +0.768 | -1.177 | (0.409 − 0.768)/(-1.177) = 0.305 |
| TlFeBr4 | Fe1 | HSE06 | +0.391 | +0.921 | -1.312 | (0.391 − 0.921)/(-1.312) = 0.404 |

Taken together, the runs give these gradients.

| Phase | Site | Atoms | Vzz (10²¹ V/m²) | η |
| --- | --- | --- | --- | --- |
| F1-131 | Fe1 | 1 | +1.54 ± 0.08 | 0.45 ± 0.01 |
| F1-131 | Fe2 | 1 | +1.22 ± 0.08 | 0.69 ± 0.02 |
| F1-833 | Fe1 | 1 | +1.12 ± 0.06 | 0.78 ± 0.02 |
| F1-833 | Fe2 | 1 | +1.55 ± 0.07 | 0.92 ± <0.01 |
| TlFeBr4 | Fe1 | 4 | -1.24 ± 0.07 | 0.35 ± 0.05 |

A spin density s at the nucleus makes the Fermi contact field B = (2/3) μ₀ μB s, which splits the lines magnetically while the spins are ordered. With SciPy's physical constants, 1 e/Å³ gives (2/3) × 1.25664×10⁻⁶ T m/A × 9.27401×10⁻²⁴ A m² × 10³⁰ m⁻³ = 7.769 T. Where a site's atoms have moments of at least 0.5 μB in every run, s is multiplied by the sign of the atom's moment, so that a negative field opposes that moment.

| Phase | Site | Atoms | Cell's starting spins | r²SCAN | HSE06 | Contact field (T) |
| --- | --- | --- | --- | --- | --- | --- |
| F1-131 | Fe1 | 1 | parallel | 7.769 × (-2.5165) = -19.55 | 7.769 × (-5.0222) = -39.02 | -29.3 ± 9.7 |
| F1-131 | Fe2 | 1 | parallel | 7.769 × (-2.5290) = -19.65 | 7.769 × (-5.0350) = -39.12 | -29.4 ± 9.7 |
| F1-833 | Fe1 | 1 | parallel | 7.769 × (-2.5333) = -19.68 | 7.769 × (-5.0389) = -39.15 | -29.4 ± 9.7 |
| F1-833 | Fe2 | 1 | parallel | 7.769 × (-2.5951) = -20.16 | 7.769 × (-5.0965) = -39.59 | -29.9 ± 9.7 |
| TlFeBr4 | Fe1 | 4 | parallel | 7.769 × (-2.0339) = -15.80 | 7.769 × (-4.5394) = -35.27 | -25.5 ± 9.7 |

This is only the contact part of the hyperfine field. A measured splitting also holds the orbital and dipolar parts, which aren't included here.

### Pictures

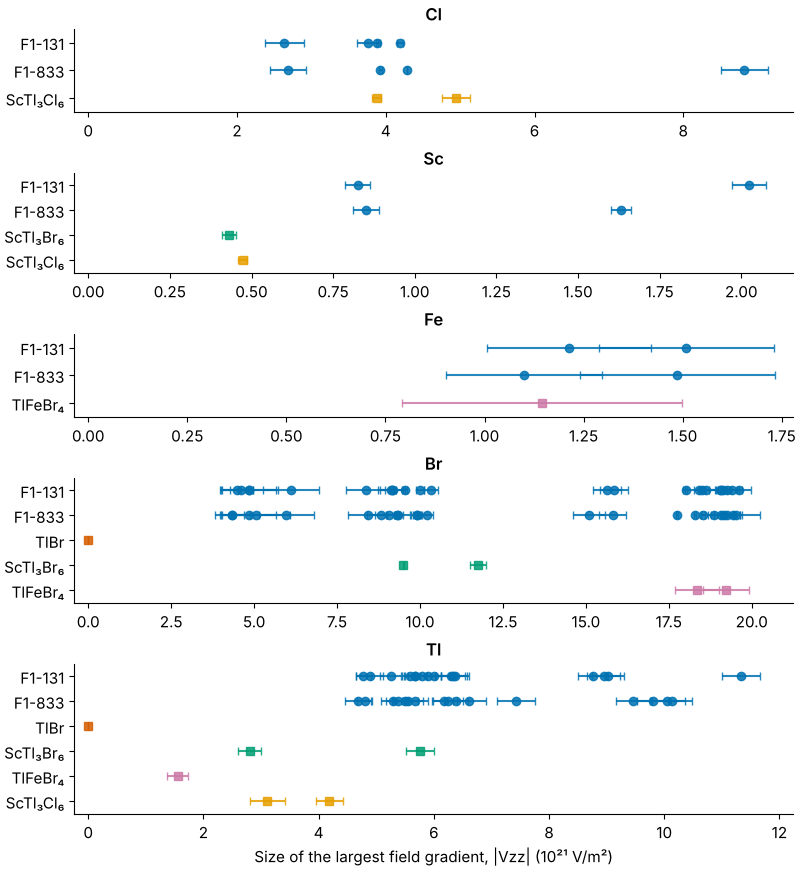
The size of the largest principal field gradient, |Vzz|, at each site of ScTl8FeBr12Cl2 (F1), as circles, and of its competing phases, as squares, in VASP's r²SCAN+U. A bar is the change to LAK. Each element has its own scale.

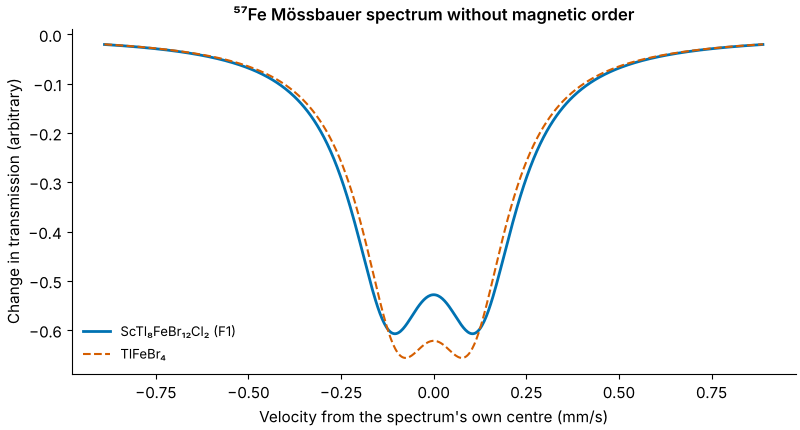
The ⁵⁷Fe Mössbauer spectrum of a powder with no static magnetic field, from VASP's gradients in r²SCAN+U. Lines are drawn 0.25 mm/s wide. Isomer shifts aren't drawn, so every site is centred on zero.

Each is the whole time from the start to the converged result. Like runs can differ several times over from one machine to another.

```
Our DFT code, r²SCAN, densities at the nuclei, ScTl8FeBr12Cl2 (F1-131), 48 atoms, 500 eV, 3×2×1 k-points: 1.3 min on 16 virtual CPU cores (Intel(R) Xeon(R) Processor @ 2.30GHz)
Our DFT code, HSE06, densities at the nuclei, ScTl8FeBr12Cl2 (F1-131), 48 atoms, 500 eV, 3×2×1 k-points: 38.3 min on 16 virtual CPU cores (Intel(R) Xeon(R) Processor @ 2.30GHz)
Our DFT code, r²SCAN, densities at the nuclei, ScTl8FeBr12Cl2 (F1-833), 48 atoms, 500 eV, 3×2×1 k-points: 3.2 min on 16 virtual CPU cores (Intel(R) Xeon(R) Processor @ 2.30GHz)
Our DFT code, HSE06, densities at the nuclei, ScTl8FeBr12Cl2 (F1-833), 48 atoms, 500 eV, 3×2×1 k-points: 37.2 min on 16 virtual CPU cores (Intel(R) Xeon(R) Processor @ 2.30GHz)
Our DFT code, r²SCAN, densities at the nuclei, TlFeBr4, 24 atoms, 500 eV, 3×2×2 k-points: 0.50 min on 16 virtual CPU cores (Intel(R) Xeon(R) Processor)
Our DFT code, HSE06, densities at the nuclei, TlFeBr4, 24 atoms, 500 eV, 3×2×2 k-points: 16.6 min on 16 virtual CPU cores (Intel(R) Xeon(R) Processor @ 2.50GHz)
```

Further known sources of error: the PAW files or their frozen cores.

## Valence photoemission of ScTl8FeBr12Cl2, polymorph F1

An X-ray ejects a valence electron from close to a nucleus, where its orbital is much as in the free atom. So the spectrum is the density of filled states, with each element's s, p, d and f parts weighted by that atomic shell's cross-section: I(E) = Σ (σ/s) × D(E), with s the share that is explained below. The weights fall at different rates as the photons harden, so two photon energies tell the orbitals apart.

The states are from r²SCAN+U, at a cutoff of 500 eV, on the structure that r²SCAN+rVV10 relaxed, and are repeated in LAK, a meta-GGA of another design, for an error bar. Their energies are Kohn–Sham levels, which put localised bands at too small a binding energy. Spin–orbit splitting, satellites, lifetimes and the angle of emission are left out. Spectra are broadened to 0.6 eV at half height.

A cross-section is for a whole electron, while D(E) counts only the part of each state that lies inside the atoms' spheres. So each cross-section is divided by the share of the free atom's orbital that lies inside the same sphere. That is rough where the share is small, as for a cation's empty outer shells.

Nothing bound by more than 34 eV is shown.

Orderings of polymorph F1: F1-131, P1, 48 atoms, standing for orderings with 50% of the polymorph's weight at 300 K; F1-833, P1, 48 atoms, standing for orderings with 26% of the polymorph's weight at 300 K.

Spins in F1-131 are parallel (ferromagnetic), as relaxed, which need not be the lowest order; in F1-833 are parallel (ferromagnetic), as relaxed, which need not be the lowest order; in TlFeBr4 are parallel (ferromagnetic), as relaxed, which need not be the lowest order. U − J is 2.5 eV on Fe (set by HSE06's moment), in r²SCAN and LAK alike. The orbitals' filling isn't controlled, so a shell that can be filled in several ways need not be in the lowest, or in the same one in every run.

For reference, TlBr, ScTl3Br6, TlFeBr4 and ScTl3Cl6 are relaxed in the same way and put through the same calculation. They made up the lowest mixture of competing phases at 0 K in the learned potential of the structure search. DFT may favour another mixture, so a sample that split could hold other phases, with other spectra.

The cross-sections are calculated for free atoms in their ground configurations, in the Hartree–Fock–Slater model, without relativity. For each electron of a shell l they are σ = (4π²αω/3)[l R(l − 1)² + (l + 1) R(l + 1)²]/(2l + 1), with R the radial dipole integral to the continuum. Each orbital is given the cross-section of the element's outermost shell of that kind. Where the filled s or p shell beneath is in the valence too, states within 6 eV of that deep band's peak are given the deep shell's cross-section instead. A d or f part with no such shell in the valence is mostly the neighbours' tails, and gets no weight.

| Shell | Level in the free atom (eV) | Barns per electron at 1.5 keV | Barns per electron at 6 keV | Radius set for the sphere (Å) | Share inside it |
| --- | --- | --- | --- | --- | --- |
| Cl 3s | -24.7 | 1230 | 44.4 | 1.1 | 0.851 |
| Cl 3p | -12.3 | 378 | 3.89 | 1.1 | 0.719 |
| Sc 4s | -5.9 | 209 | 8.92 | 1.45 | 0.264 |
| Sc 4p | -3.3 | 49.7 | 0.668 | 1.45 | 0.0837 |
| Sc 3p | -39.2 | 1440 | 19 | 1.45 | 0.995 |
| Sc 3d | -7.2 | 56.9 | 0.169 | 1.45 | 0.907 |
| Fe 4s | -7.4 | 330 | 16.4 | 1.32 | 0.387 |
| Fe 4p | -3.6 | 87.4 | 1.55 | 1.32 | 0.124 |
| Fe 3d | -13.1 | 379 | 1.48 | 1.32 | 0.974 |
| Br 4s | -23.4 | 1240 | 75.1 | 1.2 | 0.854 |
| Br 4p | -11.2 | 868 | 23.5 | 1.2 | 0.684 |
| Tl 6s | -10.0 | 470 | 36.6 | 1.45 | 0.576 |
| Tl 6p | -4.6 | 237 | 17.1 | 1.45 | 0.273 |
| Tl 5d | -24.0 | 3410 | 132 | 1.45 | 0.985 |

### ScTl8FeBr12Cl2, polymorph F1, ordering F1-131

In r²SCAN+U, on a 4×2×2 mesh, the highest filled level is at 0.3660 eV. The settings and the last cycles are below, and then, as a sample of VASP's projections, those of the highest filled band of spin up at the first k-point. The atoms are 4 Cl, 2 Sc, 2 Fe, 24 Br, 16 Tl, in that order.

```
ENCUT = 500
ISMEAR = 0
SIGMA = 0.03
ISPIN = 2
LDAU = True
LDAUL = -1 -1 2 -1 -1
LDAUU = 0.0 0.0 2.5 0.0 0.0
METAGGA = R2SCAN
LORBIT = 1
RWIGS = 1.1 1.45 1.32 1.2 1.45

       N       E                     dE             d eps       ncg     rms          rms(c)
DAV:  20    -0.130393241260E+04    0.27411E-04   -0.56255E-04 15112   0.302E-01    0.217E-02
DAV:  21    -0.130393244814E+04   -0.35545E-04   -0.15982E-04 13040   0.809E-02
   1 F= -.13039324E+04 E0= -.13039324E+04  d E =-.633356E-15  mag=    10.0000

band   250 # energy    0.27352606 # occ.  1.00000000
ion      s     py     pz     px    dxy    dyz    dz2    dxz  x2-y2  fy3x2   fxyz   fyz2    fz3   fxz2   fzx2    fx3    tot
    1  0.000  0.000  0.001  0.001  0.000  0.000  0.000  0.000  0.000  0.000  0.000  0.000  0.000  0.000  0.000  0.000  0.001
    2  0.000  0.000  0.000  0.000  0.000  0.000  0.000  0.000  0.000  0.000  0.000  0.000  0.000  0.000  0.000  0.000  0.001
    3  0.000  0.000  0.000  0.000  0.000  0.000  0.000  0.000  0.000  0.000  0.000  0.000  0.000  0.000  0.000  0.000  0.000
    4  0.000  0.000  0.000  0.002  0.000  0.000  0.000  0.000  0.000  0.000  0.000  0.000  0.000  0.000  0.000  0.000  0.002
    5  0.000  0.000  0.000  0.000  0.000  0.000  0.000  0.000  0.000  0.000  0.000  0.000  0.000  0.000  0.000  0.000  0.001
    6  0.000  0.000  0.000  0.000  0.000  0.000  0.000  0.000  0.000  0.000  0.000  0.000  0.000  0.000  0.000  0.000  0.000
    7  0.000  0.000  0.000  0.000  0.000  0.000  0.000  0.000  0.000  0.000  0.000  0.000  0.000  0.000  0.000  0.000  0.001
    8  0.000  0.000  0.000  0.000  0.000  0.000  0.000  0.000  0.000  0.000  0.000  0.000  0.000  0.000  0.000  0.000  0.001
    9  0.000  0.023  0.005  0.000  0.000  0.000  0.000  0.000  0.000  0.000  0.000  0.000  0.000  0.000  0.000  0.000  0.028
   10  0.000  0.000  0.004  0.003  0.000  0.000  0.000  0.000  0.000  0.000  0.000  0.000  0.000  0.000  0.000  0.000  0.007
   11  0.000  0.023  0.013  0.001  0.000  0.000  0.000  0.000  0.000  0.000  0.000  0.000  0.000  0.000  0.000  0.000  0.037
   12  0.000  0.000  0.001  0.000  0.000  0.000  0.000  0.000  0.000  0.000  0.000  0.000  0.000  0.000  0.000  0.000  0.001
   13  0.000  0.000  0.006  0.000  0.000  0.000  0.000  0.000  0.000  0.000  0.000  0.000  0.000  0.000  0.000  0.000  0.006
   14  0.000  0.002  0.007  0.001  0.000  0.000  0.000  0.000  0.000  0.000  0.000  0.000  0.000  0.000  0.000  0.000  0.010
   15  0.000  0.006  0.001  0.004  0.000  0.000  0.000  0.000  0.000  0.000  0.000  0.000  0.000  0.000  0.000  0.000  0.012
   16  0.000  0.013  0.001  0.001  0.000  0.000  0.000  0.000  0.000  0.000  0.000  0.000  0.000  0.000  0.000  0.000  0.014
   17  0.000  0.008  0.000  0.000  0.000  0.000  0.000  0.000  0.000  0.000  0.000  0.000  0.000  0.000  0.000  0.000  0.009
   18  0.000  0.006  0.004  0.006  0.000  0.000  0.000  0.000  0.000  0.000  0.000  0.000  0.000  0.000  0.000  0.000  0.017
   19  0.000  0.004  0.004  0.000  0.000  0.000  0.000  0.000  0.000  0.000  0.000  0.000  0.000  0.000  0.000  0.000  0.008
   20  0.000  0.003  0.009  0.000  0.000  0.000  0.000  0.000  0.000  0.000  0.000  0.000  0.000  0.000  0.000  0.000  0.012
   21  0.000  0.017  0.002  0.000  0.000  0.000  0.000  0.000  0.000  0.000  0.000  0.000  0.000  0.000  0.000  0.000  0.019
   22  0.000  0.031  0.001  0.000  0.000  0.000  0.000  0.000  0.000  0.000  0.000  0.000  0.000  0.000  0.000  0.000  0.032
   23  0.000  0.014  0.007  0.000  0.000  0.000  0.000  0.000  0.000  0.000  0.000  0.000  0.000  0.000  0.000  0.000  0.022
   24  0.000  0.000  0.002  0.000  0.000  0.000  0.000  0.000  0.000  0.000  0.000  0.000  0.000  0.000  0.000  0.000  0.002
   25  0.000  0.023  0.007  0.000  0.000  0.000  0.000  0.000  0.000  0.000  0.000  0.000  0.000  0.000  0.000  0.000  0.031
   26  0.000  0.016  0.009  0.000  0.000  0.000  0.000  0.000  0.000  0.000  0.000  0.000  0.000  0.000  0.000  0.000  0.025
   27  0.000  0.023  0.005  0.000  0.000  0.000  0.000  0.000  0.000  0.000  0.000  0.000  0.000  0.000  0.000  0.000  0.028
   28  0.000  0.000  0.000  0.005  0.000  0.000  0.000  0.000  0.000  0.000  0.000  0.000  0.000  0.000  0.000  0.000  0.005
   29  0.000  0.016  0.034  0.000  0.000  0.000  0.000  0.000  0.000  0.000  0.000  0.000  0.000  0.000  0.000  0.000  0.049
   30  0.000  0.003  0.005  0.000  0.000  0.000  0.000  0.000  0.000  0.000  0.000  0.000  0.000  0.000  0.000  0.000  0.009
   31  0.000  0.019  0.040  0.000  0.000  0.000  0.000  0.000  0.000  0.000  0.000  0.000  0.000  0.000  0.000  0.000  0.059
   32  0.000  0.005  0.017  0.000  0.000  0.000  0.000  0.000  0.000  0.000  0.000  0.000  0.000  0.000  0.000  0.000  0.023
   33  0.004  0.000  0.000  0.000  0.000  0.000  0.000  0.000  0.000  0.000  0.000  0.000  0.000  0.000  0.000  0.000  0.005
   34  0.005  0.000  0.000  0.000  0.000  0.000  0.000  0.000  0.000  0.000  0.000  0.000  0.000  0.000  0.000  0.000  0.006
   35  0.053  0.000  0.000  0.000  0.000  0.000  0.000  0.000  0.000  0.000  0.000  0.000  0.000  0.000  0.000  0.000  0.054
   36  0.036  0.000  0.000  0.000  0.000  0.000  0.000  0.000  0.000  0.000  0.000  0.000  0.000  0.000  0.000  0.000  0.036
   37  0.018  0.000  0.000  0.000  0.000  0.000  0.000  0.000  0.000  0.000  0.000  0.000  0.000  0.000  0.000  0.000  0.019
   38  0.041  0.000  0.000  0.000  0.000  0.000  0.000  0.000  0.000  0.000  0.000  0.000  0.000  0.000  0.000  0.000  0.042
   39  0.007  0.000  0.000  0.000  0.000  0.000  0.000  0.000  0.000  0.000  0.000  0.000  0.000  0.000  0.000  0.000  0.007
   40  0.001  0.000  0.000  0.000  0.000  0.000  0.000  0.000  0.000  0.000  0.000  0.000  0.000  0.000  0.000  0.000  0.001
   41  0.001  0.000  0.000  0.000  0.000  0.000  0.000  0.000  0.000  0.000  0.000  0.000  0.000  0.000  0.000  0.000  0.002
   42  0.003  0.000  0.000  0.000  0.000  0.000  0.000  0.000  0.000  0.000  0.000  0.000  0.000  0.000  0.000  0.000  0.003
   43  0.000  0.000  0.000  0.000  0.000  0.000  0.000  0.000  0.000  0.000  0.000  0.000  0.000  0.000  0.000  0.000  0.000
   44  0.003  0.000  0.000  0.000  0.000  0.000  0.000  0.000  0.000  0.000  0.000  0.000  0.000  0.000  0.000  0.000  0.003
   45  0.012  0.000  0.000  0.000  0.000  0.000  0.000  0.000  0.000  0.000  0.000  0.000  0.000  0.000  0.000  0.000  0.012
   46  0.003  0.001  0.000  0.000  0.000  0.000  0.000  0.000  0.000  0.000  0.000  0.000  0.000  0.000  0.000  0.000  0.004
   47  0.009  0.000  0.000  0.000  0.000  0.000  0.000  0.000  0.000  0.000  0.000  0.000  0.000  0.000  0.000  0.000  0.009
   48  0.007  0.001  0.000  0.000  0.000  0.000  0.000  0.000  0.000  0.000  0.000  0.000  0.000  0.000  0.000  0.000  0.008
tot    0.204  0.259  0.186  0.027  0.001  0.002  0.002  0.001  0.001  0.000  0.000  0.001  0.000  0.000  0.001  0.000  0.685
```

In LAK+U, on a 4×2×2 mesh, the highest filled level is at 0.4473 eV. The settings and the last cycles are below, and then, as a sample of VASP's projections, those of the highest filled band of spin up at the first k-point. The atoms are 4 Cl, 2 Sc, 2 Fe, 24 Br, 16 Tl, in that order.

```
ENCUT = 500
ISMEAR = 0
SIGMA = 0.03
ISPIN = 2
LDAU = True
LDAUL = -1 -1 2 -1 -1
LDAUU = 0.0 0.0 2.5 0.0 0.0
METAGGA = LAK
LORBIT = 1
RWIGS = 1.1 1.45 1.32 1.2 1.45

       N       E                     dE             d eps       ncg     rms          rms(c)
DAV:  20     0.125427819353E+04   -0.77729E-04   -0.78583E-04 17816   0.229E-01    0.359E-02
DAV:  21     0.125427817753E+04   -0.15996E-04   -0.15842E-04 13104   0.107E-01
   1 F= 0.12542782E+04 E0= 0.12542782E+04  d E =-.106974E-15  mag=     9.9999

band   250 # energy    0.35041117 # occ.  1.00000000
ion      s     py     pz     px    dxy    dyz    dz2    dxz  x2-y2  fy3x2   fxyz   fyz2    fz3   fxz2   fzx2    fx3    tot
    1  0.000  0.000  0.001  0.001  0.000  0.000  0.000  0.000  0.000  0.000  0.000  0.000  0.000  0.000  0.000  0.000  0.001
    2  0.000  0.000  0.000  0.000  0.000  0.000  0.000  0.000  0.000  0.000  0.000  0.000  0.000  0.000  0.000  0.000  0.001
    3  0.000  0.000  0.000  0.000  0.000  0.000  0.000  0.000  0.000  0.000  0.000  0.000  0.000  0.000  0.000  0.000  0.000
    4  0.000  0.000  0.000  0.002  0.000  0.000  0.000  0.000  0.000  0.000  0.000  0.000  0.000  0.000  0.000  0.000  0.002
    5  0.000  0.000  0.000  0.000  0.000  0.000  0.000  0.000  0.000  0.000  0.000  0.000  0.000  0.000  0.000  0.000  0.001
    6  0.000  0.000  0.000  0.000  0.000  0.000  0.000  0.000  0.000  0.000  0.000  0.000  0.000  0.000  0.000  0.000  0.000
    7  0.000  0.000  0.000  0.000  0.000  0.000  0.000  0.000  0.000  0.000  0.000  0.000  0.000  0.000  0.000  0.000  0.000
    8  0.000  0.000  0.000  0.000  0.000  0.000  0.000  0.000  0.000  0.000  0.000  0.000  0.000  0.000  0.000  0.000  0.001
    9  0.000  0.022  0.005  0.000  0.000  0.000  0.000  0.000  0.000  0.000  0.000  0.000  0.000  0.000  0.000  0.000  0.028
   10  0.000  0.000  0.004  0.003  0.000  0.000  0.000  0.000  0.000  0.000  0.000  0.000  0.000  0.000  0.000  0.000  0.007
   11  0.000  0.022  0.013  0.001  0.000  0.000  0.000  0.000  0.000  0.000  0.000  0.000  0.000  0.000  0.000  0.000  0.037
   12  0.000  0.000  0.001  0.000  0.000  0.000  0.000  0.000  0.000  0.000  0.000  0.000  0.000  0.000  0.000  0.000  0.001
   13  0.000  0.000  0.005  0.000  0.000  0.000  0.000  0.000  0.000  0.000  0.000  0.000  0.000  0.000  0.000  0.000  0.006
   14  0.000  0.002  0.007  0.001  0.000  0.000  0.000  0.000  0.000  0.000  0.000  0.000  0.000  0.000  0.000  0.000  0.010
   15  0.000  0.006  0.001  0.004  0.000  0.000  0.000  0.000  0.000  0.000  0.000  0.000  0.000  0.000  0.000  0.000  0.012
   16  0.000  0.011  0.000  0.001  0.000  0.000  0.000  0.000  0.000  0.000  0.000  0.000  0.000  0.000  0.000  0.000  0.013
   17  0.000  0.008  0.000  0.000  0.000  0.000  0.000  0.000  0.000  0.000  0.000  0.000  0.000  0.000  0.000  0.000  0.008
   18  0.000  0.006  0.004  0.006  0.000  0.000  0.000  0.000  0.000  0.000  0.000  0.000  0.000  0.000  0.000  0.000  0.016
   19  0.000  0.004  0.004  0.000  0.000  0.000  0.000  0.000  0.000  0.000  0.000  0.000  0.000  0.000  0.000  0.000  0.008
   20  0.000  0.003  0.009  0.000  0.000  0.000  0.000  0.000  0.000  0.000  0.000  0.000  0.000  0.000  0.000  0.000  0.012
   21  0.000  0.016  0.003  0.000  0.000  0.000  0.000  0.000  0.000  0.000  0.000  0.000  0.000  0.000  0.000  0.000  0.019
   22  0.000  0.030  0.001  0.000  0.000  0.000  0.000  0.000  0.000  0.000  0.000  0.000  0.000  0.000  0.000  0.000  0.031
   23  0.000  0.014  0.007  0.000  0.000  0.000  0.000  0.000  0.000  0.000  0.000  0.000  0.000  0.000  0.000  0.000  0.021
   24  0.000  0.000  0.002  0.000  0.000  0.000  0.000  0.000  0.000  0.000  0.000  0.000  0.000  0.000  0.000  0.000  0.002
   25  0.000  0.022  0.007  0.000  0.000  0.000  0.000  0.000  0.000  0.000  0.000  0.000  0.000  0.000  0.000  0.000  0.030
   26  0.000  0.015  0.009  0.000  0.000  0.000  0.000  0.000  0.000  0.000  0.000  0.000  0.000  0.000  0.000  0.000  0.025
   27  0.000  0.022  0.005  0.000  0.000  0.000  0.000  0.000  0.000  0.000  0.000  0.000  0.000  0.000  0.000  0.000  0.027
   28  0.000  0.000  0.000  0.005  0.000  0.000  0.000  0.000  0.000  0.000  0.000  0.000  0.000  0.000  0.000  0.000  0.005
   29  0.000  0.016  0.036  0.000  0.000  0.000  0.000  0.000  0.000  0.000  0.000  0.000  0.000  0.000  0.000  0.000  0.052
   30  0.000  0.003  0.005  0.000  0.000  0.000  0.000  0.000  0.000  0.000  0.000  0.000  0.000  0.000  0.000  0.000  0.009
   31  0.000  0.020  0.042  0.000  0.000  0.000  0.000  0.000  0.000  0.000  0.000  0.000  0.000  0.000  0.000  0.000  0.062
   32  0.000  0.005  0.018  0.000  0.000  0.000  0.000  0.000  0.000  0.000  0.000  0.000  0.000  0.000  0.000  0.000  0.024
   33  0.005  0.000  0.000  0.000  0.000  0.000  0.000  0.000  0.000  0.000  0.000  0.000  0.000  0.000  0.000  0.000  0.005
   34  0.006  0.000  0.000  0.000  0.000  0.000  0.000  0.000  0.000  0.000  0.000  0.000  0.000  0.000  0.000  0.000  0.006
   35  0.054  0.000  0.000  0.000  0.000  0.000  0.000  0.000  0.000  0.000  0.000  0.000  0.000  0.000  0.000  0.000  0.055
   36  0.036  0.000  0.000  0.000  0.000  0.000  0.000  0.000  0.000  0.000  0.000  0.000  0.000  0.000  0.000  0.000  0.036
   37  0.018  0.000  0.000  0.000  0.000  0.000  0.000  0.000  0.000  0.000  0.000  0.000  0.000  0.000  0.000  0.000  0.018
   38  0.041  0.000  0.000  0.000  0.000  0.000  0.000  0.000  0.000  0.000  0.000  0.000  0.000  0.000  0.000  0.000  0.041
   39  0.007  0.000  0.000  0.000  0.000  0.000  0.000  0.000  0.000  0.000  0.000  0.000  0.000  0.000  0.000  0.000  0.008
   40  0.001  0.000  0.000  0.000  0.000  0.000  0.000  0.000  0.000  0.000  0.000  0.000  0.000  0.000  0.000  0.000  0.001
   41  0.001  0.000  0.000  0.000  0.000  0.000  0.000  0.000  0.000  0.000  0.000  0.000  0.000  0.000  0.000  0.000  0.001
   42  0.002  0.000  0.000  0.000  0.000  0.000  0.000  0.000  0.000  0.000  0.000  0.000  0.000  0.000  0.000  0.000  0.003
   43  0.000  0.000  0.000  0.000  0.000  0.000  0.000  0.000  0.000  0.000  0.000  0.000  0.000  0.000  0.000  0.000  0.000
   44  0.003  0.000  0.000  0.000  0.000  0.000  0.000  0.000  0.000  0.000  0.000  0.000  0.000  0.000  0.000  0.000  0.003
   45  0.012  0.000  0.000  0.000  0.000  0.000  0.000  0.000  0.000  0.000  0.000  0.000  0.000  0.000  0.000  0.000  0.012
   46  0.003  0.001  0.000  0.000  0.000  0.000  0.000  0.000  0.000  0.000  0.000  0.000  0.000  0.000  0.000  0.000  0.004
   47  0.009  0.000  0.000  0.000  0.000  0.000  0.000  0.000  0.000  0.000  0.000  0.000  0.000  0.000  0.000  0.000  0.009
   48  0.007  0.001  0.000  0.000  0.000  0.000  0.000  0.000  0.000  0.000  0.000  0.000  0.000  0.000  0.000  0.000  0.008
tot    0.205  0.252  0.191  0.027  0.001  0.002  0.002  0.001  0.001  0.000  0.000  0.001  0.000  0.000  0.001  0.000  0.683
```

The filled states of r²SCAN+U, per eV and atom, summed from VASP's projections with a Gaussian of standard deviation 0.15 eV, and the two spectra in barns per eV and atom, are below. Rows with next to no filled states are left out.

| Binding energy (eV) | Cl s | Cl p | Sc s | Sc p | Sc d | Fe s | Fe p | Fe d | Br s | Br p | Tl s | Tl p | Tl d | At 1.5 keV | At 6 keV |
| --- | --- | --- | --- | --- | --- | --- | --- | --- | --- | --- | --- | --- | --- | --- | --- |
| -0.2 | 0.000 | 0.000 | 0.000 | 0.000 | 0.000 | 0.000 | 0.000 | 0.000 | 0.000 | 0.009 | 0.004 | 0.000 | 0.000 | 69 | 2.6 |
| 0.0 | 0.000 | 0.003 | 0.000 | 0.000 | 0.001 | 0.000 | 0.000 | 0.001 | 0.000 | 0.084 | 0.036 | 0.001 | 0.001 | 204 | 7.59 |
| 0.2 | 0.000 | 0.011 | 0.000 | 0.000 | 0.002 | 0.000 | 0.000 | 0.004 | 0.001 | 0.263 | 0.106 | 0.003 | 0.002 | 400 | 14.5 |
| 0.4 | 0.000 | 0.018 | 0.000 | 0.000 | 0.003 | 0.000 | 0.000 | 0.008 | 0.001 | 0.383 | 0.129 | 0.005 | 0.003 | 578 | 20.1 |
| 0.6 | 0.000 | 0.017 | 0.000 | 0.000 | 0.003 | 0.000 | 0.001 | 0.010 | 0.001 | 0.451 | 0.092 | 0.005 | 0.003 | 725 | 23.6 |
| 0.8 | 0.000 | 0.023 | 0.000 | 0.001 | 0.003 | 0.000 | 0.001 | 0.013 | 0.001 | 0.629 | 0.067 | 0.006 | 0.005 | 874 | 26.9 |
| 1.0 | 0.000 | 0.040 | 0.000 | 0.001 | 0.004 | 0.000 | 0.001 | 0.013 | 0.001 | 0.751 | 0.059 | 0.010 | 0.007 | 985 | 29.3 |
| 1.2 | 0.000 | 0.064 | 0.000 | 0.002 | 0.005 | 0.000 | 0.002 | 0.010 | 0.001 | 0.733 | 0.051 | 0.013 | 0.007 | 994 | 29.2 |
| 1.4 | 0.000 | 0.091 | 0.000 | 0.002 | 0.005 | 0.000 | 0.002 | 0.009 | 0.001 | 0.631 | 0.044 | 0.015 | 0.007 | 905 | 26.3 |
| 1.6 | 0.000 | 0.114 | 0.000 | 0.002 | 0.006 | 0.000 | 0.002 | 0.008 | 0.001 | 0.491 | 0.036 | 0.015 | 0.006 | 770 | 22.2 |
| 1.8 | 0.000 | 0.114 | 0.000 | 0.002 | 0.007 | 0.000 | 0.002 | 0.009 | 0.001 | 0.393 | 0.031 | 0.014 | 0.005 | 649 | 18.7 |
| 2.0 | 0.000 | 0.097 | 0.000 | 0.002 | 0.011 | 0.000 | 0.002 | 0.010 | 0.002 | 0.334 | 0.031 | 0.013 | 0.004 | 578 | 16.7 |
| 2.2 | 0.000 | 0.088 | 0.000 | 0.004 | 0.021 | 0.000 | 0.002 | 0.016 | 0.002 | 0.340 | 0.034 | 0.013 | 0.004 | 565 | 16.3 |
| 2.4 | 0.000 | 0.083 | 0.000 | 0.005 | 0.028 | 0.000 | 0.003 | 0.031 | 0.002 | 0.380 | 0.032 | 0.013 | 0.004 | 581 | 16.6 |
| 2.6 | 0.000 | 0.097 | 0.001 | 0.007 | 0.022 | 0.000 | 0.005 | 0.038 | 0.003 | 0.378 | 0.025 | 0.013 | 0.004 | 583 | 16.3 |
| 2.8 | 0.001 | 0.133 | 0.001 | 0.007 | 0.019 | 0.000 | 0.008 | 0.025 | 0.003 | 0.336 | 0.020 | 0.014 | 0.004 | 552 | 15.2 |
| 3.0 | 0.001 | 0.138 | 0.002 | 0.006 | 0.017 | 0.000 | 0.012 | 0.012 | 0.003 | 0.302 | 0.017 | 0.013 | 0.003 | 479 | 13.2 |
| 3.2 | 0.000 | 0.082 | 0.005 | 0.003 | 0.009 | 0.000 | 0.011 | 0.005 | 0.003 | 0.227 | 0.014 | 0.009 | 0.002 | 359 | 10 |
| 3.4 | 0.001 | 0.040 | 0.008 | 0.001 | 0.003 | 0.000 | 0.004 | 0.001 | 0.002 | 0.102 | 0.011 | 0.003 | 0.001 | 227 | 6.73 |
| 3.6 | 0.001 | 0.035 | 0.007 | 0.000 | 0.001 | 0.002 | 0.001 | 0.000 | 0.002 | 0.038 | 0.017 | 0.001 | 0.000 | 148 | 5.33 |
| 3.8 | 0.000 | 0.016 | 0.003 | 0.000 | 0.001 | 0.006 | 0.000 | 0.001 | 0.004 | 0.039 | 0.052 | 0.001 | 0.000 | 150 | 6.95 |
| 4.0 | 0.000 | 0.012 | 0.001 | 0.000 | 0.001 | 0.010 | 0.001 | 0.001 | 0.006 | 0.069 | 0.117 | 0.001 | 0.001 | 202 | 10.5 |
| 4.2 | 0.000 | 0.015 | 0.000 | 0.000 | 0.001 | 0.009 | 0.001 | 0.002 | 0.006 | 0.081 | 0.167 | 0.001 | 0.001 | 258 | 14 |
| 4.4 | 0.001 | 0.016 | 0.001 | 0.000 | 0.001 | 0.006 | 0.001 | 0.003 | 0.006 | 0.082 | 0.203 | 0.001 | 0.001 | 301 | 16.8 |
| 4.6 | 0.001 | 0.019 | 0.001 | 0.000 | 0.002 | 0.005 | 0.000 | 0.004 | 0.006 | 0.090 | 0.241 | 0.001 | 0.001 | 326 | 18.4 |
| 4.8 | 0.001 | 0.020 | 0.001 | 0.000 | 0.002 | 0.007 | 0.000 | 0.004 | 0.005 | 0.097 | 0.254 | 0.001 | 0.001 | 310 | 17.5 |
| 5.0 | 0.000 | 0.013 | 0.000 | 0.000 | 0.001 | 0.006 | 0.000 | 0.003 | 0.003 | 0.070 | 0.174 | 0.001 | 0.001 | 228 | 12.9 |
| 5.2 | 0.000 | 0.003 | 0.000 | 0.000 | 0.000 | 0.003 | 0.000 | 0.001 | 0.001 | 0.023 | 0.052 | 0.000 | 0.000 | 117 | 6.58 |
| 5.4 | 0.000 | 0.000 | 0.000 | 0.000 | 0.000 | 0.000 | 0.000 | 0.000 | 0.000 | 0.002 | 0.005 | 0.000 | 0.000 | 39 | 2.17 |
| 6.2 | 0.000 | 0.000 | 0.000 | 0.000 | 0.000 | 0.000 | 0.000 | 0.014 | 0.000 | 0.001 | 0.000 | 0.000 | 0.000 | 36.9 | 0.285 |
| 6.4 | 0.000 | 0.000 | 0.000 | 0.000 | 0.000 | 0.000 | 0.000 | 0.197 | 0.001 | 0.007 | 0.000 | 0.000 | 0.000 | 93.2 | 0.712 |
| 6.6 | 0.000 | 0.000 | 0.000 | 0.000 | 0.000 | 0.000 | 0.000 | 0.485 | 0.002 | 0.017 | 0.001 | 0.000 | 0.000 | 128 | 0.966 |
| 6.8 | 0.000 | 0.000 | 0.000 | 0.000 | 0.000 | 0.000 | 0.000 | 0.210 | 0.001 | 0.007 | 0.001 | 0.000 | 0.000 | 94.9 | 0.712 |
| 7.0 | 0.000 | 0.000 | 0.000 | 0.000 | 0.000 | 0.000 | 0.000 | 0.016 | 0.000 | 0.001 | 0.000 | 0.000 | 0.000 | 38.3 | 0.285 |
| 9.2 | 0.000 | 0.000 | 0.000 | 0.000 | 0.000 | 0.000 | 0.000 | 0.000 | 0.000 | 0.000 | 0.000 | 0.000 | 0.001 | 312 | 12.1 |
| 9.4 | 0.000 | 0.000 | 0.000 | 0.000 | 0.000 | 0.000 | 0.000 | 0.000 | 0.000 | 0.000 | 0.000 | 0.000 | 0.050 | 1810 | 70.3 |
| 9.6 | 0.000 | 0.000 | 0.000 | 0.000 | 0.000 | 0.000 | 0.000 | 0.000 | 0.002 | 0.000 | 0.000 | 0.000 | 0.902 | 6200 | 240 |
| 9.8 | 0.001 | 0.000 | 0.000 | 0.000 | 0.000 | 0.000 | 0.000 | 0.000 | 0.007 | 0.002 | 0.000 | 0.000 | 4.240 | 12700 | 491 |
| 10.0 | 0.001 | 0.000 | 0.000 | 0.000 | 0.000 | 0.000 | 0.000 | 0.000 | 0.008 | 0.003 | 0.000 | 0.000 | 6.575 | 15600 | 605 |
| 10.2 | 0.000 | 0.000 | 0.000 | 0.000 | 0.000 | 0.000 | 0.000 | 0.000 | 0.004 | 0.002 | 0.000 | 0.000 | 3.534 | 11600 | 448 |
| 10.4 | 0.000 | 0.000 | 0.000 | 0.000 | 0.000 | 0.000 | 0.000 | 0.000 | 0.000 | 0.000 | 0.000 | 0.000 | 0.522 | 5090 | 197 |
| 10.6 | 0.000 | 0.000 | 0.000 | 0.000 | 0.000 | 0.000 | 0.000 | 0.000 | 0.000 | 0.000 | 0.000 | 0.000 | 0.017 | 1310 | 50.7 |
| 13.2 | 0.000 | 0.000 | 0.000 | 0.000 | 0.000 | 0.000 | 0.000 | 0.000 | 0.012 | 0.000 | 0.000 | 0.000 | 0.000 | 82.9 | 4.95 |
| 13.4 | 0.000 | 0.000 | 0.000 | 0.000 | 0.000 | 0.000 | 0.000 | 0.000 | 0.125 | 0.000 | 0.000 | 0.000 | 0.002 | 231 | 13.8 |
| 13.6 | 0.000 | 0.000 | 0.000 | 0.000 | 0.000 | 0.000 | 0.000 | 0.000 | 0.304 | 0.000 | 0.001 | 0.000 | 0.004 | 455 | 27.2 |
| 13.8 | 0.001 | 0.000 | 0.000 | 0.000 | 0.001 | 0.000 | 0.000 | 0.001 | 0.401 | 0.000 | 0.001 | 0.000 | 0.003 | 768 | 45.9 |
| 14.0 | 0.006 | 0.000 | 0.000 | 0.002 | 0.002 | 0.000 | 0.001 | 0.003 | 0.890 | 0.000 | 0.001 | 0.000 | 0.003 | 1110 | 66.2 |
| 14.2 | 0.024 | 0.000 | 0.000 | 0.002 | 0.002 | 0.000 | 0.003 | 0.003 | 1.001 | 0.000 | 0.001 | 0.000 | 0.003 | 1230 | 71.6 |
| 14.4 | 0.141 | 0.000 | 0.001 | 0.002 | 0.001 | 0.001 | 0.002 | 0.001 | 0.533 | 0.000 | 0.001 | 0.000 | 0.002 | 1030 | 57.3 |
| 14.6 | 0.230 | 0.000 | 0.001 | 0.002 | 0.001 | 0.003 | 0.001 | 0.000 | 0.254 | 0.001 | 0.001 | 0.000 | 0.001 | 718 | 37.4 |
| 14.8 | 0.142 | 0.000 | 0.001 | 0.001 | 0.001 | 0.002 | 0.000 | 0.000 | 0.131 | 0.000 | 0.001 | 0.000 | 0.001 | 430 | 21.1 |
| 15.0 | 0.062 | 0.000 | 0.001 | 0.000 | 0.000 | 0.001 | 0.000 | 0.000 | 0.032 | 0.000 | 0.000 | 0.000 | 0.000 | 203 | 9.54 |
| 15.2 | 0.009 | 0.000 | 0.000 | 0.000 | 0.000 | 0.000 | 0.000 | 0.000 | 0.002 | 0.000 | 0.000 | 0.000 | 0.000 | 67.4 | 3.06 |
| 28.4 | 0.000 | 0.000 | 0.000 | 0.001 | 0.000 | 0.000 | 0.000 | 0.000 | 0.000 | 0.000 | 0.000 | 0.000 | 0.000 | 46.2 | 0.612 |
| 28.6 | 0.000 | 0.000 | 0.000 | 0.034 | 0.000 | 0.000 | 0.000 | 0.000 | 0.000 | 0.000 | 0.000 | 0.000 | 0.000 | 192 | 2.55 |
| 28.8 | 0.000 | 0.000 | 0.000 | 0.341 | 0.000 | 0.000 | 0.000 | 0.000 | 0.000 | 0.000 | 0.000 | 0.000 | 0.000 | 436 | 5.77 |
| 29.0 | 0.000 | 0.000 | 0.000 | 0.615 | 0.000 | 0.000 | 0.000 | 0.000 | 0.000 | 0.000 | 0.000 | 0.000 | 0.000 | 537 | 7.12 |
| 29.2 | 0.000 | 0.000 | 0.000 | 0.199 | 0.000 | 0.000 | 0.000 | 0.000 | 0.000 | 0.000 | 0.000 | 0.000 | 0.000 | 360 | 4.77 |
| 29.4 | 0.000 | 0.000 | 0.000 | 0.012 | 0.000 | 0.000 | 0.000 | 0.000 | 0.000 | 0.000 | 0.000 | 0.000 | 0.000 | 131 | 1.74 |

The peaks at 1.5 keV are below. A peak's place in LAK is the energy that has the same share of the electrons above it.

| Phase | Binding energy (eV) | In LAK (eV) | Height (b/eV per atom) | Made of |
| --- | --- | --- | --- | --- |
| F1-131 | 1.1 ± <0.1 | 1.1 | 1000 | Br p 89% |
| F1-131 | 4.6 ± <0.1 | 4.6 | 326 | Tl s 56%, Br p 34% |
| F1-131 | 6.6 ± 0.3 | 6.9 | 128 | Fe d 88% |
| F1-131 | 10.0 ± <0.1 | 10.0 | 15600 | Tl d 100% |
| F1-131 | 14.2 ± <0.1 | 14.2 | 1230 | Br s 92% |
| F1-131 | 29.0 ± 0.4 | 29.4 | 537 | Sc p 100% |

### ScTl8FeBr12Cl2, polymorph F1, ordering F1-833

In r²SCAN+U, on a 4×2×2 mesh, the highest filled level is at 0.3610 eV. The settings and the last cycles are below, and then, as a sample of VASP's projections, those of the highest filled band of spin up at the first k-point. The atoms are 4 Cl, 2 Sc, 2 Fe, 24 Br, 16 Tl, in that order.

```
ENCUT = 500
ISMEAR = 0
SIGMA = 0.03
ISPIN = 2
LDAU = True
LDAUL = -1 -1 2 -1 -1
LDAUU = 0.0 0.0 2.5 0.0 0.0
METAGGA = R2SCAN
LORBIT = 1
RWIGS = 1.1 1.45 1.32 1.2 1.45

       N       E                     dE             d eps       ncg     rms          rms(c)
DAV:  20    -0.130388166665E+04    0.65320E-04   -0.49170E-04 15432   0.284E-01    0.318E-02
DAV:  21    -0.130388169856E+04   -0.31913E-04   -0.33111E-04 15824   0.846E-02
   1 F= -.13038817E+04 E0= -.13038817E+04  d E =-.112949-118  mag=    10.0000

band   250 # energy    0.25378977 # occ.  1.00000000
ion      s     py     pz     px    dxy    dyz    dz2    dxz  x2-y2  fy3x2   fxyz   fyz2    fz3   fxz2   fzx2    fx3    tot
    1  0.000  0.000  0.001  0.001  0.000  0.000  0.000  0.000  0.000  0.000  0.000  0.000  0.000  0.000  0.000  0.000  0.002
    2  0.000  0.000  0.000  0.000  0.000  0.000  0.000  0.000  0.000  0.000  0.000  0.000  0.000  0.000  0.000  0.000  0.001
    3  0.000  0.006  0.002  0.000  0.000  0.000  0.000  0.000  0.000  0.000  0.000  0.000  0.000  0.000  0.000  0.000  0.008
    4  0.000  0.000  0.000  0.002  0.000  0.000  0.000  0.000  0.000  0.000  0.000  0.000  0.000  0.000  0.000  0.000  0.002
    5  0.000  0.000  0.000  0.000  0.000  0.000  0.000  0.000  0.000  0.000  0.000  0.000  0.000  0.000  0.000  0.000  0.000
    6  0.000  0.000  0.000  0.000  0.000  0.000  0.000  0.000  0.000  0.000  0.000  0.000  0.000  0.000  0.000  0.000  0.000
    7  0.000  0.000  0.000  0.000  0.000  0.000  0.000  0.000  0.000  0.000  0.000  0.000  0.000  0.000  0.000  0.000  0.001
    8  0.000  0.000  0.000  0.000  0.000  0.000  0.000  0.000  0.000  0.000  0.000  0.000  0.000  0.000  0.000  0.000  0.001
    9  0.000  0.028  0.003  0.001  0.000  0.000  0.000  0.000  0.000  0.000  0.000  0.000  0.000  0.000  0.000  0.000  0.032
   10  0.000  0.000  0.005  0.003  0.000  0.000  0.000  0.000  0.000  0.000  0.000  0.000  0.000  0.000  0.000  0.000  0.009
   11  0.000  0.018  0.016  0.003  0.000  0.000  0.000  0.000  0.000  0.000  0.000  0.000  0.000  0.000  0.000  0.000  0.037
   12  0.000  0.000  0.001  0.000  0.000  0.000  0.000  0.000  0.000  0.000  0.000  0.000  0.000  0.000  0.000  0.000  0.001
   13  0.000  0.002  0.004  0.000  0.000  0.000  0.000  0.000  0.000  0.000  0.000  0.000  0.000  0.000  0.000  0.000  0.006
   14  0.000  0.002  0.007  0.001  0.000  0.000  0.000  0.000  0.000  0.000  0.000  0.000  0.000  0.000  0.000  0.000  0.010
   15  0.000  0.005  0.002  0.005  0.000  0.000  0.000  0.000  0.000  0.000  0.000  0.000  0.000  0.000  0.000  0.000  0.013
   16  0.000  0.011  0.000  0.001  0.000  0.000  0.000  0.000  0.000  0.000  0.000  0.000  0.000  0.000  0.000  0.000  0.012
   17  0.000  0.017  0.001  0.001  0.000  0.000  0.000  0.000  0.000  0.000  0.000  0.000  0.000  0.000  0.000  0.000  0.018
   18  0.000  0.010  0.006  0.001  0.000  0.000  0.000  0.000  0.000  0.000  0.000  0.000  0.000  0.000  0.000  0.000  0.016
   19  0.000  0.002  0.006  0.000  0.000  0.000  0.000  0.000  0.000  0.000  0.000  0.000  0.000  0.000  0.000  0.000  0.008
   20  0.000  0.003  0.008  0.000  0.000  0.000  0.000  0.000  0.000  0.000  0.000  0.000  0.000  0.000  0.000  0.000  0.011
   21  0.000  0.017  0.005  0.001  0.000  0.000  0.000  0.000  0.000  0.000  0.000  0.000  0.000  0.000  0.000  0.000  0.023
   22  0.000  0.030  0.002  0.000  0.000  0.000  0.000  0.000  0.000  0.000  0.000  0.000  0.000  0.000  0.000  0.000  0.031
   23  0.000  0.012  0.005  0.000  0.000  0.000  0.000  0.000  0.000  0.000  0.000  0.000  0.000  0.000  0.000  0.000  0.018
   24  0.000  0.000  0.002  0.000  0.000  0.000  0.000  0.000  0.000  0.000  0.000  0.000  0.000  0.000  0.000  0.000  0.002
   25  0.000  0.021  0.007  0.000  0.000  0.000  0.000  0.000  0.000  0.000  0.000  0.000  0.000  0.000  0.000  0.000  0.029
   26  0.000  0.013  0.009  0.000  0.000  0.000  0.000  0.000  0.000  0.000  0.000  0.000  0.000  0.000  0.000  0.000  0.022
   27  0.000  0.001  0.001  0.000  0.000  0.000  0.000  0.000  0.000  0.000  0.000  0.000  0.000  0.000  0.000  0.000  0.002
   28  0.000  0.000  0.001  0.002  0.000  0.000  0.000  0.000  0.000  0.000  0.000  0.000  0.000  0.000  0.000  0.000  0.003
   29  0.000  0.007  0.040  0.000  0.000  0.000  0.000  0.000  0.000  0.000  0.000  0.000  0.000  0.000  0.000  0.000  0.047
   30  0.000  0.002  0.010  0.001  0.000  0.000  0.000  0.000  0.000  0.000  0.000  0.000  0.000  0.000  0.000  0.000  0.013
   31  0.000  0.016  0.060  0.000  0.000  0.000  0.000  0.000  0.000  0.000  0.000  0.000  0.000  0.000  0.000  0.000  0.076
   32  0.000  0.003  0.012  0.000  0.000  0.000  0.000  0.000  0.000  0.000  0.000  0.000  0.000  0.000  0.000  0.000  0.016
   33  0.004  0.000  0.000  0.000  0.000  0.000  0.000  0.000  0.000  0.000  0.000  0.000  0.000  0.000  0.000  0.000  0.004
   34  0.011  0.000  0.001  0.000  0.000  0.000  0.000  0.000  0.000  0.000  0.000  0.000  0.000  0.000  0.000  0.000  0.012
   35  0.066  0.000  0.000  0.000  0.000  0.000  0.000  0.000  0.000  0.000  0.000  0.000  0.000  0.000  0.000  0.000  0.068
   36  0.027  0.000  0.000  0.000  0.000  0.000  0.000  0.000  0.000  0.000  0.000  0.000  0.000  0.000  0.000  0.000  0.027
   37  0.024  0.000  0.000  0.000  0.000  0.000  0.000  0.000  0.000  0.000  0.000  0.000  0.000  0.000  0.000  0.000  0.024
   38  0.033  0.001  0.000  0.000  0.000  0.000  0.000  0.000  0.000  0.000  0.000  0.000  0.000  0.000  0.000  0.000  0.035
   39  0.010  0.000  0.000  0.000  0.000  0.000  0.000  0.000  0.000  0.000  0.000  0.000  0.000  0.000  0.000  0.000  0.011
   40  0.003  0.000  0.000  0.000  0.000  0.000  0.000  0.000  0.000  0.000  0.000  0.000  0.000  0.000  0.000  0.000  0.004
   41  0.001  0.000  0.000  0.000  0.000  0.000  0.000  0.000  0.000  0.000  0.000  0.000  0.000  0.000  0.000  0.000  0.001
   42  0.001  0.000  0.000  0.000  0.000  0.000  0.000  0.000  0.000  0.000  0.000  0.000  0.000  0.000  0.000  0.000  0.002
   43  0.000  0.000  0.000  0.000  0.000  0.000  0.000  0.000  0.000  0.000  0.000  0.000  0.000  0.000  0.000  0.000  0.001
   44  0.002  0.000  0.000  0.000  0.000  0.000  0.000  0.000  0.000  0.000  0.000  0.000  0.000  0.000  0.000  0.000  0.002
   45  0.011  0.000  0.000  0.000  0.000  0.000  0.000  0.000  0.000  0.000  0.000  0.000  0.000  0.000  0.000  0.000  0.011
   46  0.003  0.001  0.000  0.000  0.000  0.000  0.000  0.000  0.000  0.000  0.000  0.000  0.000  0.000  0.000  0.000  0.003
   47  0.002  0.000  0.000  0.000  0.000  0.000  0.000  0.000  0.000  0.000  0.000  0.000  0.000  0.000  0.000  0.000  0.002
   48  0.005  0.000  0.000  0.000  0.000  0.000  0.000  0.000  0.000  0.000  0.000  0.000  0.000  0.000  0.000  0.000  0.005
tot    0.203  0.230  0.218  0.024  0.001  0.002  0.002  0.001  0.001  0.000  0.000  0.001  0.000  0.000  0.000  0.000  0.685
```

In LAK+U, on a 4×2×2 mesh, the highest filled level is at 0.4405 eV. The settings and the last cycles are below, and then, as a sample of VASP's projections, those of the highest filled band of spin up at the first k-point. The atoms are 4 Cl, 2 Sc, 2 Fe, 24 Br, 16 Tl, in that order.

```
ENCUT = 500
ISMEAR = 0
SIGMA = 0.03
ISPIN = 2
LDAU = True
LDAUL = -1 -1 2 -1 -1
LDAUU = 0.0 0.0 2.5 0.0 0.0
METAGGA = LAK
LORBIT = 1
RWIGS = 1.1 1.45 1.32 1.2 1.45

       N       E                     dE             d eps       ncg     rms          rms(c)
DAV:  20     0.125432428968E+04   -0.61341E-04   -0.56451E-04 16928   0.173E-01    0.358E-02
DAV:  21     0.125432429306E+04    0.33776E-05   -0.11978E-04 12304   0.100E-01
   1 F= 0.12543243E+04 E0= 0.12543243E+04  d E =-.108594E-17  mag=     9.9999

band   250 # energy    0.32623693 # occ.  1.00000000
ion      s     py     pz     px    dxy    dyz    dz2    dxz  x2-y2  fy3x2   fxyz   fyz2    fz3   fxz2   fzx2    fx3    tot
    1  0.000  0.001  0.001  0.001  0.000  0.000  0.000  0.000  0.000  0.000  0.000  0.000  0.000  0.000  0.000  0.000  0.002
    2  0.000  0.000  0.000  0.000  0.000  0.000  0.000  0.000  0.000  0.000  0.000  0.000  0.000  0.000  0.000  0.000  0.001
    3  0.000  0.005  0.002  0.000  0.000  0.000  0.000  0.000  0.000  0.000  0.000  0.000  0.000  0.000  0.000  0.000  0.007
    4  0.000  0.000  0.000  0.002  0.000  0.000  0.000  0.000  0.000  0.000  0.000  0.000  0.000  0.000  0.000  0.000  0.002
    5  0.000  0.000  0.000  0.000  0.000  0.000  0.000  0.000  0.000  0.000  0.000  0.000  0.000  0.000  0.000  0.000  0.000
    6  0.000  0.000  0.000  0.000  0.000  0.000  0.000  0.000  0.000  0.000  0.000  0.000  0.000  0.000  0.000  0.000  0.000
    7  0.000  0.000  0.000  0.000  0.000  0.000  0.000  0.000  0.000  0.000  0.000  0.000  0.000  0.000  0.000  0.000  0.001
    8  0.000  0.000  0.000  0.000  0.000  0.000  0.000  0.000  0.000  0.000  0.000  0.000  0.000  0.000  0.000  0.000  0.001
    9  0.000  0.026  0.003  0.000  0.000  0.000  0.000  0.000  0.000  0.000  0.000  0.000  0.000  0.000  0.000  0.000  0.030
   10  0.000  0.000  0.006  0.003  0.000  0.000  0.000  0.000  0.000  0.000  0.000  0.000  0.000  0.000  0.000  0.000  0.009
   11  0.000  0.017  0.016  0.003  0.000  0.000  0.000  0.000  0.000  0.000  0.000  0.000  0.000  0.000  0.000  0.000  0.036
   12  0.000  0.000  0.001  0.000  0.000  0.000  0.000  0.000  0.000  0.000  0.000  0.000  0.000  0.000  0.000  0.000  0.002
   13  0.000  0.002  0.003  0.000  0.000  0.000  0.000  0.000  0.000  0.000  0.000  0.000  0.000  0.000  0.000  0.000  0.006
   14  0.000  0.003  0.007  0.001  0.000  0.000  0.000  0.000  0.000  0.000  0.000  0.000  0.000  0.000  0.000  0.000  0.011
   15  0.000  0.005  0.003  0.005  0.000  0.000  0.000  0.000  0.000  0.000  0.000  0.000  0.000  0.000  0.000  0.000  0.013
   16  0.000  0.010  0.000  0.001  0.000  0.000  0.000  0.000  0.000  0.000  0.000  0.000  0.000  0.000  0.000  0.000  0.011
   17  0.000  0.015  0.000  0.001  0.000  0.000  0.000  0.000  0.000  0.000  0.000  0.000  0.000  0.000  0.000  0.000  0.016
   18  0.000  0.009  0.006  0.001  0.000  0.000  0.000  0.000  0.000  0.000  0.000  0.000  0.000  0.000  0.000  0.000  0.016
   19  0.000  0.002  0.006  0.000  0.000  0.000  0.000  0.000  0.000  0.000  0.000  0.000  0.000  0.000  0.000  0.000  0.008
   20  0.000  0.003  0.008  0.000  0.000  0.000  0.000  0.000  0.000  0.000  0.000  0.000  0.000  0.000  0.000  0.000  0.011
   21  0.000  0.016  0.005  0.000  0.000  0.000  0.000  0.000  0.000  0.000  0.000  0.000  0.000  0.000  0.000  0.000  0.022
   22  0.000  0.028  0.002  0.000  0.000  0.000  0.000  0.000  0.000  0.000  0.000  0.000  0.000  0.000  0.000  0.000  0.029
   23  0.000  0.011  0.005  0.000  0.000  0.000  0.000  0.000  0.000  0.000  0.000  0.000  0.000  0.000  0.000  0.000  0.017
   24  0.000  0.000  0.002  0.000  0.000  0.000  0.000  0.000  0.000  0.000  0.000  0.000  0.000  0.000  0.000  0.000  0.002
   25  0.000  0.020  0.007  0.001  0.000  0.000  0.000  0.000  0.000  0.000  0.000  0.000  0.000  0.000  0.000  0.000  0.027
   26  0.000  0.013  0.009  0.000  0.000  0.000  0.000  0.000  0.000  0.000  0.000  0.000  0.000  0.000  0.000  0.000  0.021
   27  0.000  0.001  0.001  0.000  0.000  0.000  0.000  0.000  0.000  0.000  0.000  0.000  0.000  0.000  0.000  0.000  0.003
   28  0.000  0.000  0.001  0.002  0.000  0.000  0.000  0.000  0.000  0.000  0.000  0.000  0.000  0.000  0.000  0.000  0.003
   29  0.000  0.006  0.044  0.000  0.000  0.000  0.000  0.000  0.000  0.000  0.000  0.000  0.000  0.000  0.000  0.000  0.050
   30  0.000  0.002  0.011  0.001  0.000  0.000  0.000  0.000  0.000  0.000  0.000  0.000  0.000  0.000  0.000  0.000  0.013
   31  0.000  0.016  0.065  0.000  0.000  0.000  0.000  0.000  0.000  0.000  0.000  0.000  0.000  0.000  0.000  0.000  0.081
   32  0.000  0.003  0.013  0.000  0.000  0.000  0.000  0.000  0.000  0.000  0.000  0.000  0.000  0.000  0.000  0.000  0.016
   33  0.004  0.000  0.000  0.000  0.000  0.000  0.000  0.000  0.000  0.000  0.000  0.000  0.000  0.000  0.000  0.000  0.005
   34  0.012  0.000  0.001  0.000  0.000  0.000  0.000  0.000  0.000  0.000  0.000  0.000  0.000  0.000  0.000  0.000  0.013
   35  0.066  0.000  0.000  0.000  0.000  0.000  0.000  0.000  0.000  0.000  0.000  0.000  0.000  0.000  0.000  0.000  0.067
   36  0.026  0.000  0.000  0.000  0.000  0.000  0.000  0.000  0.000  0.000  0.000  0.000  0.000  0.000  0.000  0.000  0.027
   37  0.023  0.000  0.000  0.000  0.000  0.000  0.000  0.000  0.000  0.000  0.000  0.000  0.000  0.000  0.000  0.000  0.024
   38  0.033  0.001  0.000  0.000  0.000  0.000  0.000  0.000  0.000  0.000  0.000  0.000  0.000  0.000  0.000  0.000  0.034
   39  0.012  0.000  0.000  0.000  0.000  0.000  0.000  0.000  0.000  0.000  0.000  0.000  0.000  0.000  0.000  0.000  0.013
   40  0.004  0.000  0.000  0.000  0.000  0.000  0.000  0.000  0.000  0.000  0.000  0.000  0.000  0.000  0.000  0.000  0.004
   41  0.001  0.000  0.000  0.000  0.000  0.000  0.000  0.000  0.000  0.000  0.000  0.000  0.000  0.000  0.000  0.000  0.001
   42  0.001  0.000  0.000  0.000  0.000  0.000  0.000  0.000  0.000  0.000  0.000  0.000  0.000  0.000  0.000  0.000  0.001
   43  0.000  0.000  0.000  0.000  0.000  0.000  0.000  0.000  0.000  0.000  0.000  0.000  0.000  0.000  0.000  0.000  0.000
   44  0.001  0.000  0.000  0.000  0.000  0.000  0.000  0.000  0.000  0.000  0.000  0.000  0.000  0.000  0.000  0.000  0.002
   45  0.011  0.000  0.000  0.000  0.000  0.000  0.000  0.000  0.000  0.000  0.000  0.000  0.000  0.000  0.000  0.000  0.011
   46  0.002  0.000  0.000  0.000  0.000  0.000  0.000  0.000  0.000  0.000  0.000  0.000  0.000  0.000  0.000  0.000  0.003
   47  0.001  0.000  0.000  0.000  0.000  0.000  0.000  0.000  0.000  0.000  0.000  0.000  0.000  0.000  0.000  0.000  0.002
   48  0.004  0.000  0.000  0.000  0.000  0.000  0.000  0.000  0.000  0.000  0.000  0.000  0.000  0.000  0.000  0.000  0.005
tot    0.203  0.218  0.229  0.024  0.001  0.002  0.002  0.001  0.001  0.000  0.000  0.001  0.000  0.000  0.000  0.000  0.682
```

The filled states of r²SCAN+U, per eV and atom, summed from VASP's projections with a Gaussian of standard deviation 0.15 eV, and the two spectra in barns per eV and atom, are below. Rows with next to no filled states are left out.

| Binding energy (eV) | Cl s | Cl p | Sc s | Sc p | Sc d | Fe s | Fe p | Fe d | Br s | Br p | Tl s | Tl p | Tl d | At 1.5 keV | At 6 keV |
| --- | --- | --- | --- | --- | --- | --- | --- | --- | --- | --- | --- | --- | --- | --- | --- |
| -0.2 | 0.000 | 0.000 | 0.000 | 0.000 | 0.000 | 0.000 | 0.000 | 0.000 | 0.000 | 0.007 | 0.003 | 0.000 | 0.000 | 65.3 | 2.46 |
| 0.0 | 0.000 | 0.003 | 0.000 | 0.000 | 0.000 | 0.000 | 0.000 | 0.001 | 0.000 | 0.077 | 0.034 | 0.001 | 0.001 | 197 | 7.35 |
| 0.2 | 0.000 | 0.012 | 0.000 | 0.000 | 0.002 | 0.000 | 0.000 | 0.004 | 0.000 | 0.254 | 0.105 | 0.003 | 0.002 | 392 | 14.3 |
| 0.4 | 0.000 | 0.018 | 0.000 | 0.000 | 0.003 | 0.000 | 0.000 | 0.007 | 0.001 | 0.379 | 0.129 | 0.005 | 0.003 | 573 | 19.9 |
| 0.6 | 0.000 | 0.018 | 0.000 | 0.000 | 0.003 | 0.000 | 0.001 | 0.010 | 0.001 | 0.452 | 0.094 | 0.005 | 0.003 | 722 | 23.5 |
| 0.8 | 0.000 | 0.027 | 0.000 | 0.001 | 0.003 | 0.000 | 0.001 | 0.013 | 0.001 | 0.623 | 0.067 | 0.006 | 0.005 | 871 | 26.8 |
| 1.0 | 0.000 | 0.045 | 0.000 | 0.001 | 0.004 | 0.000 | 0.001 | 0.012 | 0.001 | 0.744 | 0.057 | 0.010 | 0.007 | 984 | 29.3 |
| 1.2 | 0.000 | 0.066 | 0.000 | 0.002 | 0.005 | 0.000 | 0.002 | 0.011 | 0.001 | 0.742 | 0.051 | 0.013 | 0.007 | 1000 | 29.3 |
| 1.4 | 0.000 | 0.086 | 0.000 | 0.002 | 0.006 | 0.000 | 0.002 | 0.009 | 0.001 | 0.648 | 0.044 | 0.015 | 0.007 | 916 | 26.6 |
| 1.6 | 0.000 | 0.103 | 0.000 | 0.002 | 0.006 | 0.000 | 0.002 | 0.008 | 0.001 | 0.501 | 0.037 | 0.014 | 0.006 | 778 | 22.5 |
| 1.8 | 0.000 | 0.106 | 0.000 | 0.002 | 0.008 | 0.000 | 0.002 | 0.008 | 0.001 | 0.394 | 0.032 | 0.013 | 0.005 | 653 | 18.9 |
| 2.0 | 0.000 | 0.092 | 0.000 | 0.003 | 0.012 | 0.000 | 0.002 | 0.010 | 0.002 | 0.340 | 0.031 | 0.013 | 0.004 | 582 | 16.9 |
| 2.2 | 0.000 | 0.084 | 0.000 | 0.004 | 0.022 | 0.000 | 0.002 | 0.015 | 0.002 | 0.348 | 0.034 | 0.013 | 0.004 | 571 | 16.5 |
| 2.4 | 0.000 | 0.085 | 0.000 | 0.006 | 0.029 | 0.000 | 0.003 | 0.028 | 0.002 | 0.384 | 0.032 | 0.013 | 0.004 | 585 | 16.7 |
| 2.6 | 0.000 | 0.098 | 0.001 | 0.007 | 0.024 | 0.000 | 0.004 | 0.036 | 0.003 | 0.379 | 0.025 | 0.014 | 0.004 | 581 | 16.3 |
| 2.8 | 0.000 | 0.122 | 0.001 | 0.007 | 0.019 | 0.000 | 0.007 | 0.026 | 0.003 | 0.334 | 0.019 | 0.014 | 0.004 | 543 | 15 |
| 3.0 | 0.000 | 0.127 | 0.002 | 0.006 | 0.014 | 0.000 | 0.011 | 0.014 | 0.003 | 0.291 | 0.016 | 0.012 | 0.003 | 470 | 12.9 |
| 3.2 | 0.001 | 0.090 | 0.005 | 0.003 | 0.007 | 0.000 | 0.012 | 0.007 | 0.003 | 0.223 | 0.014 | 0.008 | 0.002 | 361 | 10.1 |
| 3.4 | 0.001 | 0.055 | 0.009 | 0.001 | 0.002 | 0.000 | 0.006 | 0.003 | 0.003 | 0.117 | 0.013 | 0.004 | 0.001 | 236 | 6.93 |
| 3.6 | 0.001 | 0.031 | 0.007 | 0.000 | 0.001 | 0.001 | 0.001 | 0.001 | 0.002 | 0.039 | 0.014 | 0.001 | 0.000 | 149 | 5.25 |
| 3.8 | 0.000 | 0.013 | 0.002 | 0.000 | 0.001 | 0.004 | 0.000 | 0.001 | 0.003 | 0.030 | 0.048 | 0.001 | 0.000 | 142 | 6.6 |
| 4.0 | 0.001 | 0.018 | 0.001 | 0.000 | 0.001 | 0.010 | 0.001 | 0.001 | 0.006 | 0.063 | 0.117 | 0.001 | 0.001 | 197 | 10.3 |
| 4.2 | 0.001 | 0.021 | 0.001 | 0.000 | 0.001 | 0.010 | 0.001 | 0.002 | 0.006 | 0.081 | 0.170 | 0.002 | 0.001 | 259 | 14.1 |
| 4.4 | 0.001 | 0.018 | 0.001 | 0.000 | 0.001 | 0.006 | 0.001 | 0.003 | 0.006 | 0.081 | 0.204 | 0.001 | 0.001 | 303 | 16.9 |
| 4.6 | 0.001 | 0.020 | 0.001 | 0.000 | 0.001 | 0.005 | 0.000 | 0.004 | 0.006 | 0.089 | 0.243 | 0.001 | 0.001 | 327 | 18.5 |
| 4.8 | 0.001 | 0.020 | 0.001 | 0.000 | 0.001 | 0.007 | 0.000 | 0.005 | 0.005 | 0.096 | 0.252 | 0.001 | 0.001 | 310 | 17.6 |
| 5.0 | 0.000 | 0.014 | 0.000 | 0.000 | 0.001 | 0.007 | 0.000 | 0.003 | 0.003 | 0.071 | 0.176 | 0.001 | 0.001 | 230 | 12.9 |
| 5.2 | 0.000 | 0.004 | 0.000 | 0.000 | 0.000 | 0.003 | 0.000 | 0.001 | 0.001 | 0.024 | 0.054 | 0.000 | 0.000 | 120 | 6.69 |
| 5.4 | 0.000 | 0.000 | 0.000 | 0.000 | 0.000 | 0.000 | 0.000 | 0.000 | 0.000 | 0.002 | 0.005 | 0.000 | 0.000 | 40.2 | 2.23 |
| 6.2 | 0.000 | 0.000 | 0.000 | 0.000 | 0.000 | 0.000 | 0.000 | 0.008 | 0.000 | 0.000 | 0.000 | 0.000 | 0.000 | 28.6 | 0.214 |
| 6.4 | 0.000 | 0.000 | 0.000 | 0.000 | 0.000 | 0.000 | 0.000 | 0.136 | 0.001 | 0.005 | 0.000 | 0.000 | 0.000 | 80.5 | 0.597 |
| 6.6 | 0.000 | 0.002 | 0.000 | 0.000 | 0.000 | 0.000 | 0.000 | 0.456 | 0.002 | 0.014 | 0.001 | 0.000 | 0.000 | 124 | 0.91 |
| 6.8 | 0.000 | 0.002 | 0.000 | 0.000 | 0.000 | 0.000 | 0.000 | 0.286 | 0.001 | 0.008 | 0.001 | 0.000 | 0.000 | 105 | 0.761 |
| 7.0 | 0.000 | 0.000 | 0.000 | 0.000 | 0.000 | 0.000 | 0.000 | 0.034 | 0.000 | 0.001 | 0.000 | 0.000 | 0.000 | 48.5 | 0.35 |
| 7.2 | 0.000 | 0.000 | 0.000 | 0.000 | 0.000 | 0.000 | 0.000 | 0.001 | 0.000 | 0.000 | 0.000 | 0.000 | 0.000 | 12.3 | 0.0882 |
| 9.2 | 0.000 | 0.000 | 0.000 | 0.000 | 0.000 | 0.000 | 0.000 | 0.000 | 0.000 | 0.000 | 0.000 | 0.000 | 0.001 | 306 | 11.9 |
| 9.4 | 0.000 | 0.000 | 0.000 | 0.000 | 0.000 | 0.000 | 0.000 | 0.000 | 0.000 | 0.000 | 0.000 | 0.000 | 0.049 | 1770 | 68.8 |
| 9.6 | 0.000 | 0.000 | 0.000 | 0.000 | 0.000 | 0.000 | 0.000 | 0.000 | 0.002 | 0.000 | 0.000 | 0.000 | 0.892 | 6050 | 235 |
| 9.8 | 0.001 | 0.000 | 0.000 | 0.000 | 0.000 | 0.000 | 0.000 | 0.000 | 0.007 | 0.002 | 0.000 | 0.000 | 4.108 | 12400 | 481 |
| 10.0 | 0.001 | 0.000 | 0.000 | 0.000 | 0.000 | 0.000 | 0.000 | 0.000 | 0.008 | 0.003 | 0.000 | 0.000 | 6.419 | 15500 | 600 |
| 10.2 | 0.000 | 0.000 | 0.000 | 0.000 | 0.000 | 0.000 | 0.000 | 0.000 | 0.004 | 0.002 | 0.000 | 0.000 | 3.745 | 11800 | 456 |
| 10.4 | 0.000 | 0.000 | 0.000 | 0.000 | 0.000 | 0.000 | 0.000 | 0.000 | 0.001 | 0.000 | 0.000 | 0.000 | 0.607 | 5340 | 207 |
| 10.6 | 0.000 | 0.000 | 0.000 | 0.000 | 0.000 | 0.000 | 0.000 | 0.000 | 0.000 | 0.000 | 0.000 | 0.000 | 0.021 | 1420 | 55.2 |
| 13.2 | 0.000 | 0.000 | 0.000 | 0.000 | 0.000 | 0.000 | 0.000 | 0.000 | 0.014 | 0.000 | 0.000 | 0.000 | 0.000 | 87.3 | 5.22 |
| 13.4 | 0.000 | 0.000 | 0.000 | 0.000 | 0.000 | 0.000 | 0.000 | 0.000 | 0.134 | 0.000 | 0.000 | 0.000 | 0.002 | 235 | 14 |
| 13.6 | 0.000 | 0.000 | 0.000 | 0.000 | 0.000 | 0.000 | 0.000 | 0.000 | 0.300 | 0.000 | 0.001 | 0.000 | 0.004 | 454 | 27.1 |
| 13.8 | 0.001 | 0.000 | 0.000 | 0.000 | 0.001 | 0.000 | 0.000 | 0.001 | 0.391 | 0.000 | 0.001 | 0.000 | 0.003 | 765 | 45.7 |
| 14.0 | 0.007 | 0.000 | 0.000 | 0.002 | 0.002 | 0.000 | 0.001 | 0.003 | 0.897 | 0.000 | 0.001 | 0.000 | 0.003 | 1110 | 66.3 |
| 14.2 | 0.021 | 0.000 | 0.000 | 0.003 | 0.002 | 0.000 | 0.002 | 0.003 | 1.013 | 0.000 | 0.001 | 0.000 | 0.003 | 1220 | 71.6 |
| 14.4 | 0.095 | 0.000 | 0.001 | 0.001 | 0.001 | 0.001 | 0.002 | 0.001 | 0.543 | 0.000 | 0.001 | 0.000 | 0.002 | 999 | 56.4 |
| 14.6 | 0.198 | 0.000 | 0.001 | 0.002 | 0.001 | 0.002 | 0.001 | 0.001 | 0.244 | 0.000 | 0.001 | 0.000 | 0.001 | 689 | 36.1 |
| 14.8 | 0.175 | 0.000 | 0.001 | 0.001 | 0.001 | 0.002 | 0.000 | 0.000 | 0.106 | 0.000 | 0.001 | 0.000 | 0.001 | 431 | 20.7 |
| 15.0 | 0.095 | 0.000 | 0.001 | 0.000 | 0.000 | 0.001 | 0.000 | 0.000 | 0.035 | 0.000 | 0.000 | 0.000 | 0.000 | 227 | 10.3 |
| 15.2 | 0.019 | 0.000 | 0.000 | 0.000 | 0.000 | 0.000 | 0.000 | 0.000 | 0.006 | 0.000 | 0.000 | 0.000 | 0.000 | 89.2 | 3.88 |
| 15.4 | 0.001 | 0.000 | 0.000 | 0.000 | 0.000 | 0.000 | 0.000 | 0.000 | 0.000 | 0.000 | 0.000 | 0.000 | 0.000 | 23.4 | 0.995 |
| 28.6 | 0.000 | 0.000 | 0.000 | 0.024 | 0.000 | 0.000 | 0.000 | 0.000 | 0.000 | 0.000 | 0.000 | 0.000 | 0.000 | 172 | 2.28 |
| 28.8 | 0.000 | 0.000 | 0.000 | 0.294 | 0.000 | 0.000 | 0.000 | 0.000 | 0.000 | 0.000 | 0.000 | 0.000 | 0.000 | 415 | 5.49 |
| 29.0 | 0.000 | 0.000 | 0.000 | 0.630 | 0.000 | 0.000 | 0.000 | 0.000 | 0.000 | 0.000 | 0.000 | 0.000 | 0.000 | 542 | 7.18 |
| 29.2 | 0.000 | 0.000 | 0.000 | 0.237 | 0.000 | 0.000 | 0.000 | 0.000 | 0.000 | 0.000 | 0.000 | 0.000 | 0.000 | 384 | 5.09 |
| 29.4 | 0.000 | 0.000 | 0.000 | 0.016 | 0.000 | 0.000 | 0.000 | 0.000 | 0.000 | 0.000 | 0.000 | 0.000 | 0.000 | 148 | 1.96 |

The peaks at 1.5 keV are below. A peak's place in LAK is the energy that has the same share of the electrons above it.

| Phase | Binding energy (eV) | In LAK (eV) | Height (b/eV per atom) | Made of |
| --- | --- | --- | --- | --- |
| F1-833 | 1.1 ± <0.1 | 1.1 | 1010 | Br p 89% |
| F1-833 | 4.6 ± <0.1 | 4.6 | 327 | Tl s 56%, Br p 34% |
| F1-833 | 6.6 ± 0.3 | 6.9 | 124 | Fe d 88% |
| F1-833 | 10.0 ± <0.1 | 10.0 | 15500 | Tl d 100% |
| F1-833 | 14.2 ± <0.1 | 14.2 | 1220 | Br s 93% |
| F1-833 | 29.0 ± 0.4 | 29.4 | 542 | Sc p 100% |

### TlBr, a competing phase

In r²SCAN, on a 7×7×7 mesh, the highest filled level is at 0.5821 eV. The settings and the last cycles are below, and then, as a sample of VASP's projections, those of the highest filled band at the first k-point. The atoms are 1 Br, 1 Tl, in that order.

```
ENCUT = 500
ISMEAR = 0
SIGMA = 0.03
METAGGA = R2SCAN
LORBIT = 1
RWIGS = 1.2 1.45

       N       E                     dE             d eps       ncg     rms          rms(c)
DAV:   5    -0.682928489026E+02   -0.20406E-04   -0.43780E-05  1080   0.611E-02    0.472E-03
DAV:   6    -0.682928506336E+02   -0.17310E-05   -0.77287E-07   952   0.857E-03
   1 F= -.68292851E+02 E0= -.68292851E+02  d E =-.828352E-29

band    11 # energy   -0.70575881 # occ.  2.00000000
ion      s     py     pz     px    dxy    dyz    dz2    dxz  x2-y2  fy3x2   fxyz   fyz2    fz3   fxz2   fzx2    fx3    tot
    1  0.000  0.239  0.222  0.092  0.000  0.000  0.000  0.000  0.000  0.000  0.000  0.000  0.000  0.000  0.000  0.000  0.553
    2  0.000  0.010  0.009  0.004  0.000  0.000  0.000  0.000  0.000  0.001  0.000  0.000  0.001  0.000  0.000  0.000  0.026
tot    0.000  0.249  0.231  0.096  0.000  0.000  0.000  0.000  0.000  0.001  0.000  0.000  0.001  0.000  0.000  0.000  0.578
```

In LAK, on a 7×7×7 mesh, the highest filled level is at 0.6968 eV. The settings and the last cycles are below, and then, as a sample of VASP's projections, those of the highest filled band at the first k-point. The atoms are 1 Br, 1 Tl, in that order.

```
ENCUT = 500
ISMEAR = 0
SIGMA = 0.03
METAGGA = LAK
LORBIT = 1
RWIGS = 1.2 1.45

       N       E                     dE             d eps       ncg     rms          rms(c)
DAV:   6     0.711619539100E+02   -0.69661E-05   -0.94564E-06  1344   0.275E-02    0.488E-03
DAV:   7     0.711619544607E+02    0.55061E-06   -0.37168E-06  1184   0.222E-02
   1 F= 0.71161954E+02 E0= 0.71161954E+02  d E =-.326962E-63

band    11 # energy   -0.55802810 # occ.  2.00000000
ion      s     py     pz     px    dxy    dyz    dz2    dxz  x2-y2  fy3x2   fxyz   fyz2    fz3   fxz2   fzx2    fx3    tot
    1  0.000  0.049  0.028  0.476  0.000  0.000  0.000  0.000  0.000  0.000  0.000  0.000  0.000  0.000  0.000  0.000  0.554
    2  0.000  0.002  0.001  0.019  0.000  0.000  0.000  0.000  0.000  0.000  0.000  0.000  0.000  0.001  0.000  0.001  0.024
tot    0.000  0.051  0.030  0.495  0.000  0.000  0.000  0.000  0.000  0.000  0.000  0.000  0.000  0.001  0.000  0.001  0.578
```

The filled states of r²SCAN, per eV and atom, summed from VASP's projections with a Gaussian of standard deviation 0.15 eV, and the two spectra in barns per eV and atom, are below. Rows with next to no filled states are left out.

| Binding energy (eV) | Br s | Br p | Tl s | Tl p | Tl d | At 1.5 keV | At 6 keV |
| --- | --- | --- | --- | --- | --- | --- | --- |
| -0.4 | 0.000 | 0.001 | 0.000 | 0.000 | 0.000 | 22.7 | 0.871 |
| -0.2 | 0.000 | 0.016 | 0.008 | 0.000 | 0.000 | 98.9 | 3.76 |
| 0.0 | 0.001 | 0.129 | 0.053 | 0.001 | 0.001 | 266 | 10 |
| 0.2 | 0.001 | 0.348 | 0.138 | 0.003 | 0.002 | 468 | 17.4 |
| 0.4 | 0.001 | 0.385 | 0.153 | 0.005 | 0.002 | 613 | 21.9 |
| 0.6 | 0.001 | 0.448 | 0.087 | 0.006 | 0.003 | 750 | 24.7 |
| 0.8 | 0.001 | 0.679 | 0.039 | 0.006 | 0.008 | 958 | 29.9 |
| 1.0 | 0.001 | 0.929 | 0.090 | 0.016 | 0.013 | 1160 | 36.1 |
| 1.2 | 0.001 | 0.903 | 0.146 | 0.023 | 0.013 | 1170 | 37.4 |
| 1.4 | 0.002 | 0.643 | 0.081 | 0.021 | 0.011 | 1020 | 32.6 |
| 1.6 | 0.003 | 0.618 | 0.027 | 0.025 | 0.012 | 861 | 26.9 |
| 1.8 | 0.002 | 0.475 | 0.032 | 0.022 | 0.010 | 752 | 23.7 |
| 2.0 | 0.001 | 0.428 | 0.065 | 0.023 | 0.011 | 720 | 23.3 |
| 2.2 | 0.002 | 0.570 | 0.064 | 0.044 | 0.010 | 697 | 22.7 |
| 2.4 | 0.002 | 0.430 | 0.024 | 0.036 | 0.007 | 550 | 17.7 |
| 2.6 | 0.000 | 0.144 | 0.008 | 0.013 | 0.002 | 333 | 10.9 |
| 2.8 | 0.000 | 0.110 | 0.030 | 0.012 | 0.001 | 184 | 6.48 |
| 3.0 | 0.000 | 0.046 | 0.029 | 0.005 | 0.000 | 105 | 4.33 |
| 3.2 | 0.000 | 0.008 | 0.021 | 0.001 | 0.000 | 70.7 | 3.74 |
| 3.4 | 0.000 | 0.016 | 0.079 | 0.002 | 0.001 | 73.3 | 4.59 |
| 3.6 | 0.000 | 0.014 | 0.072 | 0.002 | 0.001 | 88.4 | 5.7 |
| 3.8 | 0.000 | 0.017 | 0.076 | 0.002 | 0.001 | 116 | 7.41 |
| 4.0 | 0.000 | 0.039 | 0.163 | 0.004 | 0.002 | 151 | 9.56 |
| 4.2 | 0.001 | 0.035 | 0.136 | 0.004 | 0.001 | 173 | 10.9 |
| 4.4 | 0.002 | 0.028 | 0.112 | 0.002 | 0.001 | 227 | 14.3 |
| 4.6 | 0.009 | 0.075 | 0.307 | 0.005 | 0.003 | 340 | 21.5 |
| 4.8 | 0.017 | 0.098 | 0.433 | 0.005 | 0.004 | 418 | 26.6 |
| 5.0 | 0.014 | 0.079 | 0.341 | 0.002 | 0.004 | 387 | 24.4 |
| 5.2 | 0.006 | 0.061 | 0.226 | 0.001 | 0.004 | 279 | 17.4 |
| 5.4 | 0.001 | 0.032 | 0.106 | 0.001 | 0.002 | 159 | 9.75 |
| 5.6 | 0.000 | 0.009 | 0.027 | 0.000 | 0.001 | 67.4 | 4.08 |
| 5.8 | 0.000 | 0.001 | 0.003 | 0.000 | 0.000 | 19.9 | 1.19 |
| 9.6 | 0.000 | 0.000 | 0.000 | 0.000 | 0.007 | 1670 | 64.7 |
| 9.8 | 0.001 | 0.000 | 0.000 | 0.000 | 0.440 | 7490 | 290 |
| 10.0 | 0.011 | 0.003 | 0.000 | 0.000 | 5.200 | 18500 | 718 |
| 10.2 | 0.021 | 0.007 | 0.001 | 0.000 | 11.967 | 25300 | 979 |
| 10.4 | 0.007 | 0.004 | 0.001 | 0.000 | 5.593 | 19000 | 738 |
| 10.6 | 0.000 | 0.000 | 0.000 | 0.000 | 0.551 | 7960 | 309 |
| 10.8 | 0.000 | 0.000 | 0.000 | 0.000 | 0.011 | 1850 | 71.6 |
| 13.2 | 0.001 | 0.000 | 0.000 | 0.000 | 0.000 | 77 | 4.61 |
| 13.4 | 0.052 | 0.000 | 0.000 | 0.000 | 0.001 | 354 | 21.2 |
| 13.6 | 0.509 | 0.000 | 0.000 | 0.000 | 0.006 | 954 | 57.1 |
| 13.8 | 1.454 | 0.000 | 0.002 | 0.002 | 0.015 | 1520 | 90.9 |
| 14.0 | 1.264 | 0.000 | 0.004 | 0.002 | 0.009 | 1430 | 85.8 |
| 14.2 | 0.360 | 0.000 | 0.002 | 0.001 | 0.001 | 805 | 48.3 |
| 14.4 | 0.035 | 0.000 | 0.000 | 0.000 | 0.000 | 271 | 16.3 |
| 14.6 | 0.001 | 0.000 | 0.000 | 0.000 | 0.000 | 55 | 3.31 |

The peaks at 1.5 keV are below. A peak's place in LAK is the energy that has the same share of the electrons above it.

| Phase | Binding energy (eV) | In LAK (eV) | Height (b/eV per atom) | Made of |
| --- | --- | --- | --- | --- |
| TlBr | 1.1 ± <0.1 | 1.1 | 1190 | Br p 88% |
| TlBr | 4.8 ± 0.1 | 4.7 | 418 | Tl s 68%, Br p 24% |
| TlBr | 10.2 ± 0.1 | 10.3 | 25300 | Tl d 100% |
| TlBr | 13.9 ± <0.1 | 13.9 | 1570 | Br s 98% |

### ScTl3Br6, a competing phase

In r²SCAN, on a 4×3×3 mesh, the highest filled level is at 0.2571 eV. The settings and the last cycles are below, and then, as a sample of VASP's projections, those of the highest filled band at the first k-point. The atoms are 2 Sc, 12 Br, 6 Tl, in that order.

```
ENCUT = 500
ISMEAR = 0
SIGMA = 0.03
METAGGA = R2SCAN
LORBIT = 1
RWIGS = 1.45 1.2 1.45

       N       E                     dE             d eps       ncg     rms          rms(c)
DAV:   6    -0.533271531512E+03   -0.43396E-04   -0.58572E-04  3216   0.156E-01    0.243E-02
DAV:   7    -0.533271521633E+03    0.98788E-05   -0.10453E-04  2244   0.675E-02
   1 F= -.53327152E+03 E0= -.53327152E+03  d E =-.467829E-71

band    98 # energy   -0.11305170 # occ.  2.00000000
ion      s     py     pz     px    dxy    dyz    dz2    dxz  x2-y2  fy3x2   fxyz   fyz2    fz3   fxz2   fzx2    fx3    tot
    1  0.000  0.000  0.000  0.000  0.000  0.001  0.000  0.003  0.000  0.000  0.000  0.000  0.000  0.000  0.000  0.000  0.004
    2  0.000  0.000  0.000  0.000  0.000  0.000  0.000  0.000  0.000  0.000  0.000  0.000  0.000  0.000  0.000  0.000  0.000
    3  0.000  0.001  0.011  0.038  0.000  0.000  0.000  0.000  0.000  0.000  0.000  0.000  0.000  0.000  0.000  0.000  0.050
    4  0.000  0.001  0.011  0.038  0.000  0.000  0.000  0.000  0.000  0.000  0.000  0.000  0.000  0.000  0.000  0.000  0.050
    5  0.000  0.003  0.038  0.031  0.000  0.000  0.000  0.000  0.000  0.000  0.000  0.000  0.000  0.000  0.000  0.000  0.073
    6  0.000  0.003  0.038  0.031  0.000  0.000  0.000  0.000  0.000  0.000  0.000  0.000  0.000  0.000  0.000  0.000  0.073
    7  0.000  0.001  0.011  0.038  0.000  0.000  0.000  0.000  0.000  0.000  0.000  0.000  0.000  0.000  0.000  0.000  0.050
    8  0.000  0.001  0.011  0.038  0.000  0.000  0.000  0.000  0.000  0.000  0.000  0.000  0.000  0.000  0.000  0.000  0.050
    9  0.000  0.003  0.038  0.031  0.000  0.000  0.000  0.000  0.000  0.000  0.000  0.000  0.000  0.000  0.000  0.000  0.073
   10  0.000  0.003  0.038  0.031  0.000  0.000  0.000  0.000  0.000  0.000  0.000  0.000  0.000  0.000  0.000  0.000  0.073
   11  0.000  0.000  0.066  0.000  0.000  0.000  0.000  0.000  0.000  0.000  0.000  0.000  0.000  0.000  0.000  0.000  0.066
   12  0.000  0.000  0.066  0.000  0.000  0.000  0.000  0.000  0.000  0.000  0.000  0.000  0.000  0.000  0.000  0.000  0.066
   13  0.000  0.000  0.003  0.000  0.000  0.000  0.000  0.000  0.000  0.000  0.000  0.000  0.000  0.000  0.000  0.000  0.003
   14  0.000  0.000  0.003  0.000  0.000  0.000  0.000  0.000  0.000  0.000  0.000  0.000  0.000  0.000  0.000  0.000  0.003
   15  0.000  0.000  0.000  0.000  0.000  0.000  0.000  0.002  0.000  0.000  0.000  0.000  0.000  0.000  0.000  0.000  0.002
   16  0.000  0.000  0.000  0.000  0.000  0.000  0.000  0.000  0.000  0.000  0.000  0.000  0.000  0.000  0.000  0.000  0.000
   17  0.000  0.000  0.000  0.000  0.000  0.000  0.000  0.001  0.000  0.000  0.000  0.000  0.000  0.000  0.000  0.000  0.001
   18  0.000  0.000  0.000  0.000  0.000  0.000  0.000  0.001  0.000  0.000  0.000  0.000  0.000  0.000  0.000  0.000  0.001
   19  0.000  0.000  0.000  0.000  0.000  0.000  0.000  0.000  0.000  0.000  0.000  0.000  0.000  0.000  0.000  0.000  0.001
   20  0.000  0.000  0.000  0.000  0.000  0.000  0.000  0.000  0.000  0.000  0.000  0.000  0.000  0.000  0.000  0.000  0.001
tot    0.000  0.019  0.333  0.276  0.000  0.001  0.000  0.007  0.000  0.000  0.000  0.000  0.000  0.000  0.000  0.000  0.637
```

In LAK, on a 4×3×3 mesh, the highest filled level is at 0.3327 eV. The settings and the last cycles are below, and then, as a sample of VASP's projections, those of the highest filled band at the first k-point. The atoms are 2 Sc, 12 Br, 6 Tl, in that order.

```
ENCUT = 500
ISMEAR = 0
SIGMA = 0.03
METAGGA = LAK
LORBIT = 1
RWIGS = 1.45 1.2 1.45

       N       E                     dE             d eps       ncg     rms          rms(c)
DAV:   7     0.508589413042E+03   -0.74646E-04   -0.10446E-03  2960   0.133E-01    0.296E-02
DAV:   8     0.508589419231E+03    0.61892E-05   -0.12241E-04  2504   0.749E-02
   1 F= 0.50858942E+03 E0= 0.50858942E+03  d E =-.281904E-12

band    98 # energy   -0.02955075 # occ.  2.00000000
ion      s     py     pz     px    dxy    dyz    dz2    dxz  x2-y2  fy3x2   fxyz   fyz2    fz3   fxz2   fzx2    fx3    tot
    1  0.000  0.000  0.000  0.000  0.000  0.001  0.000  0.002  0.000  0.000  0.000  0.000  0.000  0.000  0.000  0.000  0.003
    2  0.000  0.000  0.000  0.000  0.000  0.001  0.000  0.000  0.000  0.000  0.000  0.000  0.000  0.000  0.000  0.000  0.001
    3  0.000  0.007  0.015  0.032  0.000  0.000  0.000  0.000  0.000  0.000  0.000  0.000  0.000  0.000  0.000  0.000  0.054
    4  0.000  0.007  0.015  0.032  0.000  0.000  0.000  0.000  0.000  0.000  0.000  0.000  0.000  0.000  0.000  0.000  0.054
    5  0.000  0.010  0.034  0.025  0.000  0.000  0.000  0.000  0.000  0.000  0.000  0.000  0.000  0.000  0.000  0.000  0.069
    6  0.000  0.010  0.034  0.025  0.000  0.000  0.000  0.000  0.000  0.000  0.000  0.000  0.000  0.000  0.000  0.000  0.069
    7  0.000  0.007  0.015  0.032  0.000  0.000  0.000  0.000  0.000  0.000  0.000  0.000  0.000  0.000  0.000  0.000  0.054
    8  0.000  0.007  0.015  0.032  0.000  0.000  0.000  0.000  0.000  0.000  0.000  0.000  0.000  0.000  0.000  0.000  0.054
    9  0.000  0.010  0.034  0.025  0.000  0.000  0.000  0.000  0.000  0.000  0.000  0.000  0.000  0.000  0.000  0.000  0.069
   10  0.000  0.010  0.034  0.025  0.000  0.000  0.000  0.000  0.000  0.000  0.000  0.000  0.000  0.000  0.000  0.000  0.069
   11  0.000  0.000  0.053  0.000  0.000  0.000  0.000  0.000  0.000  0.000  0.000  0.000  0.000  0.000  0.000  0.000  0.053
   12  0.000  0.000  0.053  0.000  0.000  0.000  0.000  0.000  0.000  0.000  0.000  0.000  0.000  0.000  0.000  0.000  0.053
   13  0.000  0.000  0.015  0.000  0.000  0.000  0.000  0.000  0.000  0.000  0.000  0.000  0.000  0.000  0.000  0.000  0.015
   14  0.000  0.000  0.015  0.000  0.000  0.000  0.000  0.000  0.000  0.000  0.000  0.000  0.000  0.000  0.000  0.000  0.015
   15  0.000  0.000  0.000  0.000  0.000  0.000  0.000  0.002  0.000  0.000  0.000  0.000  0.000  0.000  0.000  0.000  0.002
   16  0.000  0.000  0.000  0.000  0.000  0.000  0.000  0.000  0.000  0.000  0.000  0.000  0.000  0.000  0.000  0.000  0.001
   17  0.000  0.000  0.000  0.000  0.000  0.000  0.000  0.000  0.000  0.000  0.000  0.000  0.000  0.000  0.000  0.000  0.001
   18  0.000  0.000  0.000  0.000  0.000  0.000  0.000  0.000  0.000  0.000  0.000  0.000  0.000  0.000  0.000  0.000  0.001
   19  0.000  0.000  0.000  0.000  0.000  0.000  0.000  0.000  0.000  0.000  0.000  0.000  0.000  0.000  0.000  0.000  0.001
   20  0.000  0.000  0.000  0.000  0.000  0.000  0.000  0.000  0.000  0.000  0.000  0.000  0.000  0.000  0.000  0.000  0.001
tot    0.000  0.068  0.330  0.228  0.000  0.002  0.000  0.006  0.000  0.000  0.000  0.000  0.000  0.000  0.000  0.000  0.634
```

The filled states of r²SCAN, per eV and atom, summed from VASP's projections with a Gaussian of standard deviation 0.15 eV, and the two spectra in barns per eV and atom, are below. Rows with next to no filled states are left out.

| Binding energy (eV) | Sc s | Sc p | Sc d | Br s | Br p | Tl s | Tl p | Tl d | At 1.5 keV | At 6 keV |
| --- | --- | --- | --- | --- | --- | --- | --- | --- | --- | --- |
| -0.4 | 0.000 | 0.000 | 0.000 | 0.000 | 0.002 | 0.000 | 0.000 | 0.000 | 33.7 | 1.14 |
| -0.2 | 0.000 | 0.000 | 0.000 | 0.000 | 0.035 | 0.009 | 0.000 | 0.000 | 132 | 4.43 |
| 0.0 | 0.000 | 0.000 | 0.002 | 0.000 | 0.187 | 0.044 | 0.001 | 0.001 | 348 | 11.4 |
| 0.2 | 0.000 | 0.001 | 0.006 | 0.001 | 0.452 | 0.088 | 0.002 | 0.002 | 665 | 21.2 |
| 0.4 | 0.000 | 0.003 | 0.009 | 0.001 | 0.765 | 0.090 | 0.005 | 0.004 | 981 | 30.2 |
| 0.6 | 0.000 | 0.005 | 0.010 | 0.002 | 0.961 | 0.069 | 0.007 | 0.005 | 1160 | 35 |
| 0.8 | 0.001 | 0.005 | 0.014 | 0.002 | 0.884 | 0.065 | 0.009 | 0.006 | 1150 | 34.6 |
| 1.0 | 0.001 | 0.005 | 0.020 | 0.002 | 0.729 | 0.068 | 0.008 | 0.005 | 1030 | 31.2 |
| 1.2 | 0.001 | 0.006 | 0.023 | 0.002 | 0.637 | 0.065 | 0.009 | 0.005 | 895 | 27.4 |
| 1.4 | 0.001 | 0.006 | 0.026 | 0.002 | 0.529 | 0.058 | 0.009 | 0.004 | 784 | 24 |
| 1.6 | 0.001 | 0.007 | 0.040 | 0.002 | 0.466 | 0.044 | 0.008 | 0.004 | 737 | 22.4 |
| 1.8 | 0.001 | 0.010 | 0.068 | 0.003 | 0.560 | 0.036 | 0.009 | 0.005 | 765 | 22.7 |
| 2.0 | 0.002 | 0.013 | 0.065 | 0.004 | 0.599 | 0.023 | 0.012 | 0.005 | 808 | 23.7 |
| 2.2 | 0.002 | 0.016 | 0.047 | 0.004 | 0.616 | 0.019 | 0.015 | 0.006 | 810 | 23.6 |
| 2.4 | 0.003 | 0.015 | 0.039 | 0.004 | 0.575 | 0.016 | 0.018 | 0.005 | 741 | 21.6 |
| 2.6 | 0.005 | 0.010 | 0.030 | 0.003 | 0.445 | 0.013 | 0.016 | 0.003 | 596 | 17.6 |
| 2.8 | 0.013 | 0.005 | 0.012 | 0.004 | 0.268 | 0.012 | 0.009 | 0.002 | 428 | 12.9 |
| 3.0 | 0.021 | 0.002 | 0.003 | 0.005 | 0.184 | 0.013 | 0.004 | 0.001 | 288 | 8.92 |
| 3.2 | 0.015 | 0.001 | 0.002 | 0.003 | 0.117 | 0.011 | 0.003 | 0.001 | 175 | 5.6 |
| 3.4 | 0.003 | 0.000 | 0.000 | 0.001 | 0.026 | 0.004 | 0.001 | 0.000 | 91.9 | 3.32 |
| 3.6 | 0.000 | 0.000 | 0.000 | 0.000 | 0.007 | 0.015 | 0.000 | 0.000 | 79.4 | 4.07 |
| 3.8 | 0.001 | 0.000 | 0.001 | 0.002 | 0.031 | 0.084 | 0.000 | 0.000 | 156 | 9.1 |
| 4.0 | 0.003 | 0.001 | 0.003 | 0.005 | 0.087 | 0.241 | 0.001 | 0.001 | 268 | 15.9 |
| 4.2 | 0.002 | 0.001 | 0.003 | 0.006 | 0.111 | 0.312 | 0.001 | 0.001 | 315 | 18.7 |
| 4.4 | 0.001 | 0.001 | 0.002 | 0.004 | 0.069 | 0.187 | 0.001 | 0.001 | 267 | 15.8 |
| 4.6 | 0.001 | 0.001 | 0.002 | 0.003 | 0.050 | 0.131 | 0.001 | 0.001 | 190 | 11.2 |
| 4.8 | 0.000 | 0.000 | 0.001 | 0.002 | 0.031 | 0.086 | 0.001 | 0.001 | 132 | 7.8 |
| 5.0 | 0.001 | 0.000 | 0.001 | 0.002 | 0.026 | 0.075 | 0.000 | 0.001 | 89.5 | 5.3 |
| 5.2 | 0.000 | 0.000 | 0.000 | 0.001 | 0.011 | 0.031 | 0.000 | 0.000 | 49.8 | 2.95 |
| 5.4 | 0.000 | 0.000 | 0.000 | 0.000 | 0.001 | 0.003 | 0.000 | 0.000 | 18.7 | 1.11 |
| 9.2 | 0.000 | 0.000 | 0.000 | 0.000 | 0.000 | 0.000 | 0.000 | 0.006 | 1000 | 39 |
| 9.4 | 0.000 | 0.000 | 0.000 | 0.000 | 0.000 | 0.000 | 0.000 | 0.310 | 4260 | 165 |
| 9.6 | 0.000 | 0.000 | 0.000 | 0.004 | 0.001 | 0.000 | 0.000 | 3.053 | 10200 | 394 |
| 9.8 | 0.000 | 0.000 | 0.000 | 0.008 | 0.002 | 0.000 | 0.000 | 6.006 | 14000 | 543 |
| 10.0 | 0.000 | 0.000 | 0.000 | 0.005 | 0.002 | 0.000 | 0.000 | 3.752 | 11600 | 448 |
| 10.2 | 0.000 | 0.000 | 0.000 | 0.002 | 0.001 | 0.000 | 0.000 | 1.049 | 5910 | 229 |
| 10.4 | 0.000 | 0.000 | 0.000 | 0.000 | 0.000 | 0.000 | 0.000 | 0.095 | 1890 | 73.2 |
| 10.6 | 0.000 | 0.000 | 0.000 | 0.000 | 0.000 | 0.000 | 0.000 | 0.002 | 372 | 14.4 |
| 13.2 | 0.000 | 0.000 | 0.000 | 0.024 | 0.000 | 0.000 | 0.000 | 0.000 | 272 | 16.3 |
| 13.4 | 0.000 | 0.002 | 0.002 | 0.376 | 0.000 | 0.000 | 0.000 | 0.002 | 817 | 49.1 |
| 13.6 | 0.000 | 0.006 | 0.007 | 1.287 | 0.000 | 0.001 | 0.000 | 0.005 | 1470 | 88.1 |
| 13.8 | 0.001 | 0.008 | 0.006 | 1.457 | 0.000 | 0.001 | 0.001 | 0.006 | 1660 | 99.6 |
| 14.0 | 0.004 | 0.004 | 0.002 | 0.839 | 0.001 | 0.001 | 0.001 | 0.002 | 1260 | 75.5 |
| 14.2 | 0.004 | 0.001 | 0.000 | 0.375 | 0.001 | 0.001 | 0.000 | 0.001 | 680 | 40.9 |
| 14.4 | 0.001 | 0.000 | 0.000 | 0.079 | 0.000 | 0.000 | 0.000 | 0.000 | 266 | 16 |
| 14.6 | 0.000 | 0.000 | 0.000 | 0.004 | 0.000 | 0.000 | 0.000 | 0.000 | 70.6 | 4.25 |
| 28.2 | 0.000 | 0.014 | 0.000 | 0.000 | 0.000 | 0.000 | 0.000 | 0.000 | 255 | 3.38 |
| 28.4 | 0.000 | 0.339 | 0.000 | 0.000 | 0.000 | 0.000 | 0.000 | 0.000 | 774 | 10.3 |
| 28.6 | 0.000 | 1.410 | 0.000 | 0.001 | 0.001 | 0.000 | 0.000 | 0.000 | 1270 | 16.8 |
| 28.8 | 0.000 | 0.998 | 0.000 | 0.001 | 0.001 | 0.000 | 0.000 | 0.000 | 1130 | 14.9 |
| 29.0 | 0.000 | 0.120 | 0.000 | 0.000 | 0.000 | 0.000 | 0.000 | 0.000 | 539 | 7.15 |
| 29.2 | 0.000 | 0.002 | 0.000 | 0.000 | 0.000 | 0.000 | 0.000 | 0.000 | 140 | 1.85 |

The peaks at 1.5 keV are below. A peak's place in LAK is the energy that has the same share of the electrons above it.

| Phase | Binding energy (eV) | In LAK (eV) | Height (b/eV per atom) | Made of |
| --- | --- | --- | --- | --- |
| ScTl3Br6 | 0.7 ± <0.1 | 0.7 | 1180 | Br p 93% |
| ScTl3Br6 | 2.1 ± <0.1 | 2.1 | 817 | Br p 92% |
| ScTl3Br6 | 4.2 ± <0.1 | 4.2 | 315 | Tl s 62%, Br p 34% |
| ScTl3Br6 | 9.8 ± <0.1 | 9.8 | 14000 | Tl d 100% |
| ScTl3Br6 | 13.8 ± <0.1 | 13.8 | 1660 | Br s 99% |
| ScTl3Br6 | 28.7 ± 0.4 | 29.1 | 1290 | Sc p 100% |

### TlFeBr4, a competing phase

In r²SCAN+U, on a 4×3×3 mesh, the highest filled level is at -0.5493 eV. The settings and the last cycles are below, and then, as a sample of VASP's projections, those of the highest filled band of spin up at the first k-point. The atoms are 4 Fe, 16 Br, 4 Tl, in that order.

```
ENCUT = 500
ISMEAR = 0
SIGMA = 0.03
ISPIN = 2
LDAU = True
LDAUL = 2 -1 -1
LDAUU = 2.5 0.0 0.0
METAGGA = R2SCAN
LORBIT = 1
RWIGS = 1.32 1.2 1.45

       N       E                     dE             d eps       ncg     rms          rms(c)
DAV:  18    -0.502495569706E+03   -0.15592E-03   -0.47947E-04 11088   0.195E-01    0.397E-02
DAV:  19    -0.502495574439E+03   -0.47329E-05   -0.13279E-05  6056   0.101E-01
   1 F= -.50249557E+03 E0= -.50249557E+03  d E =-.242367-116  mag=    20.0000

band   128 # energy   -0.54932060 # occ.  1.00000000
ion      s     py     pz     px    dxy    dyz    dz2    dxz  x2-y2  fy3x2   fxyz   fyz2    fz3   fxz2   fzx2    fx3    tot
    1  0.000  0.000  0.001  0.000  0.004  0.000  0.004  0.000  0.002  0.000  0.000  0.000  0.000  0.000  0.000  0.000  0.012
    2  0.000  0.000  0.001  0.000  0.004  0.000  0.004  0.000  0.002  0.000  0.000  0.000  0.000  0.000  0.000  0.000  0.012
    3  0.000  0.000  0.001  0.000  0.004  0.000  0.004  0.000  0.002  0.000  0.000  0.000  0.000  0.000  0.000  0.000  0.012
    4  0.000  0.000  0.001  0.000  0.004  0.000  0.004  0.000  0.002  0.000  0.000  0.000  0.000  0.000  0.000  0.000  0.012
    5  0.000  0.001  0.000  0.011  0.000  0.000  0.000  0.000  0.000  0.000  0.000  0.000  0.000  0.000  0.000  0.000  0.012
    6  0.000  0.001  0.000  0.011  0.000  0.000  0.000  0.000  0.000  0.000  0.000  0.000  0.000  0.000  0.000  0.000  0.012
    7  0.000  0.001  0.000  0.011  0.000  0.000  0.000  0.000  0.000  0.000  0.000  0.000  0.000  0.000  0.000  0.000  0.012
    8  0.000  0.001  0.000  0.011  0.000  0.000  0.000  0.000  0.000  0.000  0.000  0.000  0.000  0.000  0.000  0.000  0.012
    9  0.000  0.000  0.036  0.006  0.000  0.000  0.000  0.000  0.000  0.000  0.000  0.000  0.000  0.000  0.000  0.000  0.042
   10  0.000  0.000  0.036  0.006  0.000  0.000  0.000  0.000  0.000  0.000  0.000  0.000  0.000  0.000  0.000  0.000  0.042
   11  0.000  0.000  0.036  0.006  0.000  0.000  0.000  0.000  0.000  0.000  0.000  0.000  0.000  0.000  0.000  0.000  0.042
   12  0.000  0.000  0.036  0.006  0.000  0.000  0.000  0.000  0.000  0.000  0.000  0.000  0.000  0.000  0.000  0.000  0.042
   13  0.000  0.000  0.036  0.006  0.000  0.000  0.000  0.000  0.000  0.000  0.000  0.000  0.000  0.000  0.000  0.000  0.042
   14  0.000  0.000  0.036  0.006  0.000  0.000  0.000  0.000  0.000  0.000  0.000  0.000  0.000  0.000  0.000  0.000  0.042
   15  0.000  0.000  0.036  0.006  0.000  0.000  0.000  0.000  0.000  0.000  0.000  0.000  0.000  0.000  0.000  0.000  0.042
   16  0.000  0.000  0.036  0.006  0.000  0.000  0.000  0.000  0.000  0.000  0.000  0.000  0.000  0.000  0.000  0.000  0.042
   17  0.000  0.001  0.000  0.011  0.000  0.000  0.000  0.000  0.000  0.000  0.000  0.000  0.000  0.000  0.000  0.000  0.012
   18  0.000  0.001  0.000  0.011  0.000  0.000  0.000  0.000  0.000  0.000  0.000  0.000  0.000  0.000  0.000  0.000  0.012
   19  0.000  0.001  0.000  0.011  0.000  0.000  0.000  0.000  0.000  0.000  0.000  0.000  0.000  0.000  0.000  0.000  0.012
   20  0.000  0.001  0.000  0.011  0.000  0.000  0.000  0.000  0.000  0.000  0.000  0.000  0.000  0.000  0.000  0.000  0.012
   21  0.059  0.000  0.000  0.000  0.000  0.000  0.000  0.000  0.000  0.000  0.000  0.000  0.000  0.000  0.000  0.000  0.060
   22  0.059  0.000  0.000  0.000  0.000  0.000  0.000  0.000  0.000  0.000  0.000  0.000  0.000  0.000  0.000  0.000  0.060
   23  0.059  0.000  0.000  0.000  0.000  0.000  0.000  0.000  0.000  0.000  0.000  0.000  0.000  0.000  0.000  0.000  0.060
   24  0.059  0.000  0.000  0.000  0.000  0.000  0.000  0.000  0.000  0.000  0.000  0.000  0.000  0.000  0.000  0.000  0.060
tot    0.238  0.007  0.291  0.137  0.017  0.001  0.017  0.000  0.008  0.000  0.000  0.000  0.001  0.000  0.000  0.000  0.716
```

In LAK+U, on a 4×3×3 mesh, the highest filled level is at -0.5104 eV. The settings and the last cycles are below, and then, as a sample of VASP's projections, those of the highest filled band of spin up at the first k-point. The atoms are 4 Fe, 16 Br, 4 Tl, in that order.

```
ENCUT = 500
ISMEAR = 0
SIGMA = 0.03
ISPIN = 2
LDAU = True
LDAUL = 2 -1 -1
LDAUU = 2.5 0.0 0.0
METAGGA = LAK
LORBIT = 1
RWIGS = 1.32 1.2 1.45

       N       E                     dE             d eps       ncg     rms          rms(c)
DAV:  20     0.492032698648E+03   -0.27767E-04   -0.29107E-05  6024   0.203E-01    0.335E-02
DAV:  21     0.492032702533E+03    0.38850E-05   -0.43595E-05  6424   0.871E-02
   1 F= 0.49203270E+03 E0= 0.49203270E+03  d E =-.725543-113  mag=    20.0000

band   128 # energy   -0.51035759 # occ.  1.00000000
ion      s     py     pz     px    dxy    dyz    dz2    dxz  x2-y2  fy3x2   fxyz   fyz2    fz3   fxz2   fzx2    fx3    tot
    1  0.000  0.000  0.001  0.000  0.004  0.000  0.004  0.000  0.002  0.000  0.000  0.000  0.000  0.000  0.000  0.000  0.010
    2  0.000  0.000  0.001  0.000  0.004  0.000  0.004  0.000  0.002  0.000  0.000  0.000  0.000  0.000  0.000  0.000  0.010
    3  0.000  0.000  0.001  0.000  0.004  0.000  0.004  0.000  0.002  0.000  0.000  0.000  0.000  0.000  0.000  0.000  0.010
    4  0.000  0.000  0.001  0.000  0.004  0.000  0.004  0.000  0.002  0.000  0.000  0.000  0.000  0.000  0.000  0.000  0.010
    5  0.000  0.001  0.000  0.011  0.000  0.000  0.000  0.000  0.000  0.000  0.000  0.000  0.000  0.000  0.000  0.000  0.012
    6  0.000  0.001  0.000  0.011  0.000  0.000  0.000  0.000  0.000  0.000  0.000  0.000  0.000  0.000  0.000  0.000  0.012
    7  0.000  0.001  0.000  0.011  0.000  0.000  0.000  0.000  0.000  0.000  0.000  0.000  0.000  0.000  0.000  0.000  0.012
    8  0.000  0.001  0.000  0.011  0.000  0.000  0.000  0.000  0.000  0.000  0.000  0.000  0.000  0.000  0.000  0.000  0.012
    9  0.000  0.000  0.035  0.006  0.000  0.000  0.000  0.000  0.000  0.000  0.000  0.000  0.000  0.000  0.000  0.000  0.041
   10  0.000  0.000  0.035  0.006  0.000  0.000  0.000  0.000  0.000  0.000  0.000  0.000  0.000  0.000  0.000  0.000  0.041
   11  0.000  0.000  0.035  0.006  0.000  0.000  0.000  0.000  0.000  0.000  0.000  0.000  0.000  0.000  0.000  0.000  0.041
   12  0.000  0.000  0.035  0.006  0.000  0.000  0.000  0.000  0.000  0.000  0.000  0.000  0.000  0.000  0.000  0.000  0.041
   13  0.000  0.000  0.035  0.006  0.000  0.000  0.000  0.000  0.000  0.000  0.000  0.000  0.000  0.000  0.000  0.000  0.041
   14  0.000  0.000  0.035  0.006  0.000  0.000  0.000  0.000  0.000  0.000  0.000  0.000  0.000  0.000  0.000  0.000  0.041
   15  0.000  0.000  0.035  0.006  0.000  0.000  0.000  0.000  0.000  0.000  0.000  0.000  0.000  0.000  0.000  0.000  0.041
   16  0.000  0.000  0.035  0.006  0.000  0.000  0.000  0.000  0.000  0.000  0.000  0.000  0.000  0.000  0.000  0.000  0.041
   17  0.000  0.001  0.000  0.011  0.000  0.000  0.000  0.000  0.000  0.000  0.000  0.000  0.000  0.000  0.000  0.000  0.012
   18  0.000  0.001  0.000  0.011  0.000  0.000  0.000  0.000  0.000  0.000  0.000  0.000  0.000  0.000  0.000  0.000  0.012
   19  0.000  0.001  0.000  0.011  0.000  0.000  0.000  0.000  0.000  0.000  0.000  0.000  0.000  0.000  0.000  0.000  0.012
   20  0.000  0.001  0.000  0.011  0.000  0.000  0.000  0.000  0.000  0.000  0.000  0.000  0.000  0.000  0.000  0.000  0.012
   21  0.062  0.000  0.000  0.000  0.000  0.000  0.000  0.000  0.000  0.000  0.000  0.000  0.000  0.000  0.000  0.000  0.062
   22  0.062  0.000  0.000  0.000  0.000  0.000  0.000  0.000  0.000  0.000  0.000  0.000  0.000  0.000  0.000  0.000  0.062
   23  0.062  0.000  0.000  0.000  0.000  0.000  0.000  0.000  0.000  0.000  0.000  0.000  0.000  0.000  0.000  0.000  0.062
   24  0.062  0.000  0.000  0.000  0.000  0.000  0.000  0.000  0.000  0.000  0.000  0.000  0.000  0.000  0.000  0.000  0.062
tot    0.248  0.007  0.282  0.139  0.015  0.001  0.015  0.000  0.006  0.000  0.000  0.000  0.001  0.000  0.000  0.000  0.713
```

The filled states of r²SCAN+U, per eV and atom, summed from VASP's projections with a Gaussian of standard deviation 0.15 eV, and the two spectra in barns per eV and atom, are below. Rows with next to no filled states are left out.

| Binding energy (eV) | Fe s | Fe p | Fe d | Br s | Br p | Br d | Tl s | Tl p | Tl d | At 1.5 keV | At 6 keV |
| --- | --- | --- | --- | --- | --- | --- | --- | --- | --- | --- | --- |
| -0.4 | 0.000 | 0.000 | 0.000 | 0.000 | 0.001 | 0.000 | 0.000 | 0.000 | 0.000 | 25.8 | 0.918 |
| -0.2 | 0.000 | 0.000 | 0.002 | 0.000 | 0.022 | 0.000 | 0.008 | 0.000 | 0.000 | 107 | 3.71 |
| 0.0 | 0.000 | 0.001 | 0.011 | 0.000 | 0.143 | 0.000 | 0.049 | 0.000 | 0.000 | 289 | 9.66 |
| 0.2 | 0.000 | 0.003 | 0.030 | 0.001 | 0.361 | 0.000 | 0.089 | 0.001 | 0.001 | 561 | 17.7 |
| 0.4 | 0.000 | 0.005 | 0.051 | 0.001 | 0.624 | 0.000 | 0.071 | 0.002 | 0.002 | 864 | 25.7 |
| 0.6 | 0.001 | 0.008 | 0.063 | 0.001 | 0.879 | 0.000 | 0.039 | 0.003 | 0.003 | 1120 | 32 |
| 0.8 | 0.001 | 0.010 | 0.069 | 0.001 | 1.008 | 0.000 | 0.027 | 0.004 | 0.005 | 1260 | 35.2 |
| 1.0 | 0.001 | 0.011 | 0.077 | 0.002 | 0.970 | 0.001 | 0.025 | 0.006 | 0.005 | 1250 | 34.6 |
| 1.2 | 0.001 | 0.011 | 0.086 | 0.002 | 0.832 | 0.001 | 0.022 | 0.008 | 0.004 | 1120 | 30.9 |
| 1.4 | 0.001 | 0.010 | 0.080 | 0.002 | 0.667 | 0.001 | 0.015 | 0.009 | 0.003 | 942 | 26 |
| 1.6 | 0.001 | 0.010 | 0.074 | 0.003 | 0.539 | 0.001 | 0.012 | 0.008 | 0.002 | 798 | 21.9 |
| 1.8 | 0.001 | 0.014 | 0.075 | 0.003 | 0.474 | 0.001 | 0.012 | 0.006 | 0.002 | 742 | 20.3 |
| 2.0 | 0.001 | 0.027 | 0.092 | 0.004 | 0.534 | 0.002 | 0.012 | 0.006 | 0.002 | 778 | 21.1 |
| 2.2 | 0.002 | 0.041 | 0.109 | 0.006 | 0.618 | 0.002 | 0.011 | 0.007 | 0.002 | 837 | 22.6 |
| 2.4 | 0.002 | 0.047 | 0.096 | 0.007 | 0.620 | 0.002 | 0.009 | 0.007 | 0.002 | 829 | 22.4 |
| 2.6 | 0.002 | 0.044 | 0.071 | 0.005 | 0.547 | 0.001 | 0.007 | 0.007 | 0.002 | 710 | 19.2 |
| 2.8 | 0.002 | 0.031 | 0.046 | 0.003 | 0.362 | 0.001 | 0.004 | 0.005 | 0.001 | 494 | 13.5 |
| 3.0 | 0.002 | 0.009 | 0.014 | 0.001 | 0.108 | 0.000 | 0.005 | 0.002 | 0.000 | 284 | 8.26 |
| 3.2 | 0.014 | 0.001 | 0.003 | 0.004 | 0.062 | 0.000 | 0.019 | 0.001 | 0.000 | 205 | 7.01 |
| 3.4 | 0.041 | 0.001 | 0.004 | 0.010 | 0.147 | 0.001 | 0.039 | 0.001 | 0.001 | 242 | 8.96 |
| 3.6 | 0.054 | 0.001 | 0.005 | 0.012 | 0.180 | 0.001 | 0.038 | 0.001 | 0.001 | 281 | 10.5 |
| 3.8 | 0.046 | 0.001 | 0.005 | 0.008 | 0.140 | 0.001 | 0.030 | 0.001 | 0.001 | 281 | 11.1 |
| 4.0 | 0.033 | 0.001 | 0.010 | 0.006 | 0.114 | 0.001 | 0.079 | 0.000 | 0.000 | 288 | 12.7 |
| 4.2 | 0.026 | 0.002 | 0.018 | 0.006 | 0.133 | 0.001 | 0.185 | 0.000 | 0.000 | 303 | 14.6 |
| 4.4 | 0.019 | 0.002 | 0.014 | 0.004 | 0.116 | 0.001 | 0.177 | 0.000 | 0.000 | 257 | 12.9 |
| 4.6 | 0.007 | 0.001 | 0.004 | 0.001 | 0.042 | 0.000 | 0.064 | 0.000 | 0.000 | 148 | 7.57 |
| 4.8 | 0.001 | 0.000 | 0.000 | 0.000 | 0.005 | 0.000 | 0.007 | 0.000 | 0.000 | 53.9 | 2.76 |
| 5.4 | 0.000 | 0.000 | 0.001 | 0.000 | 0.000 | 0.000 | 0.000 | 0.000 | 0.000 | 33.7 | 0.283 |
| 5.6 | 0.000 | 0.000 | 0.065 | 0.000 | 0.003 | 0.000 | 0.000 | 0.000 | 0.000 | 153 | 1.29 |
| 5.8 | 0.000 | 0.000 | 0.791 | 0.005 | 0.038 | 0.002 | 0.001 | 0.000 | 0.000 | 381 | 3.32 |
| 6.0 | 0.000 | 0.001 | 1.826 | 0.013 | 0.100 | 0.005 | 0.004 | 0.000 | 0.001 | 524 | 4.69 |
| 6.2 | 0.000 | 0.000 | 0.833 | 0.006 | 0.053 | 0.002 | 0.003 | 0.000 | 0.000 | 397 | 3.66 |
| 6.4 | 0.000 | 0.000 | 0.077 | 0.001 | 0.006 | 0.000 | 0.000 | 0.000 | 0.000 | 166 | 1.57 |
| 6.6 | 0.000 | 0.000 | 0.001 | 0.000 | 0.000 | 0.000 | 0.000 | 0.000 | 0.000 | 38.3 | 0.372 |
| 9.0 | 0.000 | 0.000 | 0.000 | 0.000 | 0.000 | 0.000 | 0.000 | 0.000 | 0.001 | 382 | 14.8 |
| 9.2 | 0.000 | 0.000 | 0.000 | 0.000 | 0.000 | 0.000 | 0.000 | 0.000 | 0.063 | 1980 | 76.9 |
| 9.4 | 0.000 | 0.000 | 0.000 | 0.002 | 0.001 | 0.000 | 0.000 | 0.000 | 1.223 | 5580 | 216 |
| 9.6 | 0.000 | 0.000 | 0.000 | 0.005 | 0.002 | 0.000 | 0.000 | 0.000 | 4.080 | 8490 | 329 |
| 9.8 | 0.000 | 0.000 | 0.000 | 0.003 | 0.001 | 0.000 | 0.000 | 0.000 | 2.328 | 6980 | 271 |
| 10.0 | 0.000 | 0.000 | 0.000 | 0.000 | 0.000 | 0.000 | 0.000 | 0.000 | 0.227 | 3110 | 120 |
| 10.2 | 0.000 | 0.000 | 0.000 | 0.000 | 0.000 | 0.000 | 0.000 | 0.000 | 0.004 | 747 | 29 |
| 13.4 | 0.000 | 0.000 | 0.000 | 0.027 | 0.000 | 0.000 | 0.000 | 0.000 | 0.000 | 252 | 15.1 |
| 13.6 | 0.000 | 0.004 | 0.004 | 0.352 | 0.001 | 0.000 | 0.000 | 0.000 | 0.001 | 758 | 45.3 |
| 13.8 | 0.002 | 0.014 | 0.014 | 1.121 | 0.002 | 0.000 | 0.000 | 0.000 | 0.002 | 1430 | 85.7 |
| 14.0 | 0.008 | 0.016 | 0.022 | 1.538 | 0.003 | 0.000 | 0.001 | 0.000 | 0.003 | 1800 | 108 |
| 14.2 | 0.015 | 0.010 | 0.015 | 1.222 | 0.003 | 0.000 | 0.001 | 0.000 | 0.002 | 1560 | 93 |
| 14.4 | 0.013 | 0.002 | 0.003 | 0.518 | 0.002 | 0.000 | 0.001 | 0.000 | 0.000 | 930 | 55.7 |
| 14.6 | 0.004 | 0.000 | 0.000 | 0.128 | 0.001 | 0.000 | 0.000 | 0.000 | 0.000 | 386 | 23.1 |
| 14.8 | 0.000 | 0.000 | 0.000 | 0.011 | 0.000 | 0.000 | 0.000 | 0.000 | 0.000 | 109 | 6.54 |

The peaks at 1.5 keV are below. A peak's place in LAK is the energy that has the same share of the electrons above it.

| Phase | Binding energy (eV) | In LAK (eV) | Height (b/eV per atom) | Made of |
| --- | --- | --- | --- | --- |
| TlFeBr4 | 0.9 ± <0.1 | 0.9 | 1270 | Br p 94% |
| TlFeBr4 | 2.3 ± <0.1 | 2.3 | 845 | Br p 88% |
| TlFeBr4 | 4.2 ± <0.1 | 4.2 | 303 | Br p 50%, Tl s 38% |
| TlFeBr4 | 6.0 ± 0.3 | 6.3 | 524 | Fe d 82%, Br p 15% |
| TlFeBr4 | 9.6 ± <0.1 | 9.6 | 8490 | Tl d 100% |
| TlFeBr4 | 14.0 ± <0.1 | 14.0 | 1800 | Br s 98% |

### ScTl3Cl6, a competing phase

In r²SCAN, on a 4×3×3 mesh, the highest filled level is at 0.6538 eV. The settings and the last cycles are below, and then, as a sample of VASP's projections, those of the highest filled band at the first k-point. The atoms are 12 Cl, 2 Sc, 6 Tl, in that order.

```
ENCUT = 500
ISMEAR = 0
SIGMA = 0.03
METAGGA = R2SCAN
LORBIT = 1
RWIGS = 1.1 1.45 1.45

       N       E                     dE             d eps       ncg     rms          rms(c)
DAV:   5    -0.453178021835E+03   -0.15056E-03   -0.11145E-03  3312   0.221E-01    0.617E-02
DAV:   6    -0.453178034988E+03   -0.13153E-04   -0.18930E-04  2704   0.111E-01
   1 F= -.45317803E+03 E0= -.45317803E+03  d E =-.151072E-15

band    98 # energy    0.29782266 # occ.  2.00000000
ion      s     py     pz     px    dxy    dyz    dz2    dxz  x2-y2  fy3x2   fxyz   fyz2    fz3   fxz2   fzx2    fx3    tot
    1  0.000  0.009  0.020  0.000  0.000  0.000  0.000  0.000  0.000  0.000  0.000  0.000  0.000  0.000  0.000  0.000  0.030
    2  0.000  0.009  0.020  0.000  0.000  0.000  0.000  0.000  0.000  0.000  0.000  0.000  0.000  0.000  0.000  0.000  0.030
    3  0.000  0.000  0.020  0.009  0.000  0.000  0.000  0.000  0.000  0.000  0.000  0.000  0.000  0.000  0.000  0.000  0.030
    4  0.000  0.000  0.020  0.009  0.000  0.000  0.000  0.000  0.000  0.000  0.000  0.000  0.000  0.000  0.000  0.000  0.030
    5  0.000  0.009  0.020  0.000  0.000  0.000  0.000  0.000  0.000  0.000  0.000  0.000  0.000  0.000  0.000  0.000  0.030
    6  0.000  0.009  0.020  0.000  0.000  0.000  0.000  0.000  0.000  0.000  0.000  0.000  0.000  0.000  0.000  0.000  0.030
    7  0.000  0.000  0.020  0.009  0.000  0.000  0.000  0.000  0.000  0.000  0.000  0.000  0.000  0.000  0.000  0.000  0.030
    8  0.000  0.000  0.020  0.009  0.000  0.000  0.000  0.000  0.000  0.000  0.000  0.000  0.000  0.000  0.000  0.000  0.030
    9  0.000  0.021  0.000  0.015  0.000  0.000  0.000  0.000  0.000  0.000  0.000  0.000  0.000  0.000  0.000  0.000  0.036
   10  0.000  0.021  0.000  0.015  0.000  0.000  0.000  0.000  0.000  0.000  0.000  0.000  0.000  0.000  0.000  0.000  0.036
   11  0.000  0.015  0.000  0.021  0.000  0.000  0.000  0.000  0.000  0.000  0.000  0.000  0.000  0.000  0.000  0.000  0.036
   12  0.000  0.015  0.000  0.021  0.000  0.000  0.000  0.000  0.000  0.000  0.000  0.000  0.000  0.000  0.000  0.000  0.036
   13  0.000  0.000  0.000  0.000  0.014  0.000  0.003  0.000  0.009  0.000  0.000  0.000  0.000  0.000  0.000  0.000  0.026
   14  0.000  0.000  0.000  0.000  0.014  0.000  0.003  0.000  0.009  0.000  0.000  0.000  0.000  0.000  0.000  0.000  0.026
   15  0.037  0.000  0.000  0.000  0.000  0.000  0.000  0.000  0.001  0.000  0.000  0.000  0.000  0.000  0.000  0.000  0.037
   16  0.037  0.000  0.000  0.000  0.000  0.000  0.000  0.000  0.001  0.000  0.000  0.000  0.000  0.000  0.000  0.000  0.037
   17  0.051  0.000  0.000  0.000  0.000  0.000  0.000  0.000  0.000  0.000  0.000  0.000  0.000  0.000  0.000  0.000  0.052
   18  0.051  0.000  0.000  0.000  0.000  0.000  0.000  0.000  0.000  0.000  0.000  0.000  0.000  0.000  0.000  0.000  0.052
   19  0.051  0.000  0.000  0.000  0.000  0.000  0.000  0.000  0.000  0.000  0.000  0.000  0.000  0.000  0.000  0.000  0.052
   20  0.051  0.000  0.000  0.000  0.000  0.000  0.000  0.000  0.000  0.000  0.000  0.000  0.000  0.000  0.000  0.000  0.052
tot    0.279  0.109  0.164  0.109  0.028  0.000  0.008  0.000  0.020  0.000  0.000  0.000  0.000  0.000  0.000  0.000  0.720
```

In LAK, on a 4×3×3 mesh, the highest filled level is at 0.6654 eV. The settings and the last cycles are below, and then, as a sample of VASP's projections, those of the highest filled band at the first k-point. The atoms are 12 Cl, 2 Sc, 6 Tl, in that order.

```
ENCUT = 500
ISMEAR = 0
SIGMA = 0.03
METAGGA = LAK
LORBIT = 1
RWIGS = 1.1 1.45 1.45

       N       E                     dE             d eps       ncg     rms          rms(c)
DAV:   6     0.298486400789E+03   -0.15236E-04   -0.34339E-04  2864   0.103E-01    0.594E-02
DAV:   7     0.298486400019E+03   -0.77020E-06   -0.19978E-05  1536   0.340E-02
   1 F= 0.29848640E+03 E0= 0.29848640E+03  d E =-.485377E-31

band    98 # energy    0.32918097 # occ.  2.00000000
ion      s     py     pz     px    dxy    dyz    dz2    dxz  x2-y2  fy3x2   fxyz   fyz2    fz3   fxz2   fzx2    fx3    tot
    1  0.000  0.009  0.021  0.000  0.000  0.000  0.000  0.000  0.000  0.000  0.000  0.000  0.000  0.000  0.000  0.000  0.030
    2  0.000  0.009  0.021  0.000  0.000  0.000  0.000  0.000  0.000  0.000  0.000  0.000  0.000  0.000  0.000  0.000  0.030
    3  0.000  0.000  0.021  0.009  0.000  0.000  0.000  0.000  0.000  0.000  0.000  0.000  0.000  0.000  0.000  0.000  0.030
    4  0.000  0.000  0.021  0.009  0.000  0.000  0.000  0.000  0.000  0.000  0.000  0.000  0.000  0.000  0.000  0.000  0.030
    5  0.000  0.009  0.021  0.000  0.000  0.000  0.000  0.000  0.000  0.000  0.000  0.000  0.000  0.000  0.000  0.000  0.030
    6  0.000  0.009  0.021  0.000  0.000  0.000  0.000  0.000  0.000  0.000  0.000  0.000  0.000  0.000  0.000  0.000  0.030
    7  0.000  0.000  0.021  0.009  0.000  0.000  0.000  0.000  0.000  0.000  0.000  0.000  0.000  0.000  0.000  0.000  0.030
    8  0.000  0.000  0.021  0.009  0.000  0.000  0.000  0.000  0.000  0.000  0.000  0.000  0.000  0.000  0.000  0.000  0.030
    9  0.000  0.020  0.000  0.014  0.000  0.000  0.000  0.000  0.000  0.000  0.000  0.000  0.000  0.000  0.000  0.000  0.035
   10  0.000  0.020  0.000  0.014  0.000  0.000  0.000  0.000  0.000  0.000  0.000  0.000  0.000  0.000  0.000  0.000  0.035
   11  0.000  0.014  0.000  0.020  0.000  0.000  0.000  0.000  0.000  0.000  0.000  0.000  0.000  0.000  0.000  0.000  0.035
   12  0.000  0.014  0.000  0.020  0.000  0.000  0.000  0.000  0.000  0.000  0.000  0.000  0.000  0.000  0.000  0.000  0.035
   13  0.000  0.000  0.000  0.000  0.013  0.000  0.003  0.000  0.009  0.000  0.000  0.000  0.000  0.000  0.000  0.000  0.024
   14  0.000  0.000  0.000  0.000  0.013  0.000  0.003  0.000  0.009  0.000  0.000  0.000  0.000  0.000  0.000  0.000  0.024
   15  0.038  0.000  0.000  0.000  0.000  0.000  0.000  0.000  0.001  0.000  0.000  0.000  0.000  0.000  0.000  0.000  0.039
   16  0.038  0.000  0.000  0.000  0.000  0.000  0.000  0.000  0.001  0.000  0.000  0.000  0.000  0.000  0.000  0.000  0.039
   17  0.052  0.000  0.000  0.000  0.000  0.000  0.000  0.000  0.000  0.000  0.000  0.000  0.000  0.000  0.000  0.000  0.053
   18  0.052  0.000  0.000  0.000  0.000  0.000  0.000  0.000  0.000  0.000  0.000  0.000  0.000  0.000  0.000  0.000  0.053
   19  0.052  0.000  0.000  0.000  0.000  0.000  0.000  0.000  0.000  0.000  0.000  0.000  0.000  0.000  0.000  0.000  0.053
   20  0.052  0.000  0.000  0.000  0.000  0.000  0.000  0.000  0.000  0.000  0.000  0.000  0.000  0.000  0.000  0.000  0.053
tot    0.287  0.106  0.167  0.106  0.027  0.000  0.008  0.000  0.019  0.000  0.000  0.000  0.000  0.000  0.000  0.000  0.720
```

The filled states of r²SCAN, per eV and atom, summed from VASP's projections with a Gaussian of standard deviation 0.15 eV, and the two spectra in barns per eV and atom, are below. Rows with next to no filled states are left out.

| Binding energy (eV) | Cl s | Cl p | Sc s | Sc p | Sc d | Sc f | Tl s | Tl p | Tl d | At 1.5 keV | At 6 keV |
| --- | --- | --- | --- | --- | --- | --- | --- | --- | --- | --- | --- |
| -0.4 | 0.000 | 0.001 | 0.000 | 0.000 | 0.000 | 0.000 | 0.001 | 0.000 | 0.000 | 19.2 | 0.707 |
| -0.2 | 0.000 | 0.032 | 0.000 | 0.000 | 0.000 | 0.000 | 0.013 | 0.000 | 0.000 | 72.8 | 2.68 |
| 0.0 | 0.001 | 0.191 | 0.000 | 0.001 | 0.003 | 0.001 | 0.080 | 0.001 | 0.001 | 171 | 6.19 |
| 0.2 | 0.001 | 0.353 | 0.000 | 0.001 | 0.008 | 0.002 | 0.145 | 0.001 | 0.001 | 279 | 9.48 |
| 0.4 | 0.001 | 0.423 | 0.000 | 0.002 | 0.009 | 0.002 | 0.133 | 0.002 | 0.002 | 378 | 11.1 |
| 0.6 | 0.001 | 0.716 | 0.000 | 0.003 | 0.009 | 0.003 | 0.107 | 0.004 | 0.004 | 489 | 11.7 |
| 0.8 | 0.002 | 1.051 | 0.001 | 0.005 | 0.010 | 0.005 | 0.088 | 0.006 | 0.006 | 576 | 11.9 |
| 1.0 | 0.002 | 0.981 | 0.001 | 0.006 | 0.012 | 0.005 | 0.080 | 0.008 | 0.007 | 576 | 11.3 |
| 1.2 | 0.002 | 0.778 | 0.001 | 0.006 | 0.015 | 0.004 | 0.063 | 0.008 | 0.006 | 503 | 9.69 |
| 1.4 | 0.002 | 0.641 | 0.000 | 0.007 | 0.016 | 0.003 | 0.041 | 0.008 | 0.006 | 417 | 7.93 |
| 1.6 | 0.002 | 0.507 | 0.001 | 0.007 | 0.020 | 0.003 | 0.035 | 0.008 | 0.005 | 359 | 6.74 |
| 1.8 | 0.003 | 0.481 | 0.001 | 0.009 | 0.035 | 0.002 | 0.032 | 0.007 | 0.005 | 354 | 6.41 |
| 2.0 | 0.004 | 0.631 | 0.001 | 0.014 | 0.064 | 0.001 | 0.022 | 0.009 | 0.006 | 397 | 6.77 |
| 2.2 | 0.006 | 0.761 | 0.002 | 0.019 | 0.070 | 0.001 | 0.019 | 0.013 | 0.008 | 435 | 7.23 |
| 2.4 | 0.005 | 0.710 | 0.004 | 0.017 | 0.055 | 0.001 | 0.018 | 0.016 | 0.008 | 419 | 7.05 |
| 2.6 | 0.004 | 0.562 | 0.006 | 0.012 | 0.043 | 0.001 | 0.016 | 0.017 | 0.005 | 349 | 6.12 |
| 2.8 | 0.005 | 0.366 | 0.014 | 0.006 | 0.022 | 0.000 | 0.015 | 0.011 | 0.003 | 256 | 4.88 |
| 3.0 | 0.005 | 0.221 | 0.020 | 0.002 | 0.007 | 0.000 | 0.017 | 0.005 | 0.002 | 170 | 3.68 |
| 3.2 | 0.003 | 0.103 | 0.011 | 0.001 | 0.002 | 0.000 | 0.013 | 0.002 | 0.001 | 107 | 3.01 |
| 3.4 | 0.001 | 0.034 | 0.003 | 0.000 | 0.001 | 0.000 | 0.024 | 0.001 | 0.000 | 95 | 4.17 |
| 3.6 | 0.002 | 0.068 | 0.003 | 0.001 | 0.002 | 0.000 | 0.094 | 0.001 | 0.001 | 148 | 8.07 |
| 3.8 | 0.005 | 0.144 | 0.004 | 0.002 | 0.005 | 0.000 | 0.225 | 0.002 | 0.002 | 220 | 12.5 |
| 4.0 | 0.005 | 0.144 | 0.004 | 0.001 | 0.005 | 0.000 | 0.236 | 0.002 | 0.002 | 233 | 13.4 |
| 4.2 | 0.003 | 0.081 | 0.001 | 0.001 | 0.003 | 0.000 | 0.136 | 0.001 | 0.001 | 186 | 10.7 |
| 4.4 | 0.002 | 0.059 | 0.001 | 0.001 | 0.003 | 0.000 | 0.103 | 0.001 | 0.001 | 131 | 7.62 |
| 4.6 | 0.002 | 0.035 | 0.000 | 0.000 | 0.002 | 0.000 | 0.069 | 0.001 | 0.001 | 93.9 | 5.53 |
| 4.8 | 0.002 | 0.031 | 0.001 | 0.000 | 0.001 | 0.000 | 0.066 | 0.000 | 0.001 | 66.6 | 3.96 |
| 5.0 | 0.001 | 0.013 | 0.000 | 0.000 | 0.000 | 0.000 | 0.028 | 0.000 | 0.001 | 38.4 | 2.29 |
| 5.2 | 0.000 | 0.002 | 0.000 | 0.000 | 0.000 | 0.000 | 0.003 | 0.000 | 0.000 | 14.7 | 0.878 |
| 8.8 | 0.000 | 0.000 | 0.000 | 0.000 | 0.000 | 0.000 | 0.000 | 0.000 | 0.034 | 1870 | 72.5 |
| 9.0 | 0.001 | 0.001 | 0.000 | 0.000 | 0.000 | 0.000 | 0.000 | 0.000 | 0.944 | 6210 | 241 |
| 9.2 | 0.006 | 0.003 | 0.000 | 0.000 | 0.000 | 0.000 | 0.000 | 0.000 | 4.604 | 11700 | 454 |
| 9.4 | 0.006 | 0.004 | 0.000 | 0.000 | 0.000 | 0.000 | 0.000 | 0.000 | 5.000 | 13200 | 512 |
| 9.6 | 0.004 | 0.003 | 0.000 | 0.000 | 0.000 | 0.000 | 0.000 | 0.000 | 2.728 | 9510 | 368 |
| 9.8 | 0.001 | 0.001 | 0.000 | 0.000 | 0.000 | 0.000 | 0.000 | 0.000 | 0.841 | 4600 | 178 |
| 10.0 | 0.000 | 0.000 | 0.000 | 0.000 | 0.000 | 0.000 | 0.000 | 0.000 | 0.105 | 1500 | 58.3 |
| 10.2 | 0.000 | 0.000 | 0.000 | 0.000 | 0.000 | 0.000 | 0.000 | 0.000 | 0.005 | 321 | 12.4 |
| 13.2 | 0.003 | 0.000 | 0.000 | 0.000 | 0.000 | 0.000 | 0.000 | 0.000 | 0.000 | 120 | 4.31 |
| 13.4 | 0.104 | 0.000 | 0.000 | 0.001 | 0.001 | 0.000 | 0.000 | 0.000 | 0.000 | 485 | 17.4 |
| 13.6 | 0.792 | 0.000 | 0.000 | 0.006 | 0.006 | 0.001 | 0.000 | 0.000 | 0.003 | 1140 | 41.2 |
| 13.8 | 1.565 | 0.001 | 0.001 | 0.012 | 0.011 | 0.002 | 0.001 | 0.001 | 0.006 | 1630 | 58.7 |
| 14.0 | 1.136 | 0.000 | 0.002 | 0.009 | 0.006 | 0.002 | 0.001 | 0.001 | 0.004 | 1480 | 53.4 |
| 14.2 | 0.541 | 0.001 | 0.006 | 0.002 | 0.001 | 0.000 | 0.001 | 0.001 | 0.001 | 943 | 34 |
| 14.4 | 0.248 | 0.001 | 0.004 | 0.000 | 0.000 | 0.000 | 0.001 | 0.000 | 0.000 | 457 | 16.5 |
| 14.6 | 0.036 | 0.000 | 0.001 | 0.000 | 0.000 | 0.000 | 0.000 | 0.000 | 0.000 | 165 | 5.98 |
| 14.8 | 0.001 | 0.000 | 0.000 | 0.000 | 0.000 | 0.000 | 0.000 | 0.000 | 0.000 | 39.7 | 1.43 |
| 27.6 | 0.000 | 0.000 | 0.000 | 0.003 | 0.000 | 0.000 | 0.000 | 0.000 | 0.000 | 143 | 1.9 |
| 27.8 | 0.000 | 0.000 | 0.000 | 0.126 | 0.000 | 0.000 | 0.000 | 0.000 | 0.000 | 548 | 7.26 |
| 28.0 | 0.002 | 0.001 | 0.000 | 1.017 | 0.000 | 0.000 | 0.000 | 0.000 | 0.000 | 1130 | 15 |
| 28.2 | 0.002 | 0.002 | 0.000 | 1.395 | 0.000 | 0.000 | 0.000 | 0.000 | 0.000 | 1260 | 16.7 |
| 28.4 | 0.001 | 0.000 | 0.000 | 0.325 | 0.000 | 0.000 | 0.000 | 0.000 | 0.000 | 763 | 10.1 |
| 28.6 | 0.000 | 0.000 | 0.000 | 0.013 | 0.000 | 0.000 | 0.000 | 0.000 | 0.000 | 249 | 3.29 |

The peaks at 1.5 keV are below. A peak's place in LAK is the energy that has the same share of the electrons above it.

| Phase | Binding energy (eV) | In LAK (eV) | Height (b/eV per atom) | Made of |
| --- | --- | --- | --- | --- |
| ScTl3Cl6 | 0.9 ± <0.1 | 0.9 | 588 | Cl p 83%, Tl s 12% |
| ScTl3Cl6 | 2.3 ± <0.1 | 2.3 | 435 | Cl p 83% |
| ScTl3Cl6 | 3.9 ± 0.1 | 3.8 | 236 | Tl s 66%, Cl p 27% |
| ScTl3Cl6 | 9.3 ± <0.1 | 9.3 | 13200 | Tl d 100% |
| ScTl3Cl6 | 13.9 ± 0.2 | 14.1 | 1640 | Cl s 99% |
| ScTl3Cl6 | 28.1 ± 0.4 | 28.5 | 1290 | Sc p 100% |

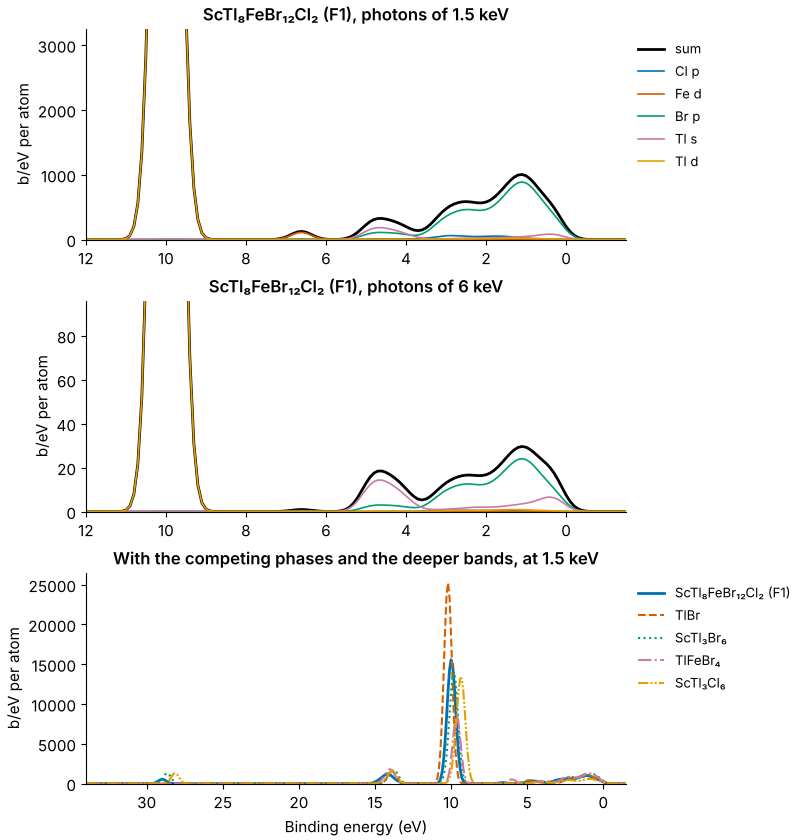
The valence photoemission of ScTl8FeBr12Cl2 (F1) in r²SCAN+U without spin–orbit coupling, by orbital at two photon energies, and beside its competing phases. Each crystal's energies are counted from its own valence top, or Fermi level if it has no gap, and lines are drawn 0.6 eV wide. The first two panels are scaled to the upper band, so a deeper peak may run off them.

Each is the whole time from the start to the converged result. Like runs can differ several times over from one machine to another.

```
```

